# Simulated properties of KTlV6Ag2Au2O18, polymorph F1 (part 6 of 6)

The nominal charges in KTlV6Ag2Au2O18 are K +1, Tl +1, V +5, Ag +1, Au +1 and O -2. A structure search gave the polymorphs and their orderings their names. “The learned potential” is the interatomic potential of that search. PET-MAD and PET-OMat are open learned potentials, and are named wherever they're used. These logs supplement a report on the compound, whose other calculations supply the inputs that aren't derived here.

F1-3, an ordering of polymorph F1, as relaxed in r²SCAN+rVV10 with no U, in fractional coordinates:
P1; a 8.612, b 9.819, c 10.633, α 110.7, β 104.2, γ 92.2
K 0.010 0.514 0.497
K 0.004 0.517 0.836
Tl 0.842 0.085 0.679
Tl 0.839 0.096 0.317
V 0.577 0.359 0.543
V 0.244 0.282 0.622
V 0.440 0.622 0.772
V 0.742 0.720 0.696
V 0.573 0.348 0.872
V 0.258 0.279 0.954
V 0.442 0.628 0.106
V 0.742 0.716 0.027
V 0.566 0.352 0.210
V 0.246 0.288 0.289
V 0.440 0.632 0.441
V 0.740 0.718 0.360
Ag 0.420 0.968 0.049
Ag 0.418 0.966 0.719
Ag 0.420 0.973 0.382
Ag 0.111 0.637 0.224
Au 0.905 0.368 0.095
Au 0.110 0.917 0.815
Au 0.105 0.921 0.158
Au 0.108 0.918 0.484
O 0.706 0.663 0.837
O 0.257 0.524 0.710
O 0.604 0.184 0.488
O 0.949 0.737 0.734
O 0.287 0.320 0.476
O 0.051 0.278 0.597
O 0.517 0.386 0.706
O 0.759 0.451 0.601
O 0.502 0.603 0.611
O 0.273 0.097 0.563
O 0.696 0.885 0.744
O 0.408 0.795 0.824
O 0.697 0.664 0.169
O 0.259 0.529 0.039
O 0.601 0.177 0.814
O 0.954 0.732 0.079
O 0.322 0.314 0.811
O 0.064 0.277 0.903
O 0.512 0.375 0.037
O 0.767 0.442 0.952
O 0.510 0.600 0.944
O 0.282 0.093 0.899
O 0.699 0.882 0.075
O 0.408 0.801 0.153
O 0.695 0.672 0.503
O 0.249 0.540 0.371
O 0.599 0.179 0.172
O 0.949 0.735 0.406
O 0.308 0.317 0.144
O 0.046 0.292 0.233
O 0.492 0.385 0.373
O 0.746 0.451 0.286
O 0.500 0.607 0.278
O 0.264 0.103 0.235
O 0.698 0.887 0.402
O 0.414 0.806 0.494
K has 9 O at 2.64–3.11 Å (uncounted ones from 3.18); Tl has 6 O at 2.61–3.08 Å; V has 4 or 5 O at 1.61–2.18 Å (uncounted ones from 2.20); Ag has 4 or 6 O at 2.24–2.65 Å; Au has 2 O at 1.98–2.05 Å.
By those neighbours, the K polyhedra share faces with one another and form isolated groups; the Tl polyhedra share faces with one another and form isolated groups; the V polyhedra share corners and edges with one another and form chains; the Ag polyhedra share edges with one another and form isolated groups and chains; no two Au share an anion. All the bonds between cations and anions together form a three-dimensional network.

A calculation below may use another cell or other axes, or relax the structure again.

## Native point defects in polymorph F1 of KTlV₆Ag₂Au₂O₁₈

### The set-up

The host is state F1-3, which belongs to polymorph F1. Its space group is P1, with 60 atoms in its smallest cell. Only one of the polymorph's orderings was used, and it stands for orderings with 68% of the weight at 300 K.

Each defect is put in a supercell of 120 atoms, whose edges are 11.65, 11.93 and 12.81 Å and whose angles are 85.6°, 103.1° and 111.3°. A defect lies 11.65 Å from its nearest image. The supercell's vectors are the rows (0, 1, 1), (−1, 0, −1) and (−1, −1, 0) in the small cell's. The cell is held at the perfect crystal's size and shape, as suits a dilute defect, and all the atoms move, with no symmetry imposed.

The energies are from VASP in r²SCAN+rVV10, with plane waves to 420 eV and lighter PAW datasets than the crystal's own relaxation had, as is usual for supercells. The supercell has one k-point, (0.230, −0.272, 0.250), chosen so that the waves of the shortest lattice vectors are small there, which is meant to average a defect level's dispersion. A second point, (0.230, −0.313, −0.250), is used to measure the error of that choice. VASP's output for the small cell, with these settings, ended as follows.

```
       N       E                     dE             d eps       ncg     rms          rms(c)
...
DAV:   4    -0.892565225442E+03    0.73351E-01   -0.32841E-01 11685   0.262E+00    0.168E+00
DAV:   5    -0.892557154065E+03    0.80714E-02   -0.12524E-01 11352   0.108E+00    0.966E-01
DAV:   6    -0.892554952098E+03    0.22020E-02   -0.24951E-02 12207   0.834E-01    0.754E-01
DAV:   7    -0.892553820037E+03    0.11321E-02   -0.17976E-02 11982   0.583E-01    0.382E-01
DAV:   8    -0.892552695702E+03    0.11243E-02   -0.32470E-03 12369   0.245E-01    0.180E-01
DAV:   9    -0.892552791446E+03   -0.95743E-04   -0.19175E-03 10974   0.113E-01    0.114E-01
DAV:  10    -0.892552785006E+03    0.64393E-05   -0.33229E-04 11235   0.938E-02    0.967E-02
DAV:  11    -0.892552791720E+03   -0.67141E-05   -0.59366E-05  6231   0.436E-02
   1 F= -.89255279E+03 E0= -.89255279E+03  d E =-.150987E-17

  free  energy   TOTEN  =      -892.55279172 eV
  energy  without entropy=     -892.55279172  energy(sigma->0) =     -892.55279172
```

The perfect supercell's runs took 18 min of wall time on 16 CPU cores. VASP's last iterations for it, and its energy in eV, were these.

```
       N       E                     dE             d eps       ncg     rms          rms(c)
...
DAV:   4    -0.178513763119E+04    0.22469E-01   -0.15745E-01  1424   0.116E+00    0.626E-01
DAV:   5    -0.178513781417E+04   -0.18299E-03   -0.79771E-02  1384   0.675E-01    0.525E-01
DAV:   6    -0.178513611775E+04    0.16964E-02   -0.24324E-02  1328   0.316E-01    0.313E-01
DAV:   7    -0.178513570916E+04    0.40859E-03   -0.10773E-02  1320   0.214E-01    0.163E-01
DAV:   8    -0.178513564628E+04    0.62879E-04   -0.24296E-03  1176   0.121E-01    0.121E-01
DAV:   9    -0.178513560765E+04    0.38629E-04   -0.73188E-04   616   0.770E-02
   1 F= -.17851356E+04 E0= -.17851356E+04  d E =-.242110E-24

  free  energy   TOTEN  =     -1785.13560765 eV
  energy  without entropy=    -1785.13560765  energy(sigma->0) =    -1785.13560765
```

With the second sampling of k, which measures the error of the first, it gave this.

```
   1 F= -.17851307E+04 E0= -.17851307E+04  d E =-.378229E-36
```

Its levels round the gap, in eV, were these.

```
 k-point     1 :       0.2300   -0.2720    0.2500
  band No.  band energies     occupation
    471       1.7857      2.00000
    472       1.7969      2.00000
    473       1.8218      2.00000
    474       1.8749      2.00000
    475       2.1618      2.00000
    476       2.1932      2.00000
    477       3.7925      0.00000
    478       3.8316      0.00000
    479       3.8392      0.00000
    480       3.8883      0.00000
    481       3.9218      0.00000
    482       3.9379      0.00000
```

It printed this electrostatic potential at each atom, as an electron's energy in eV. Its atoms are O 1 to 72, K 73 to 76, V 77 to 100, Ag 101 to 108, Au 109 to 116 and Tl 117 to 120.

```
       1 -76.2043       2 -76.0649       3 -76.2304       4 -76.6140       5 -76.2016
       6 -76.4214       7 -76.2893       8 -75.9924       9 -76.4856      10 -76.6086
      11 -76.4157      12 -76.4036      13 -76.2251      14 -76.1117      15 -76.5467
      16 -76.8625      17 -76.2726      18 -76.3708      19 -76.2281      20 -76.3820
      21 -76.5483      22 -76.7046      23 -76.5530      24 -76.4916      25 -76.1691
      26 -76.2540      27 -76.2494      28 -76.7206      29 -76.2540      30 -76.7910
      31 -76.3565      32 -75.9621      33 -76.4838      34 -76.8356      35 -76.4395
      36 -76.5538      37 -76.2046      38 -76.0658      39 -76.2310      40 -76.6142
      41 -76.2026      42 -76.4218      43 -76.2898      44 -75.9926      45 -76.4861
      46 -76.6088      47 -76.4164      48 -76.4044      49 -76.2245      50 -76.1115
      51 -76.5466      52 -76.8620      53 -76.2727      54 -76.3702      55 -76.2282
      56 -76.3822      57 -76.5489      58 -76.7038      59 -76.5527      60 -76.4912
      61 -76.1691      62 -76.2543      63 -76.2494      64 -76.7202      65 -76.2549
      66 -76.7910      67 -76.3571      68 -75.9613      69 -76.4835      70 -76.8359
      71 -76.4385      72 -76.5541      73 -12.5434      74 -12.5253      75 -12.5443
      76 -12.5255      77 -56.6613      78 -56.9375      79 -56.7395      80 -56.8873
      81 -56.9389      82 -56.8204      83 -56.7581      84 -56.9946      85 -56.5761
      86 -57.1700      87 -56.8624      88 -56.9431      89 -56.6619      90 -56.9367
      91 -56.7397      92 -56.8870      93 -56.9396      94 -56.8207      95 -56.7581
      96 -56.9945      97 -56.5770      98 -57.1748      99 -56.8633     100 -56.9427
     101 -79.2204     102 -79.2504     103 -79.2589     104 -79.6749     105 -79.2202
     106 -79.2505     107 -79.2587     108 -79.6751     109 -74.8563     110 -75.2089
     111 -75.3536     112 -75.3504     113 -74.8564     114 -75.2088     115 -75.3535
     116 -75.3504     117 -91.4776     118 -91.5199     119 -91.4778     120 -91.5197
```

With these settings the largest force in the small cell was 0.897 eV/Å, so its atoms were relaxed again, which left 0.021 eV/Å on a 3×3×3 mesh. All the work on the small cell took 57 min of wall time on 60 CPU cores. The perfect supercell's energy is −1785.1356 eV, or −14.8761 eV per atom, against −892.5528/60 = −14.8759 from the small cell on that mesh. Defects are compared with the perfect supercell, and the second sampling shows how much of that difference cancels.

A defect's formation energy is

E_f = E_defect − E_perfect + E_corr − Σ n_i μ_i + q (E_v + E_F),

where n_i atoms of element i are added from a reservoir at the chemical potential μ_i, q is the defect's charge, E_v is the top of the valence band, E_F is the Fermi level above it, and E_corr removes what the charge owes to the cell's finite size. The sections that follow find each term.

### The band edges and the screening

These are the small cell's levels, in eV, at the k-points that hold the valence band's top and the conduction band's bottom.

```
 k-point     1 :       0.0000    0.0000    0.0000
  band No.  band energies     occupation
    235       1.7352      2.00000
    236       1.7664      2.00000
    237       1.8532      2.00000
    238       2.2235      2.00000
    239       3.7867      0.00000
    240       3.8883      0.00000
    241       3.9354      0.00000

 k-point     3 :       0.0000    0.3333    0.0000
  band No.  band energies     occupation
    236       1.7827      2.00000
    237       1.8496      2.00000
    238       2.2034      2.00000
    239       3.7426      0.00000
    240       3.8093      0.00000
    241       3.9120      0.00000
    242       3.9908      0.00000
```

In the small cell the valence band's top is at 2.224 eV and the conduction band's bottom at 3.743 eV, from the cell's mean electrostatic potential. That is a gap of 1.52 eV, against 1.64 eV with the fuller PAW datasets and cutoff of the crystal's own relaxation.

A semilocal gap is too narrow, and it's mostly the edges that are wrong, while a localised level stays nearly put against the mean potential. So the edges were also calculated in HSE06, at the same geometry, and both functionals were given the same 2×1×1 mesh. Together the two took 4 min of wall time on 60 CPU cores.

r²SCAN+rVV10 gave these levels at the two edges.

```
 k-point     1 :       0.0000    0.0000    0.0000
  band No.  band energies     occupation
    235       1.7293      2.00000
    236       1.7580      2.00000
    237       1.8497      2.00000
    238       2.2177      2.00000
    239       3.7827      0.00000
    240       3.8837      0.00000
    241       3.9300      0.00000
    242       4.0075      0.00000
```

HSE06 gave these levels at the two edges.

```
 k-point     1 :       0.0000    0.0000    0.0000
  band No.  band energies     occupation
    235       1.1732      2.00000
    236       1.2099      2.00000
    237       1.2882      2.00000
    238       1.7532      2.00000
    239       4.1867      0.00000
    240       4.2836      0.00000
    241       4.3384      0.00000
    242       4.4098      0.00000
```

| Edge on that mesh | r²SCAN+rVV10 (eV) | HSE06 (eV) | Shift (eV) |
|---|---|---|---|
| Valence top | 2.218 | 1.753 | −0.464 |
| Conduction bottom | 3.783 | 4.187 | +0.404 |

With those shifts E_v = 2.224 + (−0.464) = 1.759 eV, and the gap is 3.743 + (0.404) − (1.759) = 2.39 eV. All Fermi levels and transition levels below are measured from this E_v. The defects' own energies stay those of r²SCAN+rVV10. Spin–orbit coupling is left out.

A charged defect is screened by both the electrons and the relaxed ions, so its correction needs the static permittivity.

The tensor is the one that DFT gave for this polymorph's dielectric response, and its principal values are 12.7, 15.4 and 22.3.

| Static permittivity | x | y | z |
|---|---|---|---|
| x | 13.29 | 0.94 | −1.99 |
| y | 0.94 | 16.15 | −2.12 |
| z | −1.99 | −2.12 | 20.92 |

### The chemical potentials

The potentials must add up to the crystal's energy, and mustn't be so high that another phase would grow instead. From the competing phases that the structure search had relaxed in its learned potential, those that bound this region were picked, with the pure elements, and calculated with the supercells' settings. Each takes the form that that potential puts lowest at 0 K, or a nearly equal one, so molecular elements are solids or lone molecules with no thermal energy. A phase whose cell had already been relaxed in DFT, for the crystal's stability, keeps that cell, and only its atoms move. A large or difficult phase's cell was relaxed in the machine-learned potential that the table names, and only its atoms in DFT.

VASP's last line for each phase is this, with the cell that it's for.

```
V4O10           1 F= -.14674165E+03 E0= -.14674165E+03  d E =-.300972E-77
V2Ag6O8         1 F= -.21991967E+03 E0= -.21991967E+03  d E =-.598086E-13
V4Ag4O12        1 F= -.24541811E+03 E0= -.24541811E+03  d E =-.165361E-17
O12K4V4         1 F= -.19739133E+03 E0= -.19739133E+03  d E =-.398608E-15
K2V6O16         1 F= -.24635109E+03 E0= -.24635109E+03  d E =-.867550E-23
K2V8O21         1 F= -.31975170E+03 E0= -.31975170E+03  d E =-.193740E-60
V6Tl2O16        1 F= -.33611309E+03 E0= -.33611309E+03  d E =-.303074E-40
O12V4Ag2Tl2     1 F= -.31125420E+03 E0= -.31125420E+03  d E =-.110871E-45
V4Tl4O12        1 F= -.37700213E+03 E0= -.37700213E+03  d E =-.451419E-22
V6Ag2O16        1 F= -.27007833E+03 E0= -.27007833E+03  d E =-.103977E-33
O12K2V4Ag2      1 F= -.22139570E+03 E0= -.22139570E+03  d E =-.178018E-13
Au4O6           1 F= -.23770055E+03 E0= -.23770055E+03  d E =-.601584E-35
Tl16O24         1 F= -.10165544E+04 E0= -.10165515E+04  d E =-.586165E-02
O32V12Ag5       1 F= -.56117592E+03 E0= -.56116827E+03  d E =-.153029E-01  mag=     1.0005
Au1             1 F= -.50384046E+02 E0= -.50383487E+02  d E =-.111702E-02
V1              1 F= -.13818731E+02 E0= -.13813913E+02  d E =-.963510E-02
K1              1 F= -.57124357E+01 E0= -.57098159E+01  d E =-.523957E-02
Ag1             1 F= -.21035940E+02 E0= -.21035164E+02  d E =-.155172E-02
Ag3Au1          1 F= -.11373338E+03 E0= -.11373136E+03  d E =-.404892E-02
Ag1Au1          1 F= -.71586892E+02 E0= -.71585717E+02  d E =-.235041E-02
O4Ag2Au2        1 F= -.16777109E+03 E0= -.16777109E+03  d E =-.814930E-12
Tl1Au3O6        1 F= -.24238465E+03 E0= -.24238465E+03  d E =-.389899E-32
Ag2Au1          1 F= -.92645905E+02 E0= -.92643710E+02  d E =-.438931E-02
Ag3Au5          1 F= -.31553747E+03 E0= -.31552920E+03  d E =-.165520E-01
Ag1Au3          1 F= -.17242456E+03 E0= -.17242164E+03  d E =-.584209E-02
O2              1 F= -.11352063E+02 E0= -.11352063E+02  d E =-.307837E-23  mag=     2.0000
Tl2             1 F= -.10563237E+03 E0= -.10563047E+03  d E =-.379779E-02
Ag1Au7          1 F= -.37394415E+03 E0= -.37393874E+03  d E =-.108170E-01
```

A phase's energy is its E0 over its atoms, and its formation energy is that less the pure elements' in the same proportions. For the crystal that is −14.8759 − (0.0333 × (−5.7098) + 0.0333 × (−52.8152) + 0.2000 × (−13.8139) + 0.0667 × (−21.0352) + 0.0667 × (−50.3835) + 0.6000 × (−5.6760)) = −1.995 eV per atom.

| Phase | Space group | Energy (eV/atom) | Formation energy (eV/atom) | In the learned potential | Source | Wall time |
|---|---|---|---|---|---|---|
| V₂O₅ | Pmmn | −10.4815 | −2.480 | −2.286 | DFT | 19 min on 60 CPU cores, with the cell's relaxation |
| VAg₃O₄ | C2/c | −13.7450 | −1.292 | −1.117 | DFT | 10 min on 60 CPU cores, with the cell's relaxation |
| VAgO₃ | Cm | −12.2709 | −1.895 | −1.697 | DFT | 15 min on 60 CPU cores, with the cell's relaxation |
| KVO₃ | Pbcm | −9.8696 | −2.559 | −2.411 | DFT | 4 min on 60 CPU cores, with the cell held |
| KV₃O₈ | P2_1/m | −10.2646 | −2.551 | −2.366 | DFT | 17 min on 60 CPU cores, with the cell's relaxation |
| K₂V₈O₂₁ | C2/m | −10.3146 | −2.536 | −2.352 | DFT | 26 min on 60 CPU cores, with the cell's relaxation |
| TlV₃O₈ | P2_1/m | −14.0047 | −2.366 | −2.164 | DFT | 52 min on 60 CPU cores, with the cell's relaxation |
| TlV₂AgO₆ | C2/c | −15.5627 | −2.009 | −1.821 | DFT | 5 min on 60 CPU cores, with the cell held |
| TlVO₃ | Pbcm | −18.8501 | −2.119 | −1.931 | DFT | 18 min on 60 CPU cores, with the cell's relaxation |
| V₃AgO₈ | P2_1/m | −11.2533 | −2.263 | −2.053 | DFT | 21 min on 60 CPU cores, with the cell's relaxation |
| KV₂AgO₆ | C2/c | −11.0698 | −2.227 | −2.060 | DFT | 3 min on 60 CPU cores, with the cell held |
| Au₂O₃ | Fdd2 | −23.7701 | −0.211 | −0.025 | DFT | 3 min on 60 CPU cores, with the cell's relaxation |
| Tl₂O₃ | Ia-3 | −25.4138 | −0.882 | −0.791 | DFT, in PET-MAD's cell | 8 min on 60 CPU cores, with the cell held |
| V₁₂Ag₅O₃₂ | Cm | −11.4524 | −2.216 | −2.012 | DFT | 56 min on 60 CPU cores, with the cell held |
| Au | Fm-3m | −50.3835 | 0.000 | 0.000 | DFT | 2 min on 16 CPU cores, with the cell's relaxation |
| V | Im-3m | −13.8139 | 0.000 | 0.000 | DFT | 1 min on 16 CPU cores, with the cell's relaxation |
| K | Fm-3m | −5.7098 | 0.000 | 0.000 | DFT | 1 min on 16 CPU cores, with the cell's relaxation |
| Ag | Fm-3m | −21.0352 | 0.000 | 0.000 | DFT | 1 min on 16 CPU cores, with the cell's relaxation |
| Ag₃Au | I4/mmm | −28.4328 | −0.061 | −0.051 | DFT | 57 s on 16 CPU cores, with the cell held |
| AgAu | P4/mmm | −35.7929 | −0.084 | −0.070 | DFT | 48 s on 16 CPU cores, with the cell held |
| AgAuO₂ | P2_1/c | −20.9714 | −0.279 | −0.114 | DFT | 1 min on 16 CPU cores, with the cell held |
| TlAu₃O₆ | C2/m | −24.2385 | −0.436 | −0.266 | DFT | 6 min on 16 CPU cores, with the cell's relaxation |
| Ag₂Au | Immm | −30.8812 | −0.063 | −0.059 | DFT | 6 min on 16 CPU cores, with the cell's relaxation |
| Ag₃Au₅ | Cmmm | −39.4411 | −0.063 | −0.062 | DFT | 8 min on 16 CPU cores, with the cell's relaxation |
| AgAu₃ | Pm-3m | −43.1054 | −0.059 | −0.052 | DFT | 6 min on 16 CPU cores, with the cell's relaxation |
| O | a lone molecule | −5.6760 | 0.000 | 0.000 | DFT | 9 min on 16 CPU cores, with the cell held |
| Tl | P6_3/mmc | −52.8152 | 0.000 | 0.000 | DFT | 3 min on 16 CPU cores, with the cell's relaxation |
| AgAu₇ | Fm-3m | −46.7423 | −0.027 | −0.027 | DFT | 6 min on 16 CPU cores, with the cell's relaxation |
| KTlV₆Ag₂Au₂O₁₈ | P1 | −14.8759 | −1.995 |  | DFT |  |

With these settings the crystal lies 27 meV per atom above a mixture of VAgO₃, KV₃O₈, TlV₃O₈, TlV₂AgO₆, Au and TlAu₃O₆, so no chemical potentials make it stable. A choice has to be made, and the one made here is to raise every other phase by those 27 meV per atom. The crystal then just touches that mixture, and the potentials can move only as far as the mixture's own can. This describes a metastable crystal that is kept from splitting, and a potential can exceed its pure element's by that much.

Writing Δμ for a potential less the pure element's, the crystal requires 0.0333 Δμ(K) + 0.0333 Δμ(Tl) + 0.2000 Δμ(V) + 0.0667 Δμ(Ag) + 0.0667 Δμ(Au) + 0.6000 Δμ(O) = −1.995 eV. The region's corners are these, in eV.

| Δμ(K) | Δμ(Tl) | Δμ(V) | Δμ(Ag) | Δμ(Au) | Δμ(O) | Phases that it touches |
|---|---|---|---|---|---|---|
| −3.69 | −1.46 | −7.66 | −0.32 | 0.03 | −0.45 | VAgO₃, KV₃O₈, TlV₃O₈, TlV₂AgO₆, Tl₂O₃, Au, TlAu₃O₆ |

So the neighbouring phases leave the potentials no room, and there is only one condition, fixed by those rival phases.

### Choosing each defect's site

The small cell has 60 distinct sites, and the widest corners of the atoms' Voronoi cells give 8 distinct voids. Its vectors are (8.612, 0.005, 0.015), (−0.381, 9.811, 0.001) and (−2.616, −3.863, 9.555) Å.

| Site | Fractional coordinates | In the small cell | Nearest atom (Å) |
|---|---|---|---|
| K1 | 0.010 0.514 0.497 | 1 |  |
| K2 | 0.004 0.517 0.836 | 1 |  |
| Tl1 | 0.842 0.085 0.679 | 1 |  |
| Tl2 | 0.839 0.096 0.317 | 1 |  |
| V1 | 0.577 0.359 0.543 | 1 |  |
| V2 | 0.244 0.282 0.622 | 1 |  |
| V3 | 0.440 0.622 0.772 | 1 |  |
| V4 | 0.742 0.720 0.696 | 1 |  |
| V5 | 0.573 0.348 0.872 | 1 |  |
| V6 | 0.258 0.279 0.954 | 1 |  |
| V7 | 0.442 0.628 0.106 | 1 |  |
| V8 | 0.742 0.716 0.027 | 1 |  |
| V9 | 0.566 0.352 0.210 | 1 |  |
| V10 | 0.246 0.288 0.289 | 1 |  |
| V11 | 0.440 0.632 0.441 | 1 |  |
| V12 | 0.740 0.718 0.360 | 1 |  |
| Ag1 | 0.420 0.968 0.049 | 1 |  |
| Ag2 | 0.418 0.966 0.719 | 1 |  |
| Ag3 | 0.420 0.973 0.382 | 1 |  |
| Ag4 | 0.111 0.637 0.224 | 1 |  |
| Au1 | 0.905 0.368 0.095 | 1 |  |
| Au2 | 0.110 0.917 0.815 | 1 |  |
| Au3 | 0.105 0.921 0.158 | 1 |  |
| Au4 | 0.108 0.918 0.484 | 1 |  |
| O1 | 0.706 0.663 0.837 | 1 |  |
| O2 | 0.257 0.524 0.710 | 1 |  |
| O3 | 0.604 0.184 0.488 | 1 |  |
| O4 | 0.949 0.737 0.734 | 1 |  |
| O5 | 0.287 0.320 0.476 | 1 |  |
| O6 | 0.051 0.278 0.597 | 1 |  |
| O7 | 0.517 0.386 0.706 | 1 |  |
| O8 | 0.759 0.451 0.601 | 1 |  |
| O9 | 0.502 0.603 0.611 | 1 |  |
| O10 | 0.273 0.097 0.563 | 1 |  |
| O11 | 0.696 0.885 0.744 | 1 |  |
| O12 | 0.408 0.794 0.824 | 1 |  |
| O13 | 0.697 0.664 0.169 | 1 |  |
| O14 | 0.259 0.529 0.039 | 1 |  |
| O15 | 0.601 0.177 0.814 | 1 |  |
| O16 | 0.954 0.732 0.079 | 1 |  |
| O17 | 0.322 0.314 0.811 | 1 |  |
| O18 | 0.064 0.277 0.903 | 1 |  |
| O19 | 0.512 0.375 0.037 | 1 |  |
| O20 | 0.767 0.442 0.952 | 1 |  |
| O21 | 0.510 0.600 0.944 | 1 |  |
| O22 | 0.282 0.093 0.899 | 1 |  |
| O23 | 0.699 0.882 0.075 | 1 |  |
| O24 | 0.408 0.801 0.153 | 1 |  |
| O25 | 0.695 0.672 0.503 | 1 |  |
| O26 | 0.249 0.540 0.371 | 1 |  |
| O27 | 0.599 0.179 0.172 | 1 |  |
| O28 | 0.949 0.735 0.406 | 1 |  |
| O29 | 0.308 0.317 0.144 | 1 |  |
| O30 | 0.046 0.292 0.233 | 1 |  |
| O31 | 0.492 0.385 0.373 | 1 |  |
| O32 | 0.746 0.451 0.286 | 1 |  |
| O33 | 0.500 0.607 0.278 | 1 |  |
| O34 | 0.264 0.103 0.235 | 1 |  |
| O35 | 0.698 0.887 0.402 | 1 |  |
| O36 | 0.414 0.806 0.494 | 1 |  |
| void 1 | 0.926 0.049 0.990 | 1 | 2.75 |
| void 2 | 0.789 0.089 0.996 | 1 | 2.62 |
| void 3 | 0.206 0.742 0.596 | 1 | 2.48 |
| void 4 | 0.198 0.744 0.930 | 1 | 2.47 |
| void 5 | 0.858 0.113 0.926 | 1 | 2.46 |
| void 6 | 0.051 0.081 0.026 | 1 | 2.44 |
| void 7 | 0.918 0.918 0.947 | 1 | 2.42 |
| void 8 | 0.606 0.020 0.938 | 1 | 2.35 |

Every vacancy, interstitial and antisite was first relaxed, shaken and neutral, in the potential PET-MAD, with the far atoms held, and the lowest site of each kind went on to DFT. Cations and anions were put on one another's sites only where their electronegativities are close. Such a potential knows no charge states, so a charged defect may prefer another site. The table gives the energy that it returned for each, in eV, with a star where the relaxation hadn't ended. The perfect supercell's was −927.682.

| Defect | Sites | Chosen |
|---|---|---|
| K vacancy | K1 −922.432; K2 −922.414 | K1 |
| K interstitial | void 1 −931.865; void 2 −931.869; void 3 −930.224; void 4 −930.334; void 5 −931.868; void 6 −931.865; void 7 −931.816; void 8 −931.815 | void 2 |
| K-on-Tl antisite | Tl1 −928.335; Tl2 −928.269 | Tl1 |
| K-on-V antisite | V1 −909.799*; V2 −911.540; V3 −911.477*; V4 −910.360*; V5 −910.347; V6 −911.375; V7 −911.499*; V8 −909.792*; V9 −910.600; V10 −911.106; V11 −910.591*; V12 −910.256* | V2 |
| K-on-Ag antisite | Ag1 −928.583; Ag2 −928.558; Ag3 −928.576; Ag4 −928.372 | Ag1 |
| K-on-Au antisite | Au1 −929.360; Au2 −928.550; Au3 −928.804; Au4 −928.037 | Au1 |
| Tl vacancy | Tl1 −923.224; Tl2 −923.244 | Tl2 |
| Tl interstitial | void 1 −931.484; void 2 −931.484; void 3 −929.673; void 4 −929.803; void 5 −931.486; void 6 −931.482; void 7 −931.471; void 8 −931.466 | void 5 |
| Tl-on-K antisite | K1 −926.800; K2 −926.793 | K1 |
| Tl-on-V antisite | V1 −912.334; V2 −912.787; V3 −912.639; V4 −912.412; V5 −912.800; V6 −913.132; V7 −912.711; V8 −912.603; V9 −912.317; V10 −913.532; V11 −912.835; V12 −912.631 | V10 |
| Tl-on-Ag antisite | Ag1 −927.781; Ag2 −927.761; Ag3 −927.799; Ag4 −927.891 | Ag4 |
| Tl-on-Au antisite | Au1 −928.259; Au2 −928.122; Au3 −928.352; Au4 −927.647 | Au3 |
| V vacancy | V1 −907.833; V2 −907.666; V3 −906.351; V4 −907.685; V5 −907.678; V6 −906.997; V7 −906.636; V8 −907.572*; V9 −905.542*; V10 −906.746; V11 −907.032*; V12 −905.535* | V1 |
| V interstitial | void 1 −937.079*; void 2 −937.957; void 3 −936.710*; void 4 −936.497; void 5 −936.750; void 6 −937.475; void 7 −937.568; void 8 −938.265 | void 8 |
| V-on-K antisite | K1 −933.952; K2 −934.080 | K2 |
| V-on-Tl antisite | Tl1 −934.876*; Tl2 −934.429* | Tl1 |
| V-on-Ag antisite | Ag1 −936.528; Ag2 −936.444; Ag3 −936.445; Ag4 −935.102 | Ag1 |
| V-on-Au antisite | Au1 −935.532; Au2 −935.079; Au3 −935.080*; Au4 −935.095* | Au1 |
| Ag vacancy | Ag1 −923.762; Ag2 −923.785; Ag3 −923.813; Ag4 −924.107 | Ag4 |
| Ag interstitial | void 1 −930.818; void 2 −930.845; void 3 −929.873; void 4 −929.942; void 5 −930.812; void 6 −930.817; void 7 −930.816; void 8 −930.846 | void 8 |
| Ag-on-K antisite | K1 −925.984; K2 −925.996 | K2 |
| Ag-on-Tl antisite | Tl1 −926.885; Tl2 −926.676 | Tl1 |
| Ag-on-V antisite | V1 −910.349; V2 −911.201; V3 −911.038; V4 −910.919; V5 −911.181; V6 −912.003; V7 −910.873; V8 −911.111; V9 −911.186; V10 −911.840; V11 −911.201; V12 −911.124 | V6 |
| Ag-on-Au antisite | Au1 −928.046; Au2 −927.594; Au3 −927.618; Au4 −927.553 | Au1 |
| Au vacancy | Au1 −924.625*; Au2 −924.042; Au3 −924.257; Au4 −924.062 | Au1 |
| Au interstitial | void 1 −930.293; void 2 −930.133*; void 3 −929.164; void 4 −929.844*; void 5 −930.293; void 6 −930.291; void 7 −930.280; void 8 −930.124* | void 5 |
| Au-on-K antisite | K1 −925.178; K2 −925.213 | K2 |
| Au-on-Tl antisite | Tl1 −925.859; Tl2 −925.754 | Tl1 |
| Au-on-V antisite | V1 −911.000; V2 −911.564; V3 −911.157; V4 −911.251; V5 −911.774; V6 −911.756; V7 −911.346; V8 −911.498; V9 −911.071; V10 −912.301; V11 −911.567; V12 −911.598 | V10 |
| Au-on-Ag antisite | Ag1 −926.752; Ag2 −926.747; Ag3 −926.726; Ag4 −927.172 | Ag4 |
| O vacancy | O1 −919.935; O2 −918.869; O3 −918.955; O4 −918.577; O5 −918.822; O6 −918.911; O7 −918.962*; O8 −919.061; O9 −919.145*; O10 −919.267; O11 −919.908; O12 −919.145; O13 −919.989*; O14 −919.145*; O15 −918.986; O16 −918.891; O17 −918.746*; O18 −919.523; O19 −918.127; O20 −918.800; O21 −919.076*; O22 −919.325; O23 −919.763; O24 −919.140; O25 −919.987; O26 −919.130*; O27 −919.089; O28 −918.727; O29 −918.806; O30 −919.125; O31 −918.928*; O32 −919.290; O33 −917.795; O34 −919.274; O35 −919.960; O36 −919.143 | O13 |
| O interstitial | void 1 −932.091; void 2 −931.391*; void 3 −932.222; void 4 −932.090; void 5 −931.403; void 6 −932.083; void 7 −932.086; void 8 −930.372 | void 3 |

Together these 204 relaxations took 14 min of wall time on 60 CPU cores.

### How a charged supercell is read

A charged supercell has a neutralising background, and its charge meets its own images. The correction is that of Kumagai and Oba: the energy of a point charge's lattice in the permittivity above is taken away, and so is q times the constant by which the potential at the far atoms differs from that point charge's. The scatter about that constant, to which strain, shifted layers and any carrier held far from the defect also add, goes into the error bar. One thing is added to their method. A host atom whose potential misses the far atoms' median by over 1.5 V, and five times their median miss, has usually changed its charge or its bonds. So it and its nearest neighbours aren't counted among the far atoms.

Each defect's orbitals are measured from the perfect supercell's highest filled level, 2.193 eV, after aligning the two cells' mean potentials. Those well inside its gap, which ends at 1.60 eV on this scale, are listed, with the last filled and first empty ones. That highest level isn't E_v, since the supercell's one k-point misses the true band edges. In the same functional those lie at 0.03 and 1.55 eV on this scale. Atoms are numbered as in each supercell.

An orbital spans 1/Σw² atoms, where w are its shares in the atoms' spheres. The perfect supercell's highest filled and lowest empty orbitals span 8.8 and 20.4. A carrier counts as gone to a band if its orbital spans over 40% as many atoms as that band's, and lies no more than 0.35 eV into the gap from it. If the orbital closely resembles the band's own, twice that depth is allowed. An orbital that spans at most 12 atoms, and is centred within 3.2 Å of the defect, always counts as the defect's own. So does one that is mostly on a single ion, or whose band's edge is itself a level of single ions.

### The defects, one by one

Each energy's error bar adds these in quadrature, in this order: its change with the second sampling of k, the charge times the scatter of the far atoms' potentials, and the energy that the optimiser still expected to gain, or that of the last three steps where a large force was left. The sum goes up to the next 0.01 eV, unless it's within 0.003 eV of the one below, and is never under 0.01 eV. In VASP's lines F is the free energy and E0 the energy without smearing, which is the one used, and the count of steps starts again whenever the program did. Each defect's first charges were guessed from its ions' nominal charges or valence electrons, and go up to three steps towards neutral or just past it. The cheaper defects at least got a further charge where the last had a half-filled level or lost a carrier to a band, and some a second start where two charges had relaxed to different structures. Where a cation can lose or gain a lone pair, a charge two away from the nominal one was also started that way, though its carriers may have ended elsewhere, as its orbitals show. A transition level's error bar is found in the same way, from the difference of its two states' changes with k and from their other parts, over the change of charge.

The nominal charges, +1 for K, +1 for Tl, +5 for V, +1 for Ag, +1 for Au and −2 for O, balance the formula and choose the charges and dopants that are tried. They needn't be the ions' real ones.

#### The K vacancy, on site K1

##### Charge +1, started with one Tl oxidised by two

VASP printed this energy after each step of the relaxation, in eV, and then these last iterations.

```
   1 F= -.17722755E+04 E0= -.17722751E+04  d E =-.879164E-03
   1 F= -.17760564E+04 E0= -.17760564E+04  d E =-.177606E+04
   2 F= -.17768690E+04 E0= -.17768690E+04  d E =-.177687E+04
   3 F= -.17763456E+04 E0= -.17763456E+04  d E =-.177635E+04
   4 F= -.17771087E+04 E0= -.17771087E+04  d E =-.177711E+04
   5 F= -.17769948E+04 E0= -.17769948E+04  d E =-.177699E+04
   6 F= -.17771839E+04 E0= -.17771839E+04  d E =-.177718E+04
   7 F= -.17771509E+04 E0= -.17771509E+04  d E =-.177715E+04
   8 F= -.17772104E+04 E0= -.17772104E+04  d E =-.177721E+04
   9 F= -.17771944E+04 E0= -.17771944E+04  d E =-.177719E+04
  10 F= -.17772163E+04 E0= -.17772163E+04  d E =-.177722E+04
  11 F= -.17771963E+04 E0= -.17771963E+04  d E =-.177720E+04
  12 F= -.17772273E+04 E0= -.17772273E+04  d E =-.177723E+04
  13 F= -.17772231E+04 E0= -.17772231E+04  d E =-.177722E+04
  14 F= -.17772292E+04 E0= -.17772292E+04  d E =-.177723E+04
  15 F= -.17772283E+04 E0= -.17772283E+04  d E =-.177723E+04
  16 F= -.17772295E+04 E0= -.17772295E+04  d E =-.177723E+04
  17 F= -.17772279E+04 E0= -.17772279E+04  d E =-.177723E+04
  18 F= -.17772295E+04 E0= -.17772295E+04  d E =-.177723E+04
   1 F= -.17772278E+04 E0= -.17772278E+04  d E =-.995811E-57

       N       E                     dE             d eps       ncg     rms          rms(c)
...
DAV:   4    -0.177723100620E+04    0.42189E-01   -0.25994E-01  1384   0.159E+00    0.807E-01
DAV:   5    -0.177723102124E+04   -0.15041E-04   -0.13948E-01  1368   0.829E-01    0.665E-01
DAV:   6    -0.177722861084E+04    0.24104E-02   -0.37475E-02  1352   0.404E-01    0.398E-01
DAV:   7    -0.177722800055E+04    0.61028E-03   -0.16610E-02  1336   0.287E-01    0.224E-01
DAV:   8    -0.177722789246E+04    0.10810E-03   -0.39664E-03  1224   0.148E-01    0.149E-01
DAV:   9    -0.177722781449E+04    0.77963E-04   -0.11975E-03   784   0.900E-02
   1 F= -.17772278E+04 E0= -.17772278E+04  d E =-.995811E-57

  free  energy   TOTEN  =     -1777.22781449 eV
  energy  without entropy=    -1777.22781449  energy(sigma->0) =    -1777.22781449
```

It started from the atoms of charge 0, with that cation's neighbours drawn in. In 20 steps F fell by 4.95 eV, E0 ended at −1777.2278 eV, and the largest force ended at 0.080 eV/Å. Its electrons are even in number, and this run had no unpaired spins. The relaxation and the second sampling of k took 57 min of wall time on 16 CPU cores.

Its atoms are O 1 to 72, K 73 to 75, V 76 to 99, Ag 100 to 107, Au 108 to 115 and Tl 116 to 119. These are the relaxed atoms nearest to the defect, and any others that moved far.

| Atom | From the defect (Å) | Offset x, y, z (Å) | Moved (Å) |
|---|---|---|---|
| O38 | 2.71 | 1.63 −0.82 2.01 | 0.13 |
| O28 | 2.72 | −0.28 2.55 −0.88 | 0.08 |
| O62 | 2.79 | 2.41 0.70 −1.23 | 0.06 |
| O32 | 2.84 | −1.32 0.18 −2.51 | 0.60 |
| O8 | 2.89 | −2.48 −1.00 1.10 | 0.14 |
| O42 | 2.92 | 0.14 −2.78 0.91 | 0.09 |
| O4 | 2.94 | −1.21 1.28 2.35 | 0.12 |
| O25 | 3.05 | −2.70 1.43 0.00 | 0.16 |
| O66 | 3.06 | 1.11 −1.23 −2.57 | 0.07 |
| O41 | 3.21 | 2.62 −1.85 −0.16 | 0.10 |
| V89 | 3.46 | 1.74 −2.75 1.18 | 0.05 |
| V87 | 3.47 | −1.96 2.56 −1.28 | 0.10 |
| K75 | 3.53 | −0.85 −1.27 3.18 | 0.10 |
| V79 | 3.60 | −2.85 1.19 1.85 | 0.09 |
| Au108 | 3.81 | 0.23 0.06 −3.80 | 0.10 |
| O18 | 5.41 | 1.77 −0.07 −5.11 | 0.65 |

VASP's levels round the last filled one were these, in eV.

```
 k-point     1 :       0.2300   -0.2720    0.2500
  band No.  band energies     occupation
    467       1.6809      2.00000
    468       1.7083      2.00000
    469       1.7923      2.00000
    470       1.8021      2.00000
    471       1.8530      2.00000
    472       2.1312      2.00000
    473       2.7389      0.00000
    474       3.5952      0.00000
    475       3.6391      0.00000
    476       3.7017      0.00000
    477       3.7334      0.00000
    478       3.7752      0.00000
```

The mean potential at the atoms differs from the perfect cell's so that +0.105 eV is added to each, and the perfect cell's highest filled level, 2.193 eV, is taken away. The shares are from VASP's projections on the atoms.

| Band | Level (eV) | Filling | Atoms spanned | Largest shares |
|---|---|---|---|---|
| 472 | 0.04 | 1.00 | 4.2 | Au112 47%, O68 6%, Ag103 6% |
| 473 | 0.65 | 0.00 | 8 | Au108 29%, V84 10%, V81 9% |

The orbital that holds the hole, or part of it, spans 8 atoms and lies near the valence band's edge, so the hole has gone to the band. From this start the defect doesn't localise that carrier, so this isn't counted as a charge state of its own. The carrier is taken as free, which leaves out any weaker binding.

##### Charge +1, another start

VASP printed this energy after each step of the relaxation, in eV, and then these last iterations.

```
   1 F= -.17756551E+04 E0= -.17756550E+04  d E =-.686077E-04  mag=    -0.0000
   1 F= -.17755104E+04 E0= -.17755061E+04  d E =-.177551E+04  mag=    -0.0017
   2 F= -.17763379E+04 E0= -.17763323E+04  d E =-.177634E+04  mag=     0.9161
   3 F= -.17766427E+04 E0= -.17766371E+04  d E =-.177664E+04  mag=    -0.9829
   4 F= -.17768066E+04 E0= -.17768010E+04  d E =-.177681E+04  mag=    -0.9221
   5 F= -.17768716E+04 E0= -.17768660E+04  d E =-.177687E+04  mag=    -0.9770
   6 F= -.17769795E+04 E0= -.17769739E+04  d E =-.177698E+04  mag=    -0.9920
   7 F= -.17769706E+04 E0= -.17769650E+04  d E =-.177697E+04  mag=    -0.9903
   8 F= -.17770160E+04 E0= -.17770104E+04  d E =-.177702E+04  mag=    -0.9945
   9 F= -.17769897E+04 E0= -.17769841E+04  d E =-.177699E+04  mag=    -0.9994
  10 F= -.17770429E+04 E0= -.17770372E+04  d E =-.177704E+04  mag=    -0.9990
  11 F= -.17770367E+04 E0= -.17770311E+04  d E =-.177704E+04  mag=    -0.9931
  12 F= -.17770448E+04 E0= -.17770393E+04  d E =-.177704E+04  mag=    -0.9979
  13 F= -.17770335E+04 E0= -.17770279E+04  d E =-.177703E+04  mag=    -0.9947
  14 F= -.17770466E+04 E0= -.17770411E+04  d E =-.177705E+04  mag=    -1.0026
  15 F= -.17770431E+04 E0= -.17770378E+04  d E =-.177704E+04  mag=    -1.0052
  16 F= -.17770465E+04 E0= -.17770411E+04  d E =-.177705E+04  mag=    -1.0066
   1 F= -.17771927E+04 E0= -.17771927E+04  d E =-.240869E-20  mag=    -2.0011

       N       E                     dE             d eps       ncg     rms          rms(c)
...
DAV:   5    -0.177719308447E+04    0.81280E-02   -0.99137E-02  2824   0.809E-01    0.641E-01
DAV:   6    -0.177719400447E+04   -0.92000E-03   -0.54685E-02  2704   0.481E-01    0.542E-01
DAV:   7    -0.177719300063E+04    0.10038E-02   -0.20950E-02  2696   0.338E-01    0.295E-01
DAV:   8    -0.177719284439E+04    0.15623E-03   -0.65059E-03  2664   0.178E-01    0.218E-01
DAV:   9    -0.177719277682E+04    0.67568E-04   -0.24450E-03  2424   0.126E-01    0.131E-01
DAV:  10    -0.177719267422E+04    0.10260E-03   -0.10704E-03  1552   0.905E-02
   1 F= -.17771927E+04 E0= -.17771927E+04  d E =-.240869E-20  mag=    -2.0011

  free  energy   TOTEN  =     -1777.19267422 eV
  energy  without entropy=    -1777.19267422  energy(sigma->0) =    -1777.19267422
```

It started from the perfect crystal's positions, with the bonds round one or two ions bent to hold the extra charge, slightly shaken. In 18 steps F fell by 1.54 eV, E0 ended at −1777.1927 eV, and the largest force ended at 0.176 eV/Å. The cell's moment is −2.00 μB. The relaxation and the second sampling of k took 118 min of wall time on 16 CPU cores.

Its atoms are O 1 to 72, K 73 to 75, V 76 to 99, Ag 100 to 107, Au 108 to 115 and Tl 116 to 119. These are the relaxed atoms nearest to the defect, and any others that moved far or hold much spin, with the moments that VASP found in their spheres.

| Atom | From the defect (Å) | Offset x, y, z (Å) | Moved (Å) | Moment (μB) |
|---|---|---|---|---|
| O38 | 2.63 | 1.60 −0.73 1.96 | 0.10 | 0.00 |
| O28 | 2.70 | −0.29 2.52 −0.92 | 0.10 | 0.00 |
| O42 | 2.80 | 0.17 −2.67 0.83 | 0.10 | 0.00 |
| O32 | 2.80 | −1.44 0.19 −2.40 | 0.45 | −0.08 |
| O8 | 2.89 | −2.49 −0.98 1.09 | 0.11 | 0.00 |
| O62 | 2.89 | 2.51 0.66 −1.28 | 0.18 | 0.00 |
| O4 | 2.94 | −1.24 1.30 2.32 | 0.08 | 0.00 |
| O66 | 3.00 | 1.11 −1.25 −2.49 | 0.11 | −0.04 |
| O25 | 3.09 | −2.74 1.43 −0.01 | 0.14 | 0.00 |
| O41 | 3.27 | 2.71 −1.82 −0.17 | 0.17 | 0.00 |
| V89 | 3.42 | 1.75 −2.69 1.19 | 0.06 | −0.01 |
| V87 | 3.45 | −1.98 2.51 −1.29 | 0.09 | 0.00 |
| K75 | 3.49 | −0.85 −1.24 3.14 | 0.14 | 0.00 |
| V97 | 3.62 | 2.70 −1.42 −1.95 | 0.06 | −0.06 |
| Au108 | 3.80 | 0.19 0.06 −3.79 | 0.08 | −0.42 |
| O18 | 5.53 | 1.85 −0.07 −5.21 | 0.51 | −0.06 |
| O54 | 5.84 | −0.77 −3.89 4.29 | 0.47 | −0.05 |
| Au112 | 7.25 | −2.39 −3.78 5.71 | 0.05 | −0.41 |
| O68 | 7.62 | 7.23 0.18 −2.41 | 0.51 | −0.07 |

VASP's levels round the last filled one were these, in eV.

```
 spin component 1
 k-point     1 :       0.2300   -0.2720    0.2500
  band No.  band energies     occupation
    466       1.6461      1.00000
    467       1.6678      1.00000
    468       1.7131      1.00000
    469       1.7816      1.00000
    470       1.8274      1.00000
    471       1.8771      1.00000
    472       2.7954      0.00000
    473       2.8766      0.00000
    474       3.7403      0.00000
    475       3.7621      0.00000
    476       3.7681      0.00000
    477       3.8009      0.00000
 spin component 2
 k-point     1 :       0.2300   -0.2720    0.2500
  band No.  band energies     occupation
    468       1.7073      1.00000
    469       1.7730      1.00000
    470       1.8203      1.00000
    471       1.8665      1.00000
    472       2.1500      1.00000
    473       2.2306      1.00000
    474       3.6475      0.00000
    475       3.6718      0.00000
    476       3.6974      0.00000
    477       3.7417      0.00000
    478       3.7992      0.00000
    479       3.8299      0.00000
```

The mean potential at the atoms differs from the perfect cell's so that +0.094 eV is added to each, and the perfect cell's highest filled level, 2.193 eV, is taken away. The shares are from VASP's projections on the atoms.

| Spin | Band | Level (eV) | Filling | Atoms spanned | Largest shares |
|---|---|---|---|---|---|
| up | 471 | −0.22 | 1.00 | 17.3 | Au113 11%, Ag107 11%, Au110 10% |
| up | 472 | 0.70 | 0.00 | 10.7 | Au108 23%, Au112 14%, V84 7% |
| up | 473 | 0.78 | 0.00 | 10.8 | Au112 23%, Au108 15%, V80 6% |
| down | 473 | 0.13 | 1.00 | 11.2 | Au112 25%, Au108 9%, O68 6% |
| down | 474 | 1.55 | 0.00 | 9.8 | V85 22%, V93 18%, V96 8% |

The orbital that holds the hole, or part of it, spans 10.7 atoms and lies near the valence band's edge, so the hole has gone to the band. From this start the defect doesn't localise that carrier, so this isn't counted as a charge state of its own. The carrier is taken as free, which leaves out any weaker binding.

##### Charge 0

VASP printed this energy after each step of the relaxation, in eV, and then these last iterations.

```
   1 F= -.17741024E+04 E0= -.17740975E+04  d E =-.978442E-02  mag=     0.3784
   1 F= -.17741303E+04 E0= -.17741252E+04  d E =-.177413E+04  mag=     0.3551
   2 F= -.17746317E+04 E0= -.17746317E+04  d E =-.177463E+04  mag=     0.9984
   3 F= -.17741753E+04 E0= -.17741753E+04  d E =-.177418E+04  mag=     0.9895
   4 F= -.17746050E+04 E0= -.17746050E+04  d E =-.177461E+04  mag=     1.0008
   5 F= -.17745553E+04 E0= -.17745553E+04  d E =-.177456E+04  mag=     1.0057
   6 F= -.17746896E+04 E0= -.17746896E+04  d E =-.177469E+04  mag=     1.0012
   7 F= -.17747215E+04 E0= -.17747215E+04  d E =-.177472E+04  mag=     0.9973
   8 F= -.17747398E+04 E0= -.17747398E+04  d E =-.177474E+04  mag=     1.0008
   9 F= -.17747396E+04 E0= -.17747396E+04  d E =-.177474E+04  mag=     0.9987
  10 F= -.17747519E+04 E0= -.17747519E+04  d E =-.177475E+04  mag=     0.9998
  11 F= -.17747522E+04 E0= -.17747522E+04  d E =-.177475E+04  mag=     0.9996
  12 F= -.17747558E+04 E0= -.17747558E+04  d E =-.177476E+04  mag=     1.0001
  13 F= -.17747557E+04 E0= -.17747557E+04  d E =-.177476E+04  mag=     0.9998
  14 F= -.17747564E+04 E0= -.17747564E+04  d E =-.177476E+04  mag=     1.0003
   1 F= -.17747556E+04 E0= -.17747556E+04  d E =-.256716E-40  mag=     1.0000

       N       E                     dE             d eps       ncg     rms          rms(c)
...
DAV:   4    -0.177476426089E+04    0.37189E-01   -0.27827E-01  2712   0.153E+00    0.870E-01
DAV:   5    -0.177476009077E+04    0.41701E-02   -0.13489E-01  2728   0.848E-01    0.662E-01
DAV:   6    -0.177475665737E+04    0.34334E-02   -0.34937E-02  2720   0.414E-01    0.371E-01
DAV:   7    -0.177475619019E+04    0.46718E-03   -0.16745E-02  2680   0.270E-01    0.246E-01
DAV:   8    -0.177475581339E+04    0.37680E-03   -0.46067E-03  2576   0.166E-01    0.155E-01
DAV:   9    -0.177475562562E+04    0.18777E-03   -0.17476E-03  2040   0.107E-01
   1 F= -.17747556E+04 E0= -.17747556E+04  d E =-.256716E-40  mag=     1.0000

  free  energy   TOTEN  =     -1774.75562562 eV
  energy  without entropy=    -1774.75562562  energy(sigma->0) =    -1774.75562562
```

It has 1 hole more than the nominal charges would give. It started from PET-MAD's structure, with the bonds round one or two ions bent to hold the extra charge, slightly shaken. In 16 steps F fell by 0.65 eV, E0 ended at −1774.7556 eV, and the largest force ended at 0.039 eV/Å. The cell's moment is 1.00 μB. The relaxation and the second sampling of k took 133 min of wall time on 16 CPU cores.

Its atoms are O 1 to 72, K 73 to 75, V 76 to 99, Ag 100 to 107, Au 108 to 115 and Tl 116 to 119. These are the relaxed atoms nearest to the defect, and any others that moved far or hold much spin, with the moments that VASP found in their spheres.

| Atom | From the defect (Å) | Offset x, y, z (Å) | Moved (Å) | Moment (μB) |
|---|---|---|---|---|
| O38 | 2.68 | 1.60 −0.78 2.00 | 0.09 | 0.00 |
| O28 | 2.70 | −0.30 2.53 −0.89 | 0.07 | 0.00 |
| O32 | 2.76 | −1.43 0.20 −2.35 | 0.42 | 0.08 |
| O62 | 2.79 | 2.40 0.70 −1.23 | 0.06 | 0.00 |
| O8 | 2.90 | −2.50 −0.98 1.08 | 0.12 | 0.00 |
| O42 | 2.90 | 0.15 −2.75 0.91 | 0.06 | 0.00 |
| O4 | 2.93 | −1.23 1.29 2.33 | 0.09 | 0.00 |
| O66 | 3.00 | 1.10 −1.25 −2.50 | 0.10 | 0.04 |
| O25 | 3.09 | −2.74 1.43 0.00 | 0.14 | 0.00 |
| O41 | 3.22 | 2.63 −1.85 −0.16 | 0.10 | 0.00 |
| V87 | 3.46 | −1.98 2.52 −1.29 | 0.09 | 0.00 |
| V89 | 3.46 | 1.75 −2.74 1.19 | 0.03 | 0.00 |
| K75 | 3.51 | −0.88 −1.27 3.15 | 0.10 | 0.00 |
| V97 | 3.61 | 2.69 −1.43 −1.93 | 0.07 | 0.05 |
| Au108 | 3.79 | 0.20 0.09 −3.78 | 0.08 | 0.42 |
| O18 | 5.57 | 1.83 −0.06 −5.25 | 0.49 | 0.06 |

VASP's levels round the last filled one were these, in eV.

```
 spin component 1
 k-point     1 :       0.2300   -0.2720    0.2500
  band No.  band energies     occupation
    468       1.7115      1.00000
    469       1.7760      1.00000
    470       1.7918      1.00000
    471       1.8330      1.00000
    472       2.1143      1.00000
    473       2.1715      1.00000
    474       3.6791      0.00000
    475       3.7186      0.00000
    476       3.7557      0.00000
    477       3.7910      0.00000
    478       3.8413      0.00000
    479       3.8543      0.00000
 spin component 2
 k-point     1 :       0.2300   -0.2720    0.2500
  band No.  band energies     occupation
    467       1.6847      1.00000
    468       1.7170      1.00000
    469       1.7774      1.00000
    470       1.7960      1.00000
    471       1.8418      1.00000
    472       2.1291      1.00000
    473       2.8005      0.00000
    474       3.7386      0.00000
    475       3.7701      0.00000
    476       3.7815      0.00000
    477       3.8125      0.00000
    478       3.8705      0.00000
```

The mean potential at the atoms differs from the perfect cell's so that +0.070 eV is added to each, and the perfect cell's highest filled level, 2.193 eV, is taken away. The shares are from VASP's projections on the atoms.

| Spin | Band | Level (eV) | Filling | Atoms spanned | Largest shares |
|---|---|---|---|---|---|
| up | 473 | 0.05 | 1.00 | 10.4 | Au108 26%, Au112 11%, O32 6% |
| up | 474 | 1.56 | 0.00 | 10.5 | V81 18%, V97 16%, V92 16% |
| down | 472 | 0.01 | 1.00 | 4.2 | Au112 47%, O68 6%, Ag103 6% |
| down | 473 | 0.68 | 0.00 | 5.7 | Au108 38%, V84 10%, V81 9% |

E_defect − E_perfect = −1774.7556 − (−1785.1356) = 10.380 eV.

With the second sampling of k the same atoms gave this.

```
   1 F= -.17747544E+04 E0= -.17747544E+04  d E =-.911073E-48  mag=     1.0000
```

There the difference is −1774.7544 − (−1785.1307) = 10.376 eV. The error bar is √(0.004² + 0.002²), which is rounded to 0.01 eV.

Against the pure elements, with E_F = 0, E_f = 10.380 + (−5.710) = 4.67 ± 0.01 eV. It becomes 4.67 + (−3.69) = 0.98 eV when fixed by the rival phases.

##### Charge −1

VASP printed this energy after each step of the relaxation, in eV, and then these last iterations.

```
   1 F= -.17720876E+04 E0= -.17720876E+04  d E =-.159569E-36
   1 F= -.17718099E+04 E0= -.17718099E+04  d E =-.177181E+04
   2 F= -.17723077E+04 E0= -.17723077E+04  d E =-.177231E+04
   3 F= -.17722919E+04 E0= -.17722919E+04  d E =-.177229E+04
   4 F= -.17723532E+04 E0= -.17723532E+04  d E =-.177235E+04
   5 F= -.17723481E+04 E0= -.17723481E+04  d E =-.177235E+04
   6 F= -.17723605E+04 E0= -.17723605E+04  d E =-.177236E+04
   7 F= -.17723589E+04 E0= -.17723589E+04  d E =-.177236E+04
   8 F= -.17723620E+04 E0= -.17723620E+04  d E =-.177236E+04
   9 F= -.17723608E+04 E0= -.17723608E+04  d E =-.177236E+04
  10 F= -.17723624E+04 E0= -.17723624E+04  d E =-.177236E+04
   1 F= -.17723618E+04 E0= -.17723618E+04  d E =-.350247E-14
   1 F= -.17723628E+04 E0= -.17723628E+04  d E =-.755948E-14

       N       E                     dE             d eps       ncg     rms          rms(c)
...
DAV:   3    -0.177237579708E+04    0.24824E-01   -0.17079E-01  1448   0.963E-01    0.720E-01
DAV:   4    -0.177236345653E+04    0.12341E-01   -0.69223E-02  1448   0.873E-01    0.447E-01
DAV:   5    -0.177236441909E+04   -0.96256E-03   -0.49026E-02  1368   0.471E-01    0.427E-01
DAV:   6    -0.177236330383E+04    0.11153E-02   -0.11288E-02  1352   0.234E-01    0.248E-01
DAV:   7    -0.177236287374E+04    0.43009E-03   -0.60965E-03  1336   0.161E-01    0.132E-01
DAV:   8    -0.177236280497E+04    0.68767E-04   -0.14111E-03   896   0.986E-02
   1 F= -.17723628E+04 E0= -.17723628E+04  d E =-.755948E-14

  free  energy   TOTEN  =     -1772.36280497 eV
  energy  without entropy=    -1772.36280497  energy(sigma->0) =    -1772.36280497
```

At this charge every ion could keep its nominal one. It started from the perfect crystal's positions, slightly shaken. In 13 steps F fell by 0.28 eV, E0 ended at −1772.3628 eV, and the largest force ended at 0.022 eV/Å. Its electrons are even in number, and this run had no unpaired spins. The relaxation and the second sampling of k took 71 min of wall time on 16 CPU cores.

Its atoms are O 1 to 72, K 73 to 75, V 76 to 99, Ag 100 to 107, Au 108 to 115 and Tl 116 to 119. These are the relaxed atoms nearest to the defect, and any others that moved far.

| Atom | From the defect (Å) | Offset x, y, z (Å) | Moved (Å) |
|---|---|---|---|
| O32 | 2.64 | −1.69 0.28 −2.01 | 0.02 |
| O38 | 2.66 | 1.58 −0.76 2.01 | 0.05 |
| O28 | 2.68 | −0.33 2.52 −0.86 | 0.04 |
| O62 | 2.80 | 2.41 0.70 −1.24 | 0.05 |
| O8 | 2.84 | −2.48 −0.94 1.03 | 0.06 |
| O42 | 2.89 | 0.15 −2.73 0.92 | 0.03 |
| O4 | 2.94 | −1.25 1.33 2.30 | 0.08 |
| O66 | 3.03 | 1.10 −1.19 −2.57 | 0.04 |
| O41 | 3.18 | 2.60 −1.82 −0.18 | 0.05 |
| O25 | 3.21 | −2.84 1.51 0.04 | 0.04 |
| V87 | 3.43 | −2.00 2.47 −1.30 | 0.09 |
| V89 | 3.45 | 1.76 −2.72 1.19 | 0.04 |
| K75 | 3.48 | −0.89 −1.24 3.13 | 0.12 |
| V97 | 3.60 | 2.67 −1.40 −1.97 | 0.01 |

VASP's levels round the last filled one were these, in eV.

```
 k-point     1 :       0.2300   -0.2720    0.2500
  band No.  band energies     occupation
    468       1.7276      2.00000
    469       1.7391      2.00000
    470       1.7842      2.00000
    471       1.8192      2.00000
    472       2.0886      2.00000
    473       2.1417      2.00000
    474       3.7415      0.00000
    475       3.7739      0.00000
    476       3.7859      0.00000
    477       3.8256      0.00000
    478       3.8677      0.00000
    479       3.8846      0.00000
```

The mean potential at the atoms differs from the perfect cell's so that +0.047 eV is added to each, and the perfect cell's highest filled level, 2.193 eV, is taken away. The shares are from VASP's projections on the atoms.

| Band | Level (eV) | Filling | Atoms spanned | Largest shares |
|---|---|---|---|---|
| 473 | 0.00 | 1.00 | 5.4 | Au108 41%, Ag107 7%, O32 6% |
| 474 | 1.60 | 0.00 | 13.9 | V85 19%, V77 11%, V80 10% |

VASP's potentials at the atoms were these, in eV.

```
       1 -76.2327       2 -76.1168       3 -76.2229       4 -76.6535       5 -76.2595
       6 -76.4795       7 -76.3583       8 -76.0414       9 -76.4940      10 -76.6889
      11 -76.3412      12 -76.4896      13 -76.2198      14 -76.1661      15 -76.6180
      16 -76.9070      17 -76.3338      18 -76.4257      19 -76.2773      20 -76.4489
      21 -76.5947      22 -76.7578      23 -76.6195      24 -76.5396      25 -76.1893
      26 -76.2760      27 -76.2595      28 -76.7412      29 -76.2999      30 -76.8612
      31 -76.4224      32 -76.0151      33 -76.4900      34 -76.9053      35 -76.3204
      36 -76.6220      37 -76.2495      38 -76.1283      39 -76.3275      40 -76.6785
      41 -76.2238      42 -76.4747      43 -76.3418      44 -76.0486      45 -76.5523
      46 -76.5265      47 -76.5126      48 -76.4060      49 -76.2689      50 -76.1829
      51 -76.6083      52 -76.8964      53 -76.3067      54 -76.4321      55 -76.2965
      56 -76.4330      57 -76.5838      58 -76.7658      59 -76.5902      60 -76.5517
      61 -76.2073      62 -76.2911      63 -76.3196      64 -76.7529      65 -76.2933
      66 -76.8566      67 -76.3973      68 -76.0171      69 -76.5390      70 -76.7734
      71 -76.5067      72 -76.5470      73 -12.6702      74 -12.6507      75 -12.4916
      76 -56.6450      77 -57.0178      78 -56.8177      79 -56.8440      80 -57.0138
      81 -56.8730      82 -56.8162      83 -57.0637      84 -56.5880      85 -57.2537
      86 -56.9225      87 -56.9283      88 -56.7508      89 -56.9262      90 -56.7437
      91 -56.9757      92 -57.0013      93 -56.8916      94 -56.8232      95 -57.0261
      96 -56.6519      97 -57.1824      98 -56.8584      99 -56.9986     100 -79.3049
     101 -79.3207     102 -79.3146     103 -79.7492     104 -79.2961     105 -79.3342
     106 -79.3348     107 -79.6896     108 -74.9116     109 -75.3063     110 -75.3997
     111 -75.3987     112 -74.9455     113 -75.2788     114 -75.4360     115 -75.4189
     116 -91.5856     117 -91.5203     118 -91.5781     119 -91.6357
```

The point-charge model gives +0.107 eV for the images. Beyond 5.82 Å the 62 far atoms' potentials differ from the model's by +0.031 V, with a scatter of 0.020 V. So E_corr = 0.107 − (−1)(0.031) = +0.138 eV.

E_defect − E_perfect = −1772.3628 − (−1785.1356) = 12.773 eV.

With the second sampling of k the same atoms gave this.

```
   1 F= -.17723585E+04 E0= -.17723585E+04  d E =-.121997E-14
```

There the difference is −1772.3585 − (−1785.1307) = 12.772 eV. The error bar is √(0.001² + 0.020² + 0.001²), which is rounded to 0.02 eV.

Against the pure elements, with E_F = 0, E_f = 12.773 + (0.138) + (−5.710) + (−1)(1.759) = 5.44 ± 0.02 eV. It becomes 5.44 + (−3.69) = 1.76 eV when fixed by the rival phases.

##### Its transition levels

Its lowest states cross where E_F = (5.44 − (4.67))/1 = 0.77 eV, from 0 to −1.

#### The K interstitial, from void 2

##### Charge +1

VASP printed this energy after each step of the relaxation, in eV, and then these last iterations.

```
   1 F= -.17970082E+04 E0= -.17970082E+04  d E =-.151354E-22
   1 F= -.17968556E+04 E0= -.17968556E+04  d E =-.179686E+04
   2 F= -.17971440E+04 E0= -.17971440E+04  d E =-.179714E+04
   3 F= -.17971426E+04 E0= -.17971426E+04  d E =-.179714E+04
   4 F= -.17971837E+04 E0= -.17971837E+04  d E =-.179718E+04
   5 F= -.17971768E+04 E0= -.17971768E+04  d E =-.179718E+04
   6 F= -.17971930E+04 E0= -.17971930E+04  d E =-.179719E+04
   7 F= -.17971917E+04 E0= -.17971917E+04  d E =-.179719E+04
   8 F= -.17971949E+04 E0= -.17971949E+04  d E =-.179719E+04
   1 F= -.17971943E+04 E0= -.17971943E+04  d E =-.380650E-34
   1 F= -.17971949E+04 E0= -.17971949E+04  d E =-.168719E-35

       N       E                     dE             d eps       ncg     rms          rms(c)
...
DAV:   2    -0.179720583931E+04    0.24713E-01   -0.19271E-01  1240   0.135E+00    0.894E-01
DAV:   3    -0.179719821714E+04    0.76222E-02   -0.62643E-02  1384   0.622E-01    0.478E-01
DAV:   4    -0.179719576165E+04    0.24555E-02   -0.29349E-02  1408   0.481E-01    0.316E-01
DAV:   5    -0.179719516559E+04    0.59606E-03   -0.12474E-02  1384   0.267E-01    0.194E-01
DAV:   6    -0.179719500124E+04    0.16435E-03   -0.48620E-03  1264   0.148E-01    0.124E-01
DAV:   7    -0.179719487721E+04    0.12403E-03   -0.15491E-03   968   0.929E-02
   1 F= -.17971949E+04 E0= -.17971949E+04  d E =-.168719E-35

  free  energy   TOTEN  =     -1797.19487721 eV
  energy  without entropy=    -1797.19487721  energy(sigma->0) =    -1797.19487721
```

At this charge every ion could keep its nominal one. It started from PET-MAD's structure, slightly shaken. In 11 steps F fell by 0.19 eV, E0 ended at −1797.1949 eV, and the largest force ended at 0.027 eV/Å. Its electrons are even in number, and this run had no unpaired spins. The relaxation and the second sampling of k took 32 min of wall time on 16 CPU cores.

Its atoms are O 1 to 72, K 73 to 77, V 78 to 101, Ag 102 to 109, Au 110 to 117 and Tl 118 to 121. These are the relaxed atoms nearest to the defect, and any others that moved far.

| Atom | From the defect (Å) | Offset x, y, z (Å) | Moved (Å) |
|---|---|---|---|
| K77 (the defect's) | 0.00 | 0.00 0.00 0.00 |  |
| O11 | 2.61 | −0.36 −0.82 −2.46 | 0.08 |
| O59 | 2.64 | −1.21 −2.19 0.84 | 0.08 |
| O51 | 2.77 | −1.39 1.76 −1.63 | 0.12 |
| O27 | 2.89 | −2.33 0.41 1.65 | 0.10 |
| O66 | 2.90 | 1.21 1.34 2.27 | 0.10 |
| Au110 | 3.04 | 0.35 2.81 1.10 | 0.31 |
| O18 | 3.26 | 2.16 2.30 −0.82 | 0.08 |
| Au112 | 3.38 | 2.07 −2.12 1.62 | 0.03 |
| Au115 | 3.57 | 3.03 −0.81 −1.71 | 0.01 |
| Tl119 | 3.66 | −0.85 −1.13 3.37 | 0.31 |
| O1 | 3.68 | −0.44 −3.35 −1.48 | 0.04 |
| V81 | 3.69 | 0.23 −2.30 −2.88 | 0.04 |
| V97 | 3.72 | −0.64 −3.65 0.35 | 0.05 |

These pairs are much closer than any of their kind in the perfect crystal: Au–K at 3.04 Å.

VASP's levels round the last filled one were these, in eV.

```
 k-point     1 :       0.2300   -0.2720    0.2500
  band No.  band energies     occupation
    474       1.8160      2.00000
    475       1.8429      2.00000
    476       1.8789      2.00000
    477       1.9155      2.00000
    478       2.1406      2.00000
    479       2.2372      2.00000
    480       3.8295      0.00000
    481       3.8613      0.00000
    482       3.8702      0.00000
    483       3.9117      0.00000
    484       3.9470      0.00000
    485       3.9703      0.00000
```

The mean potential at the atoms differs from the perfect cell's so that −0.049 eV is added to each, and the perfect cell's highest filled level, 2.193 eV, is taken away. The shares are from VASP's projections on the atoms.

| Band | Level (eV) | Filling | Atoms spanned | Largest shares |
|---|---|---|---|---|
| 479 | 0.00 | 1.00 | 4.7 | Au114 44%, Ag105 8%, O68 6% |
| 480 | 1.59 | 0.00 | 18.3 | V94 14%, V99 11%, V91 8% |

VASP's potentials at the atoms were these, in eV.

```
       1 -76.1365       2 -75.9805       3 -76.2088       4 -76.6210       5 -76.1398
       6 -76.3577       7 -76.2237       8 -75.9700       9 -76.4274      10 -76.5718
      11 -76.3997      12 -76.3107      13 -76.1725      14 -76.0439      15 -76.4933
      16 -76.7716      17 -76.2066      18 -76.3351      19 -76.2049      20 -76.3254
      21 -76.4925      22 -76.6133      23 -76.4458      24 -76.4024      25 -76.1592
      26 -76.1935      27 -76.2033      28 -76.6491      29 -76.2132      30 -76.7453
      31 -76.3031      32 -75.9616      33 -76.3987      34 -76.7817      35 -76.3924
      36 -76.4971      37 -76.1522      38 -75.9789      39 -76.1709      40 -76.5384
      41 -76.1331      42 -76.3625      43 -76.2571      44 -75.9575      45 -76.4081
      46 -76.5477      47 -76.3466      48 -76.3453      49 -76.1919      50 -76.0687
      51 -76.5323      52 -76.8390      53 -76.2302      54 -76.3236      55 -76.1537
      56 -76.3903      57 -76.4461      58 -76.6248      59 -76.5129      60 -76.4331
      61 -76.1126      62 -76.1804      63 -76.1849      64 -76.6600      65 -76.2027
      66 -76.6798      67 -76.3136      68 -75.8765      69 -76.4074      70 -76.8177
      71 -76.3838      72 -76.4849      73 -12.4111      74 -12.4194      75 -12.4251
      76 -12.3844      77 -13.1451      78 -56.6586      79 -56.8958      80 -56.6705
      81 -56.9447      82 -56.8883      83 -56.8237      84 -56.6823      85 -56.9271
      86 -56.5832      87 -57.1363      88 -56.7983      89 -56.8883      90 -56.6177
      91 -56.8903      92 -56.6547      93 -56.8039      94 -56.9906      95 -56.7643
      96 -56.7311      97 -57.0468      98 -56.5108      99 -57.1620     100 -56.7972
     101 -56.9017     102 -79.1227     103 -79.2126     104 -79.1864     105 -79.5949
     106 -79.2140     107 -79.1655     108 -79.2220     109 -79.6918     110 -74.9349
     111 -75.1410     112 -75.4170     113 -75.3063     114 -74.7788     115 -75.2245
     116 -75.3753     117 -75.3736     118 -91.3927     119 -91.5162     120 -91.5023
     121 -91.4594
```

The point-charge model gives +0.107 eV for the images. Beyond 5.82 Å the 63 far atoms' potentials differ from the model's by −0.025 V, with a scatter of 0.025 V. So E_corr = 0.107 − (+1)(−0.025) = +0.132 eV.

E_defect − E_perfect = −1797.1949 − (−1785.1356) = −12.059 eV.

With the second sampling of k the same atoms gave this.

```
   1 F= -.17971925E+04 E0= -.17971925E+04  d E =-.688855E-43
```

There the difference is −1797.1925 − (−1785.1307) = −12.062 eV. The error bar is √(0.003² + 0.025² + 0.001²), which is rounded to 0.03 eV.

Against the pure elements, with E_F = 0, E_f = −12.059 + (0.132) − (−5.710) + (+1)(1.759) = −4.46 ± 0.03 eV. It becomes −4.46 − (−3.69) = −0.77 eV when fixed by the rival phases.

##### Charge 0

VASP printed this energy after each step of the relaxation, in eV, and then these last iterations.

```
   1 F= -.17925507E+04 E0= -.17925491E+04  d E =-.320747E-02  mag=    -1.0002
   1 F= -.17924625E+04 E0= -.17924595E+04  d E =-.179246E+04  mag=    -1.0000
   2 F= -.17932741E+04 E0= -.17932728E+04  d E =-.179327E+04  mag=    -0.9854
   3 F= -.17931819E+04 E0= -.17931817E+04  d E =-.179318E+04  mag=    -1.0201
   4 F= -.17933592E+04 E0= -.17933590E+04  d E =-.179336E+04  mag=    -0.9961
   5 F= -.17933721E+04 E0= -.17933721E+04  d E =-.179337E+04  mag=    -0.9952
   6 F= -.17934233E+04 E0= -.17934232E+04  d E =-.179342E+04  mag=    -0.9987
   7 F= -.17934447E+04 E0= -.17934447E+04  d E =-.179344E+04  mag=    -1.0008
   8 F= -.17934631E+04 E0= -.17934631E+04  d E =-.179346E+04  mag=    -1.0007
   9 F= -.17934717E+04 E0= -.17934717E+04  d E =-.179347E+04  mag=    -1.0001
  10 F= -.17934762E+04 E0= -.17934762E+04  d E =-.179348E+04  mag=    -1.0003
  11 F= -.17934800E+04 E0= -.17934800E+04  d E =-.179348E+04  mag=    -1.0002
  12 F= -.17934836E+04 E0= -.17934836E+04  d E =-.179348E+04  mag=    -0.9991
  13 F= -.17934869E+04 E0= -.17934869E+04  d E =-.179349E+04  mag=    -1.0004
  14 F= -.17934905E+04 E0= -.17934905E+04  d E =-.179349E+04  mag=    -1.0002
  15 F= -.17934916E+04 E0= -.17934916E+04  d E =-.179349E+04  mag=    -0.9998
  16 F= -.17934939E+04 E0= -.17934939E+04  d E =-.179349E+04  mag=    -1.0001
  17 F= -.17934939E+04 E0= -.17934939E+04  d E =-.179349E+04  mag=    -0.9992
  18 F= -.17934948E+04 E0= -.17934948E+04  d E =-.179349E+04  mag=    -0.9999
   1 F= -.17934943E+04 E0= -.17934943E+04  d E =-.328592E-14  mag=    -1.0000

       N       E                     dE             d eps       ncg     rms          rms(c)
...
DAV:   3    -0.179351154042E+04    0.31883E-01   -0.18581E-01  2864   0.104E+00    0.928E-01
DAV:   4    -0.179349502716E+04    0.16513E-01   -0.10371E-01  2784   0.992E-01    0.468E-01
DAV:   5    -0.179349539202E+04   -0.36486E-03   -0.50990E-02  2720   0.508E-01    0.404E-01
DAV:   6    -0.179349453584E+04    0.85618E-03   -0.13384E-02  2680   0.234E-01    0.242E-01
DAV:   7    -0.179349434967E+04    0.18617E-03   -0.57900E-03  2472   0.160E-01    0.148E-01
DAV:   8    -0.179349426486E+04    0.84812E-04   -0.13804E-03  1664   0.966E-02
   1 F= -.17934943E+04 E0= -.17934943E+04  d E =-.328592E-14  mag=    -1.0000

  free  energy   TOTEN  =     -1793.49426486 eV
  energy  without entropy=    -1793.49426486  energy(sigma->0) =    -1793.49426486
```

It has 1 electron more than the nominal charges would give. It started from PET-MAD's structure, with the bonds round one or two ions bent to hold the extra charge, slightly shaken. In 20 steps F fell by 0.94 eV, E0 ended at −1793.4943 eV, and the largest force ended at 0.036 eV/Å. The cell's moment is −1.00 μB. The relaxation and the second sampling of k took 124 min of wall time on 16 CPU cores.

Its atoms are O 1 to 72, K 73 to 77, V 78 to 101, Ag 102 to 109, Au 110 to 117 and Tl 118 to 121. These are the relaxed atoms nearest to the defect, and any others that moved far or hold much spin, with the moments that VASP found in their spheres.

| Atom | From the defect (Å) | Offset x, y, z (Å) | Moved (Å) | Moment (μB) |
|---|---|---|---|---|
| K77 (the defect's) | 0.00 | 0.00 0.00 0.00 |  | 0.00 |
| O11 | 2.61 | −0.31 −0.88 −2.44 | 0.06 | 0.00 |
| O59 | 2.65 | −1.14 −2.24 0.84 | 0.08 | 0.00 |
| O51 | 2.78 | −1.30 1.75 −1.72 | 0.12 | 0.08 |
| O66 | 2.83 | 1.25 1.37 2.14 | 0.23 | 0.00 |
| O27 | 2.85 | −2.28 0.35 1.67 | 0.08 | 0.00 |
| Au110 | 3.04 | 0.37 2.84 1.01 | 0.37 | −0.01 |
| O18 | 3.29 | 2.25 2.24 −0.86 | 0.07 | 0.00 |
| Au112 | 3.42 | 2.11 −2.16 1.60 | 0.01 | 0.00 |
| Au115 | 3.63 | 3.09 −0.86 −1.71 | 0.02 | 0.00 |
| Tl119 | 3.66 | −0.80 −1.15 3.38 | 0.31 | 0.00 |
| Tl120 | 3.70 | 1.06 1.44 −3.24 | 0.28 | 0.00 |
| V81 | 3.72 | 0.28 −2.35 −2.88 | 0.04 | 0.00 |
| O1 | 3.73 | −0.37 −3.40 −1.47 | 0.04 | 0.00 |
| V94 | 3.91 | −1.92 3.19 −1.19 | 0.07 | −0.84 |
| O41 | 5.16 | 2.42 0.58 4.52 | 0.34 | 0.00 |

These pairs are much closer than any of their kind in the perfect crystal: Au–K at 3.04 Å.

VASP's levels round the last filled one were these, in eV.

```
 spin component 1
 k-point     1 :       0.2300   -0.2720    0.2500
  band No.  band energies     occupation
    474       1.8203      1.00000
    475       1.8545      1.00000
    476       1.8788      1.00000
    477       1.9139      1.00000
    478       2.1773      1.00000
    479       2.2790      1.00000
    480       3.8431      0.00000
    481       3.8757      0.00000
    482       3.9098      0.00000
    483       3.9301      0.00000
    484       3.9707      0.00000
    485       3.9919      0.00000
 spin component 2
 k-point     1 :       0.2300   -0.2720    0.2500
  band No.  band energies     occupation
    475       1.8516      1.00000
    476       1.8666      1.00000
    477       1.9088      1.00000
    478       2.1753      1.00000
    479       2.2250      1.00000
    480       3.5704      1.00000
    481       3.8378      0.00000
    482       3.8714      0.00000
    483       3.9005      0.00000
    484       3.9168      0.00000
    485       3.9636      0.00000
    486       3.9803      0.00000
```

The mean potential at the atoms differs from the perfect cell's so that −0.082 eV is added to each, and the perfect cell's highest filled level, 2.193 eV, is taken away. The shares are from VASP's projections on the atoms.

| Spin | Band | Level (eV) | Filling | Atoms spanned | Largest shares |
|---|---|---|---|---|---|
| up | 479 | 0.00 | 1.00 | 4 | Au110 48%, Ag109 7%, O32 6% |
| up | 480 | 1.57 | 0.00 | 12.3 | V97 21%, V87 11%, V82 10% |
| down | 480 | 1.30 | 1.00 | 2.5 | V94 63%, O56 6%, Au110 4% |
| down | 481 | 1.56 | 0.00 | 13.1 | V97 20%, V87 12%, V82 10% |

E_defect − E_perfect = −1793.4943 − (−1785.1356) = −8.359 eV.

With the second sampling of k the same atoms gave this.

```
   1 F= -.17934905E+04 E0= -.17934905E+04  d E =-.912115E-17  mag=    -1.0004
```

There the difference is −1793.4905 − (−1785.1307) = −8.360 eV. The error bar is √(0.001² + 0.001²), which is rounded to 0.01 eV.

Against the pure elements, with E_F = 0, E_f = −8.359 − (−5.710) = −2.65 ± 0.01 eV. It becomes −2.65 − (−3.69) = 1.04 eV when fixed by the rival phases.

##### Charge −1

VASP printed this energy after each step of the relaxation, in eV, and then these last iterations.

```
   1 F= -.17884672E+04 E0= -.17884661E+04  d E =-.221312E-02  mag=     0.0066
   1 F= -.17879933E+04 E0= -.17879876E+04  d E =-.178799E+04  mag=    -0.9463
   2 F= -.17893744E+04 E0= -.17893739E+04  d E =-.178937E+04  mag=    -1.8671
   3 F= -.17894553E+04 E0= -.17894553E+04  d E =-.178946E+04  mag=    -1.8023
   4 F= -.17896871E+04 E0= -.17896871E+04  d E =-.178969E+04  mag=    -1.9958
   5 F= -.17896589E+04 E0= -.17896589E+04  d E =-.178966E+04  mag=    -1.8625
   6 F= -.17897114E+04 E0= -.17897111E+04  d E =-.178971E+04  mag=    -2.2174
   1 F= -.17897369E+04 E0= -.17897369E+04  d E =-.300438E-10  mag=    -1.9982
   1 F= -.17897478E+04 E0= -.17897478E+04  d E =-.589264E-11  mag=    -2.0000
   1 F= -.17897571E+04 E0= -.17897571E+04  d E =-.453026E-13  mag=    -1.9989
   1 F= -.17897612E+04 E0= -.17897612E+04  d E =-.698301E-11  mag=    -2.0000
   1 F= -.17897659E+04 E0= -.17897659E+04  d E =-.478934E-13  mag=    -2.0000
   1 F= -.17897707E+04 E0= -.17897707E+04  d E =-.525884E-12  mag=    -2.0000
   1 F= -.17897736E+04 E0= -.17897736E+04  d E =-.103057E-11  mag=    -2.0000
   1 F= -.17897770E+04 E0= -.17897770E+04  d E =-.101209E-12  mag=    -2.0000

       N       E                     dE             d eps       ncg     rms          rms(c)
...
DAV:   6    -0.178978126600E+04    0.45150E-02   -0.12432E-01  2688   0.687E-01    0.712E-01
DAV:   7    -0.178977777216E+04    0.34938E-02   -0.46446E-02  2760   0.447E-01    0.344E-01
DAV:   8    -0.178977759574E+04    0.17641E-03   -0.15612E-02  2720   0.264E-01    0.299E-01
DAV:   9    -0.178977717177E+04    0.42397E-03   -0.58249E-03  2560   0.175E-01    0.196E-01
DAV:  10    -0.178977701036E+04    0.16141E-03   -0.25620E-03  2352   0.127E-01    0.900E-02
DAV:  11    -0.178977699970E+04    0.10659E-04   -0.10464E-03  1480   0.777E-02
   1 F= -.17897770E+04 E0= -.17897770E+04  d E =-.101209E-12  mag=    -2.0000

  free  energy   TOTEN  =     -1789.77699970 eV
  energy  without entropy=    -1789.77699970  energy(sigma->0) =    -1789.77699970
```

It has 2 electrons more than the nominal charges would give. It started from PET-MAD's structure, with the bonds round one or two ions bent to hold the extra charge, slightly shaken. In 15 steps F fell by 1.31 eV, E0 ended at −1789.7770 eV, and the largest force ended at 0.074 eV/Å. The cell's moment is −2.00 μB. The relaxation and the second sampling of k took 171 min of wall time on 16 CPU cores.

Its atoms are O 1 to 72, K 73 to 77, V 78 to 101, Ag 102 to 109, Au 110 to 117 and Tl 118 to 121. These are the relaxed atoms nearest to the defect, and any others that moved far or hold much spin, with the moments that VASP found in their spheres.

| Atom | From the defect (Å) | Offset x, y, z (Å) | Moved (Å) | Moment (μB) |
|---|---|---|---|---|
| K77 (the defect's) | 0.00 | 0.00 0.00 0.00 |  | 0.00 |
| O11 | 2.61 | −0.28 −0.81 −2.46 | 0.11 | 0.00 |
| O59 | 2.64 | −1.16 −2.19 0.90 | 0.12 | 0.08 |
| O51 | 2.78 | −1.27 1.77 −1.73 | 0.14 | 0.08 |
| O66 | 2.83 | 1.24 1.38 2.13 | 0.23 | 0.00 |
| O27 | 2.85 | −2.27 0.38 1.68 | 0.08 | 0.00 |
| Au110 | 3.06 | 0.39 2.86 1.00 | 0.37 | −0.01 |
| O18 | 3.32 | 2.26 2.27 −0.87 | 0.06 | 0.00 |
| Au112 | 3.41 | 2.12 −2.16 1.55 | 0.05 | 0.00 |
| Tl119 | 3.62 | −0.78 −1.16 3.35 | 0.29 | 0.00 |
| Au115 | 3.66 | 3.11 −0.82 −1.73 | 0.04 | 0.00 |
| O1 | 3.69 | −0.36 −3.34 −1.52 | 0.08 | 0.01 |
| V81 | 3.69 | 0.30 −2.31 −2.87 | 0.03 | −0.05 |
| Tl120 | 3.71 | 1.07 1.45 −3.24 | 0.28 | 0.00 |
| V97 | 3.72 | −0.60 −3.65 0.36 | 0.05 | −0.81 |
| V94 | 3.92 | −1.90 3.22 −1.20 | 0.07 | −0.85 |
| O41 | 5.15 | 2.39 0.60 4.52 | 0.37 | 0.00 |

These pairs are much closer than any of their kind in the perfect crystal: Au–K at 3.06 Å.

VASP's levels round the last filled one were these, in eV.

```
 spin component 1
 k-point     1 :       0.2300   -0.2720    0.2500
  band No.  band energies     occupation
    474       1.8377      1.00000
    475       1.8580      1.00000
    476       1.8960      1.00000
    477       1.9900      1.00000
    478       2.2460      1.00000
    479       2.2976      1.00000
    480       3.8671      0.00000
    481       3.8950      0.00000
    482       3.9441      0.00000
    483       3.9859      0.00000
    484       4.0151      0.00000
    485       4.0292      0.00000
 spin component 2
 k-point     1 :       0.2300   -0.2720    0.2500
  band No.  band energies     occupation
    476       1.8847      1.00000
    477       1.9716      1.00000
    478       2.1927      1.00000
    479       2.2475      1.00000
    480       3.5346      1.00000
    481       3.6257      1.00000
    482       3.8446      0.00000
    483       3.8740      0.00000
    484       3.9173      0.00000
    485       3.9657      0.00000
    486       3.9881      0.00000
    487       4.0054      0.00000
```

The mean potential at the atoms differs from the perfect cell's so that −0.115 eV is added to each, and the perfect cell's highest filled level, 2.193 eV, is taken away. The shares are from VASP's projections on the atoms.

| Spin | Band | Level (eV) | Filling | Atoms spanned | Largest shares |
|---|---|---|---|---|---|
| up | 479 | −0.01 | 1.00 | 7.6 | Ag105 25%, Au114 23%, O52 7% |
| up | 480 | 1.56 | 0.00 | 11.6 | V87 21%, V79 13%, V95 10% |
| down | 480 | 1.23 | 1.00 | 2.4 | V94 64%, O56 6%, Au110 4% |
| down | 481 | 1.32 | 1.00 | 2.7 | V97 60%, O52 7%, V101 5% |
| down | 482 | 1.54 | 0.00 | 11.3 | V87 22%, V79 12%, V82 10% |

VASP's potentials at the atoms were these, in eV.

```
       1 -75.9270       2 -75.9712       3 -76.2232       4 -76.5511       5 -76.1804
       6 -76.4014       7 -76.2244       8 -75.9990       9 -76.4156      10 -76.5816
      11 -76.2523      12 -76.3361      13 -76.1307      14 -76.0270      15 -76.5162
      16 -76.8112      17 -76.2411      18 -76.3299      19 -75.9472      20 -76.3436
      21 -76.4827      22 -76.5731      23 -76.2282      24 -76.4017      25 -76.0929
      26 -76.1983      27 -76.0723      28 -76.6299      29 -76.2223      30 -76.7655
      31 -76.2870      32 -75.8835      33 -76.3896      34 -76.8132      35 -76.3457
      36 -76.5162      37 -76.1533      38 -76.0194      39 -76.0299      40 -76.5593
      41 -76.0874      42 -76.2868      43 -76.0844      44 -75.9564      45 -76.4173
      46 -76.5017      47 -76.3692      48 -76.3738      49 -76.0363      50 -76.0639
      51 -76.0474      52 -75.9301      53 -76.1888      54 -76.3068      55 -76.1395
      56 -75.5025      57 -76.4150      58 -76.5962      59 -76.0511      60 -76.4510
      61 -76.1138      62 -76.1841      63 -76.2472      64 -76.6121      65 -76.1413
      66 -76.5787      67 -76.3304      68 -75.8845      69 -76.4057      70 -76.7220
      71 -76.2719      72 -76.5069      73 -12.5371      74 -12.4307      75 -12.4648
      76 -12.3647      77 -13.0983      78 -56.6685      79 -56.9071      80 -56.6944
      81 -56.7842      82 -56.9016      83 -56.7783      84 -56.6794      85 -56.9220
      86 -56.4414      87 -57.1381      88 -56.8188      89 -56.8484      90 -56.4508
      91 -56.8552      92 -56.7006      93 -56.7905      94 -55.5386      95 -56.7723
      96 -56.7234      97 -55.5885      98 -56.5531      99 -57.0310     100 -56.7837
     101 -56.7182     102 -79.1826     103 -79.2027     104 -79.2078     105 -79.5316
     106 -79.2365     107 -79.2394     108 -79.2860     109 -79.6810     110 -74.7739
     111 -75.2152     112 -75.2612     113 -75.3141     114 -74.8031     115 -75.2253
     116 -75.4644     117 -75.4110     118 -91.4702     119 -91.5430     120 -91.4581
     121 -91.5506
```

The point-charge model gives +0.107 eV for the images. Beyond 5.82 Å the 63 far atoms' potentials differ from the model's by −0.092 V, with a scatter of 0.063 V. So E_corr = 0.107 − (−1)(−0.092) = +0.015 eV.

E_defect − E_perfect = −1789.7770 − (−1785.1356) = −4.641 eV.

With the second sampling of k the same atoms gave this.

```
   1 F= -.17897734E+04 E0= -.17897734E+04  d E =-.146494E-11  mag=    -1.9848
```

There the difference is −1789.7734 − (−1785.1307) = −4.643 eV. The error bar is √(0.001² + 0.063² + 0.003²), which is rounded to 0.06 eV.

Against the pure elements, with E_F = 0, E_f = −4.641 + (0.015) − (−5.710) + (−1)(1.759) = −0.68 ± 0.06 eV. It becomes −0.68 − (−3.69) = 3.01 eV when fixed by the rival phases.

##### Its transition levels

Its lowest states cross where E_F = (−2.65 − (−4.46))/1 = 1.81 eV, from +1 to 0 and E_F = (−0.68 − (−2.65))/1 = 1.97 eV, from 0 to −1.

#### The K-on-Tl antisite, on site Tl1

##### Charge +2, started with one Tl oxidised by two

VASP printed this energy after each step of the relaxation, in eV, and then these last iterations.

```
   1 F= -.17392812E+04 E0= -.17392741E+04  d E =-.142936E-01
   1 F= -.17424786E+04 E0= -.17424723E+04  d E =-.174248E+04
   2 F= -.17434713E+04 E0= -.17434690E+04  d E =-.174347E+04
   3 F= -.17435972E+04 E0= -.17435950E+04  d E =-.174360E+04
   4 F= -.17439548E+04 E0= -.17439535E+04  d E =-.174395E+04
   5 F= -.17440936E+04 E0= -.17440933E+04  d E =-.174409E+04
   6 F= -.17442203E+04 E0= -.17442203E+04  d E =-.174422E+04
   7 F= -.17441541E+04 E0= -.17441541E+04  d E =-.174415E+04
   8 F= -.17443989E+04 E0= -.17443989E+04  d E =-.174440E+04
   9 F= -.17444991E+04 E0= -.17444991E+04  d E =-.174450E+04
  10 F= -.17437980E+04 E0= -.17437980E+04  d E =-.174380E+04
  11 F= -.17445831E+04 E0= -.17445831E+04  d E =-.174458E+04
  12 F= -.17444462E+04 E0= -.17444462E+04  d E =-.174445E+04
  13 F= -.17446344E+04 E0= -.17446344E+04  d E =-.174463E+04
  14 F= -.17446297E+04 E0= -.17446297E+04  d E =-.174463E+04
  15 F= -.17446610E+04 E0= -.17446610E+04  d E =-.174466E+04
  16 F= -.17446322E+04 E0= -.17446322E+04  d E =-.174463E+04
  17 F= -.17446743E+04 E0= -.17446743E+04  d E =-.174467E+04
  18 F= -.17446728E+04 E0= -.17446728E+04  d E =-.174467E+04
  19 F= -.17446797E+04 E0= -.17446797E+04  d E =-.174468E+04
  20 F= -.17446734E+04 E0= -.17446734E+04  d E =-.174467E+04
  21 F= -.17446832E+04 E0= -.17446832E+04  d E =-.174468E+04
  22 F= -.17446817E+04 E0= -.17446817E+04  d E =-.174468E+04
  23 F= -.17446845E+04 E0= -.17446845E+04  d E =-.174468E+04
   1 F= -.17446839E+04 E0= -.17446839E+04  d E =-.894054E-14

       N       E                     dE             d eps       ncg     rms          rms(c)
...
DAV:   4    -0.174468926199E+04    0.18721E-01   -0.13431E-01  1376   0.104E+00    0.689E-01
DAV:   5    -0.174468672287E+04    0.25391E-02   -0.71642E-02  1360   0.613E-01    0.477E-01
DAV:   6    -0.174468482279E+04    0.19001E-02   -0.22031E-02  1352   0.324E-01    0.262E-01
DAV:   7    -0.174468417368E+04    0.64911E-03   -0.89397E-03  1344   0.207E-01    0.153E-01
DAV:   8    -0.174468404562E+04    0.12806E-03   -0.27735E-03  1168   0.121E-01    0.118E-01
DAV:   9    -0.174468385771E+04    0.18791E-03   -0.64734E-04   560   0.772E-02
   1 F= -.17446839E+04 E0= -.17446839E+04  d E =-.894054E-14

  free  energy   TOTEN  =     -1744.68385771 eV
  energy  without entropy=    -1744.68385771  energy(sigma->0) =    -1744.68385771
```

It started from the atoms of charge 0, with that cation's neighbours drawn in. In 25 steps F fell by 5.40 eV, E0 ended at −1744.6839 eV, and the largest force ended at 0.087 eV/Å. Its electrons are even in number, and this run had no unpaired spins. The relaxation and the second sampling of k took 85 min of wall time on 16 CPU cores.

Its atoms are O 1 to 72, K 73 to 77, V 78 to 101, Ag 102 to 109, Au 110 to 117 and Tl 118 to 120. These are the relaxed atoms nearest to the defect, and any others that moved far.

| Atom | From the defect (Å) | Offset x, y, z (Å) | Moved (Å) |
|---|---|---|---|
| K77 (the defect's) | 0.00 | 0.00 0.00 0.00 | 0.27 |
| O11 | 2.70 | −1.17 −2.35 0.64 | 0.05 |
| O18 | 2.72 | 1.46 0.78 2.16 | 0.06 |
| O39 | 2.76 | −1.38 1.53 −1.83 | 0.05 |
| O51 | 2.80 | −2.47 0.19 1.30 | 0.25 |
| O35 | 2.84 | −0.21 −1.00 −2.65 | 0.04 |
| O6 | 2.97 | 2.08 1.95 −0.81 | 0.12 |
| Au115 | 3.52 | 2.27 −2.37 1.29 | 0.05 |
| O56 | 3.67 | −1.35 2.20 2.61 | 0.14 |
| V94 | 3.77 | −2.82 1.69 1.84 | 0.12 |
| V90 | 3.78 | −1.84 3.03 −1.32 | 0.04 |
| O44 | 3.80 | −0.46 3.71 −0.67 | 0.12 |
| V81 | 3.82 | −0.57 −3.77 0.15 | 0.05 |
| Au117 | 3.82 | 3.12 −1.05 −1.94 | 0.07 |
| O53 | 5.40 | −4.99 1.65 1.27 | 0.30 |
| O58 | 5.88 | −5.42 −0.80 2.14 | 0.31 |
| O68 | 6.55 | 0.66 4.93 −4.26 | 0.61 |
| Au114 | 7.69 | 2.19 4.83 −5.58 | 0.05 |
| O54 | 8.00 | −7.51 0.83 2.65 | 0.64 |

VASP's levels round the last filled one were these, in eV.

```
 k-point     1 :       0.2300   -0.2720    0.2500
  band No.  band energies     occupation
    467       1.6033      2.00000
    468       1.6240      2.00000
    469       1.7009      2.00000
    470       1.7186      2.00000
    471       1.7930      2.00000
    472       2.0499      2.00000
    473       2.6315      0.00000
    474       3.5006      0.00000
    475       3.5259      0.00000
    476       3.5851      0.00000
    477       3.6446      0.00000
    478       3.6786      0.00000
```

The mean potential at the atoms differs from the perfect cell's so that +0.203 eV is added to each, and the perfect cell's highest filled level, 2.193 eV, is taken away. The shares are from VASP's projections on the atoms.

| Band | Level (eV) | Filling | Atoms spanned | Largest shares |
|---|---|---|---|---|
| 472 | 0.06 | 1.00 | 4.5 | Au110 46%, Ag109 7%, O32 6% |
| 473 | 0.64 | 0.00 | 8.3 | Au114 28%, V98 10%, V95 9% |

The orbital that holds the hole, or part of it, spans 8.3 atoms and lies near the valence band's edge, so the hole has gone to the band. From this start the defect doesn't localise that carrier, so this isn't counted as a charge state of its own. The carrier is taken as free, which leaves out any weaker binding.

##### Charge 0

VASP printed this energy after each step of the relaxation, in eV, and then these last iterations.

```
   1 F= -.17398781E+04 E0= -.17398781E+04  d E =-.288205E-55
   1 F= -.17397912E+04 E0= -.17397912E+04  d E =-.173979E+04
   2 F= -.17399867E+04 E0= -.17399867E+04  d E =-.173999E+04
   3 F= -.17399868E+04 E0= -.17399868E+04  d E =-.173999E+04
   4 F= -.17400112E+04 E0= -.17400112E+04  d E =-.174001E+04
   5 F= -.17400086E+04 E0= -.17400086E+04  d E =-.174001E+04
   6 F= -.17400150E+04 E0= -.17400150E+04  d E =-.174001E+04
   7 F= -.17400146E+04 E0= -.17400146E+04  d E =-.174001E+04
   8 F= -.17400153E+04 E0= -.17400153E+04  d E =-.174002E+04
   1 F= -.17400150E+04 E0= -.17400150E+04  d E =-.811777E-12

       N       E                     dE             d eps       ncg     rms          rms(c)
...
DAV:   3    -0.174002535030E+04    0.18764E-01   -0.15829E-01  1432   0.980E-01    0.710E-01
DAV:   4    -0.174001626308E+04    0.90872E-02   -0.67641E-02  1408   0.788E-01    0.416E-01
DAV:   5    -0.174001580118E+04    0.46189E-03   -0.27333E-02  1360   0.399E-01    0.297E-01
DAV:   6    -0.174001536862E+04    0.43257E-03   -0.90724E-03  1328   0.198E-01    0.191E-01
DAV:   7    -0.174001508991E+04    0.27871E-03   -0.39124E-03  1296   0.142E-01    0.112E-01
DAV:   8    -0.174001501582E+04    0.74092E-04   -0.71858E-04   608   0.782E-02
   1 F= -.17400150E+04 E0= -.17400150E+04  d E =-.811777E-12

  free  energy   TOTEN  =     -1740.01501582 eV
  energy  without entropy=    -1740.01501582  energy(sigma->0) =    -1740.01501582
```

At this charge every ion could keep its nominal one. It started from PET-MAD's structure, slightly shaken. In 10 steps F fell by 0.14 eV, E0 ended at −1740.0150 eV, and the largest force ended at 0.044 eV/Å. Its electrons are even in number, and this run had no unpaired spins. The relaxation and the second sampling of k took 30 min of wall time on 16 CPU cores.

Its atoms are O 1 to 72, K 73 to 77, V 78 to 101, Ag 102 to 109, Au 110 to 117 and Tl 118 to 120. These are the relaxed atoms nearest to the defect, and any others that moved far.

| Atom | From the defect (Å) | Offset x, y, z (Å) | Moved (Å) |
|---|---|---|---|
| K77 (the defect's) | 0.00 | 0.00 0.00 0.00 | 0.23 |
| O18 | 2.70 | 1.35 0.78 2.20 | 0.05 |
| O11 | 2.73 | −1.21 −2.34 0.72 | 0.04 |
| O51 | 2.74 | −2.37 0.21 1.37 | 0.06 |
| O35 | 2.77 | −0.29 −1.00 −2.57 | 0.04 |
| O39 | 2.78 | −1.47 1.56 −1.77 | 0.04 |
| O6 | 2.95 | 2.05 2.00 −0.73 | 0.05 |
| Au115 | 3.52 | 2.19 −2.37 1.41 | 0.07 |
| Au117 | 3.69 | 3.04 −1.05 −1.81 | 0.04 |
| O56 | 3.79 | −1.36 2.29 2.69 | 0.01 |
| V94 | 3.80 | −2.81 1.68 1.93 | 0.02 |
| V90 | 3.83 | −1.93 3.06 −1.24 | 0.01 |
| Tl120 | 3.84 | 1.09 1.33 −3.43 | 0.08 |
| V81 | 3.85 | −0.63 −3.79 0.24 | 0.03 |

VASP's levels round the last filled one were these, in eV.

```
 k-point     1 :       0.2300   -0.2720    0.2500
  band No.  band energies     occupation
    468       1.6424      2.00000
    469       1.6550      2.00000
    470       1.6793      2.00000
    471       1.7413      2.00000
    472       2.0128      2.00000
    473       2.0465      2.00000
    474       3.6412      0.00000
    475       3.6845      0.00000
    476       3.6965      0.00000
    477       3.7459      0.00000
    478       3.7760      0.00000
    479       3.7912      0.00000
```

The mean potential at the atoms differs from the perfect cell's so that +0.145 eV is added to each, and the perfect cell's highest filled level, 2.193 eV, is taken away. The shares are from VASP's projections on the atoms.

| Band | Level (eV) | Filling | Atoms spanned | Largest shares |
|---|---|---|---|---|
| 473 | 0.00 | 1.00 | 7.4 | Au114 33%, Au110 13%, Ag105 5% |
| 474 | 1.59 | 0.00 | 19.5 | V87 13%, V79 10%, V99 8% |

E_defect − E_perfect = −1740.0150 − (−1785.1356) = 45.121 eV.

With the second sampling of k the same atoms gave this.

```
   1 F= -.17400108E+04 E0= -.17400108E+04  d E =-.110661E-13
```

There the difference is −1740.0108 − (−1785.1307) = 45.120 eV. The error bar is √(0.001² + 0.001²), which is rounded to 0.01 eV.

Against the pure elements, with E_F = 0, E_f = 45.121 − (−5.710) + (−52.815) = −1.98 ± 0.01 eV. It becomes −1.98 − (−3.69) + (−1.46) = 0.24 eV when fixed by the rival phases.

##### Its transition levels

Only charge 0 counts as a state of its own, so no level is found.

#### The K-on-V antisite, on site V2

##### Charge 0

VASP printed this energy after each step of the relaxation, in eV, and then these last iterations.

```
   1 F= -.17667410E+04 E0= -.17667336E+04  d E =-.147832E-01  mag=    -0.0109
   1 F= -.17667405E+04 E0= -.17667345E+04  d E =-.176674E+04  mag=    -0.1450
   2 F= -.17677287E+04 E0= -.17677281E+04  d E =-.176773E+04  mag=    -2.0890
   3 F= -.17676869E+04 E0= -.17676867E+04  d E =-.176769E+04  mag=    -2.0065
   4 F= -.17683135E+04 E0= -.17683135E+04  d E =-.176831E+04  mag=    -1.9952
   5 F= -.17682475E+04 E0= -.17682475E+04  d E =-.176825E+04  mag=    -2.0019
   6 F= -.17684004E+04 E0= -.17684004E+04  d E =-.176840E+04  mag=    -2.0002
   7 F= -.17684354E+04 E0= -.17684354E+04  d E =-.176844E+04  mag=    -2.0003
   8 F= -.17684535E+04 E0= -.17684535E+04  d E =-.176845E+04  mag=    -1.9988
   9 F= -.17684803E+04 E0= -.17684803E+04  d E =-.176848E+04  mag=    -2.0001
  10 F= -.17685157E+04 E0= -.17685157E+04  d E =-.176852E+04  mag=    -1.9995
  11 F= -.17685327E+04 E0= -.17685327E+04  d E =-.176853E+04  mag=    -1.9997
  12 F= -.17685499E+04 E0= -.17685499E+04  d E =-.176855E+04  mag=    -1.9997
  13 F= -.17685619E+04 E0= -.17685619E+04  d E =-.176856E+04  mag=    -2.0002
  14 F= -.17685695E+04 E0= -.17685695E+04  d E =-.176857E+04  mag=    -2.0002
  15 F= -.17685735E+04 E0= -.17685735E+04  d E =-.176857E+04  mag=    -2.0001
  16 F= -.17685755E+04 E0= -.17685755E+04  d E =-.176858E+04  mag=    -1.9999
  17 F= -.17685779E+04 E0= -.17685779E+04  d E =-.176858E+04  mag=    -1.9999
  18 F= -.17685791E+04 E0= -.17685791E+04  d E =-.176858E+04  mag=    -2.0000
   1 F= -.17685800E+04 E0= -.17685800E+04  d E =-.122080E-45  mag=    -2.0000

       N       E                     dE             d eps       ncg     rms          rms(c)
...
DAV:   4    -0.176858511576E+04    0.19682E-01   -0.20972E-01  2744   0.123E+00    0.822E-01
DAV:   5    -0.176858119762E+04    0.39181E-02   -0.75046E-02  2784   0.653E-01    0.474E-01
DAV:   6    -0.176858062409E+04    0.57353E-03   -0.27624E-02  2672   0.349E-01    0.330E-01
DAV:   7    -0.176858019131E+04    0.43278E-03   -0.93932E-03  2736   0.224E-01    0.190E-01
DAV:   8    -0.176858007994E+04    0.11137E-03   -0.38773E-03  2392   0.136E-01    0.147E-01
DAV:   9    -0.176858001958E+04    0.60361E-04   -0.84259E-04  1272   0.844E-02
   1 F= -.17685800E+04 E0= -.17685800E+04  d E =-.122080E-45  mag=    -2.0000

  free  energy   TOTEN  =     -1768.58001958 eV
  energy  without entropy=    -1768.58001958  energy(sigma->0) =    -1768.58001958
```

It has 4 holes more than the nominal charges would give. It started from PET-MAD's structure, with the bonds round one or two ions bent to hold the extra charge, slightly shaken. In 20 steps F fell by 1.84 eV, E0 ended at −1768.5800 eV, and the largest force ended at 0.047 eV/Å. The cell's moment is −2.00 μB. The relaxation and the second sampling of k took 202 min of wall time on 16 CPU cores.

Its atoms are O 1 to 72, K 73 to 77, V 78 to 100, Ag 101 to 108, Au 109 to 116 and Tl 117 to 120. These are the relaxed atoms nearest to the defect, and any others that moved far or hold much spin, with the moments that VASP found in their spheres.

| Atom | From the defect (Å) | Offset x, y, z (Å) | Moved (Å) | Moment (μB) |
|---|---|---|---|---|
| K77 (the defect's) | 0.00 | 0.00 0.00 0.00 | 1.11 | 0.00 |
| O53 | 2.50 | 1.32 −0.30 2.10 | 0.16 | −0.01 |
| O42 | 2.59 | −0.47 −1.54 −2.02 | 2.59 | 0.00 |
| O41 | 2.59 | 1.97 1.07 −1.30 | 0.15 | −0.01 |
| O38 | 2.67 | 0.66 2.34 1.11 | 0.27 | 0.00 |
| O46 | 2.70 | 1.88 −1.90 −0.38 | 0.55 | −0.38 |
| O54 | 3.12 | −1.17 −0.94 2.74 | 0.14 | 0.00 |
| K75 | 3.29 | −0.66 3.05 −1.05 | 0.14 | 0.00 |
| Au112 | 3.36 | 0.56 −3.12 −1.13 | 0.28 | −0.08 |
| O8 | 3.39 | −2.93 1.70 −0.01 | 0.32 | 0.00 |
| K76 | 3.39 | −1.67 1.71 2.41 | 0.23 | 0.00 |
| Tl117 | 3.51 | −2.68 −2.14 0.74 | 0.26 | 0.00 |
| V94 | 3.52 | 0.37 −1.15 3.30 | 0.06 | 0.00 |
| O43 | 3.54 | 3.23 0.97 1.07 | 0.15 | −0.01 |
| Tl118 | 3.57 | −1.80 −0.36 −3.07 | 0.45 | −0.01 |
| Ag102 | 4.29 | 2.48 −3.33 1.08 | 0.02 | −0.21 |
| Ag103 | 4.38 | 3.31 −1.95 −2.11 | 0.07 | −0.11 |
| O32 | 4.93 | −2.09 2.98 −3.33 | 0.44 | −0.07 |
| Au109 | 5.71 | −0.49 2.96 −4.85 | 0.07 | −0.42 |
| V86 | 5.81 | −3.64 2.43 −3.83 | 0.09 | −0.11 |
| O18 | 7.08 | 1.16 2.88 −6.36 | 0.41 | −0.06 |

VASP's levels round the last filled one were these, in eV.

```
 spin component 1
 k-point     1 :       0.2300   -0.2720    0.2500
  band No.  band energies     occupation
    468       1.8076      1.00000
    469       1.8432      1.00000
    470       1.9145      1.00000
    471       2.0811      1.00000
    472       2.1160      1.00000
    473       2.2713      1.00000
    474       2.6815      0.00000
    475       2.8642      0.00000
    476       3.6363      0.00000
    477       3.7703      0.00000
    478       3.8217      0.00000
    479       3.8534      0.00000
 spin component 2
 k-point     1 :       0.2300   -0.2720    0.2500
  band No.  band energies     occupation
    470       1.8621      1.00000
    471       1.8981      1.00000
    472       2.0262      1.00000
    473       2.0553      1.00000
    474       2.1172      1.00000
    475       2.2248      1.00000
    476       3.5408      0.00000
    477       3.7569      0.00000
    478       3.8058      0.00000
    479       3.8283      0.00000
    480       3.8665      0.00000
    481       3.8983      0.00000
```

The mean potential at the atoms differs from the perfect cell's so that +0.054 eV is added to each, and the perfect cell's highest filled level, 2.193 eV, is taken away. The shares are from VASP's projections on the atoms.

| Spin | Band | Level (eV) | Filling | Atoms spanned | Largest shares |
|---|---|---|---|---|---|
| up | 473 | 0.13 | 1.00 | 6.1 | O46 29%, Ag103 24%, Au112 12% |
| up | 474 | 0.54 | 0.00 | 7.8 | O46 24%, Ag102 20%, Ag103 12% |
| up | 475 | 0.73 | 0.00 | 5.9 | Au109 37%, V86 12%, V83 9% |
| up | 476 | 1.50 | 0.00 | 11.1 | V86 16%, O42 16%, Au112 14% |
| down | 475 | 0.09 | 1.00 | 10.3 | Au109 28%, O32 6%, V86 6% |
| down | 476 | 1.40 | 0.00 | 9.5 | V86 20%, O42 17%, Au112 15% |

E_defect − E_perfect = −1768.5800 − (−1785.1356) = 16.556 eV.

With the second sampling of k the same atoms gave this.

```
   1 F= -.17683182E+04 E0= -.17683179E+04  d E =-.732130E-03  mag=     0.0021
```

There the difference is −1768.3179 − (−1785.1307) = 16.813 eV. The error bar is √(0.257² + 0.001²), which is rounded to 0.26 eV.

Against the pure elements, with E_F = 0, E_f = 16.556 − (−5.710) + (−13.814) = 8.45 ± 0.26 eV. It becomes 8.45 − (−3.69) + (−7.66) = 4.47 eV when fixed by the rival phases.

##### Charge −1

VASP printed this energy after each step of the relaxation, in eV, and then these last iterations.

```
   1 F= -.17520510E+04 E0= -.17520510E+04  d E =-.339067E-16  mag=     1.0000
   1 F= -.17587928E+04 E0= -.17587928E+04  d E =-.175879E+04  mag=     1.0002
   2 F= -.17616140E+04 E0= -.17616098E+04  d E =-.176161E+04  mag=     1.3394
   3 F= -.17627664E+04 E0= -.17627660E+04  d E =-.176277E+04  mag=     1.0068
   4 F= -.17637590E+04 E0= -.17637590E+04  d E =-.176376E+04  mag=     1.0000
   5 F= -.17637300E+04 E0= -.17637299E+04  d E =-.176373E+04  mag=     1.0082
   6 F= -.17643614E+04 E0= -.17643614E+04  d E =-.176436E+04  mag=     1.0000
   7 F= -.17641541E+04 E0= -.17641541E+04  d E =-.176415E+04  mag=     1.0000
   8 F= -.17646734E+04 E0= -.17646734E+04  d E =-.176467E+04  mag=     1.0000
   9 F= -.17644390E+04 E0= -.17644390E+04  d E =-.176444E+04  mag=     1.0000
  10 F= -.17647393E+04 E0= -.17647393E+04  d E =-.176474E+04  mag=     1.0000
  11 F= -.17647825E+04 E0= -.17647825E+04  d E =-.176478E+04  mag=     1.0000
  12 F= -.17648270E+04 E0= -.17648270E+04  d E =-.176483E+04  mag=     1.0000
  13 F= -.17648394E+04 E0= -.17648394E+04  d E =-.176484E+04  mag=     1.0000
  14 F= -.17648524E+04 E0= -.17648524E+04  d E =-.176485E+04  mag=     1.0000
  15 F= -.17648554E+04 E0= -.17648554E+04  d E =-.176486E+04  mag=     1.0000
  16 F= -.17648651E+04 E0= -.17648651E+04  d E =-.176487E+04  mag=     1.0000
  17 F= -.17648460E+04 E0= -.17648460E+04  d E =-.176485E+04  mag=     1.0000
  18 F= -.17648403E+04 E0= -.17648403E+04  d E =-.176484E+04  mag=     1.0000
  19 F= -.17647849E+04 E0= -.17647849E+04  d E =-.176478E+04  mag=     1.0000
  20 F= -.17648710E+04 E0= -.17648710E+04  d E =-.176487E+04  mag=     1.0000
  21 F= -.17648534E+04 E0= -.17648534E+04  d E =-.176485E+04  mag=     1.0000
  22 F= -.17648427E+04 E0= -.17648427E+04  d E =-.176484E+04  mag=     1.0000
  23 F= -.17648335E+04 E0= -.17648335E+04  d E =-.176483E+04  mag=     1.0000
   1 F= -.17648349E+04 E0= -.17648349E+04  d E =-.417919E-27  mag=     1.0000
   1 F= -.17648725E+04 E0= -.17648725E+04  d E =-.889033E-23  mag=     1.0000

       N       E                     dE             d eps       ncg     rms          rms(c)
DAV:   1    -0.176487248368E+04   -0.17649E+04   -0.10250E-03  1088   0.631E-02    0.991E-02
DAV:   2    -0.176487250252E+04   -0.18839E-04   -0.23974E-04  1072   0.387E-02    0.437E-02
DAV:   3    -0.176487251152E+04   -0.89944E-05   -0.11051E-04  1072   0.210E-02
   1 F= -.17648725E+04 E0= -.17648725E+04  d E =-.889033E-23  mag=     1.0000

  free  energy   TOTEN  =     -1764.87251152 eV
  energy  without entropy=    -1764.87251152  energy(sigma->0) =    -1764.87251152
```

It has 3 holes more than the nominal charges would give. It started from the perfect crystal's positions, with the bonds round one or two ions bent to hold the extra charge, slightly shaken. In 26 steps F fell by 12.82 eV, E0 ended at −1764.8725 eV, and the largest force ended at 0.203 eV/Å. The cell's moment is 1.00 μB. The relaxation and the second sampling of k took 227 min of wall time on 16 CPU cores.

Its atoms are O 1 to 72, K 73 to 77, V 78 to 100, Ag 101 to 108, Au 109 to 116 and Tl 117 to 120. These are the relaxed atoms nearest to the defect, and any others that moved far or hold much spin, with the moments that VASP found in their spheres.

| Atom | From the defect (Å) | Offset x, y, z (Å) | Moved (Å) | Moment (μB) |
|---|---|---|---|---|
| K77 (the defect's) | 0.00 | 0.00 0.00 0.00 | 0.59 | 0.05 |
| O42 | 2.36 | −2.34 0.28 −0.17 | 1.23 | 0.74 |
| O53 | 2.40 | 0.51 −0.24 2.33 | 0.28 | −0.01 |
| O41 | 2.40 | 1.60 1.26 −1.27 | 0.41 | 0.00 |
| O46 | 2.43 | 1.41 −1.93 −0.39 | 0.66 | 0.38 |
| O38 | 2.69 | 0.13 2.41 1.19 | 0.27 | 0.00 |
| O43 | 2.97 | 2.56 0.94 1.16 | 0.10 | 0.00 |
| Au112 | 3.28 | 0.02 −3.10 −1.08 | 0.30 | 0.10 |
| K75 | 3.29 | −1.31 2.88 −0.91 | 0.03 | 0.00 |
| Tl118 | 3.43 | −2.10 −0.42 −2.68 | 0.12 | 0.00 |
| K76 | 3.62 | −2.25 1.62 2.33 | 0.02 | 0.00 |
| V98 | 3.63 | 1.45 1.52 −2.96 | 0.09 | 0.00 |
| V93 | 3.66 | 2.52 −0.12 2.65 | 0.13 | 0.00 |
| V90 | 3.71 | 3.47 1.23 −0.47 | 0.04 | 0.00 |
| Ag103 | 3.97 | 2.79 −1.98 −2.01 | 0.04 | 0.24 |
| O54 | 4.06 | −2.06 −0.96 3.37 | 0.47 | −0.06 |
| O67 | 4.74 | 3.59 2.25 −2.14 | 0.37 | −0.01 |
| Au113 | 6.08 | −3.68 −0.86 4.76 | 0.05 | −0.41 |
| O68 | 7.52 | 5.97 3.11 −3.35 | 0.54 | −0.07 |

VASP's levels round the last filled one were these, in eV.

```
 spin component 1
 k-point     1 :       0.2300   -0.2720    0.2500
  band No.  band energies     occupation
    470       1.7841      1.00000
    471       1.8553      1.00000
    472       1.8979      1.00000
    473       2.0185      1.00000
    474       2.1683      1.00000
    475       2.2399      1.00000
    476       2.9342      0.00000
    477       3.8193      0.00000
    478       3.8448      0.00000
    479       3.8756      0.00000
    480       3.8906      0.00000
    481       3.9179      0.00000
 spin component 2
 k-point     1 :       0.2300   -0.2720    0.2500
  band No.  band energies     occupation
    469       1.8602      1.00000
    470       2.1432      1.00000
    471       2.2136      1.00000
    472       2.2912      1.00000
    473       2.3244      1.00000
    474       2.3774      1.00000
    475       2.7487      0.00000
    476       3.7467      0.00000
    477       3.8032      0.00000
    478       3.8175      0.00000
    479       3.8800      0.00000
    480       3.9049      0.00000
```

The mean potential at the atoms differs from the perfect cell's so that +0.037 eV is added to each, and the perfect cell's highest filled level, 2.193 eV, is taken away. The shares are from VASP's projections on the atoms.

| Spin | Band | Level (eV) | Filling | Atoms spanned | Largest shares |
|---|---|---|---|---|---|
| up | 475 | 0.08 | 1.00 | 5.1 | Au109 42%, Ag108 6%, Ag102 5% |
| up | 476 | 0.78 | 0.00 | 5.9 | Au113 37%, V87 10%, V82 10% |
| down | 472 | 0.14 | 1.00 | 14 | O42 18%, Au113 12%, Au109 11% |
| down | 473 | 0.17 | 1.00 | 16 | Au113 16%, O42 15%, O46 5% |
| down | 474 | 0.22 | 1.00 | 9.6 | O46 20%, Ag102 17%, O42 14% |
| down | 475 | 0.59 | 0.00 | 5.7 | O46 29%, Ag103 27%, Au112 11% |

VASP's potentials at the atoms were these, in eV.

```
       1 -76.2372       2 -76.1583       3 -76.1916       4 -76.7062       5 -76.3857
       6 -76.5303       7 -76.5036       8 -75.9898       9 -76.5529      10 -76.7748
      11 -76.4124      12 -76.5367      13 -76.2183      14 -76.2414      15 -76.6528
      16 -76.8773      17 -76.4359      18 -76.4331      19 -76.1789      20 -76.5176
      21 -76.6375      22 -76.8324      23 -76.5427      24 -76.6104      25 -76.1860
      26 -76.2593      27 -76.2822      28 -76.7906      29 -76.3831      30 -76.8729
      31 -76.4983      32 -76.0312      33 -76.5330      34 -76.9897      35 -76.4996
      36 -76.4795      37 -76.1390      38 -76.0027      39 -76.3408      40 -76.5590
      41 -75.8906      42 -74.6780      43 -76.1581      44 -75.8204      45 -76.4901
      46 -76.0151      47 -76.3371      48 -76.1621      49 -76.2660      50 -76.1719
      51 -76.5049      52 -76.8787      53 -75.8282      54 -76.3968      55 -76.3869
      56 -76.1595      57 -76.5510      58 -76.6414      59 -76.5479      60 -76.5576
      61 -76.1824      62 -76.3391      63 -76.5297      64 -76.7585      65 -76.3973
      66 -76.6173      67 -76.2398      68 -76.3558      69 -76.5871      70 -76.5397
      71 -76.5675      72 -76.6368      73 -12.6815      74 -12.6168      75 -12.6932
      76 -12.5457      77 -11.9722      78 -56.5900      79 -57.0381      80 -56.8349
      81 -56.9243      82 -56.9796      83 -56.8583      84 -56.8668      85 -57.0144
      86 -56.6044      87 -57.2310      88 -56.8158      89 -57.0449      90 -56.8075
      91 -56.6208      92 -56.8151      93 -56.8854      94 -56.8075      95 -56.7902
      96 -56.9210      97 -56.8654      98 -56.8645      99 -56.9041     100 -56.9409
     101 -79.3486     102 -79.3879     103 -80.1781     104 -79.8886     105 -79.3041
     106 -79.3315     107 -79.3842     108 -79.7212     109 -74.8039     110 -75.2121
     111 -75.3849     112 -75.6704     113 -76.4928     114 -75.3361     115 -75.4629
     116 -75.4841     117 -91.3113     118 -91.3837     119 -91.5849     120 -91.7098
```

Au113, 6.1 Å away, lies 1.6 V from the far atoms' median, and its moment has gone from 0.00 to −0.41 μB, so it holds a carrier. So the alignment leaves out O30, O68 and Au113.

The point-charge model gives +0.107 eV for the images. Beyond 5.82 Å the 62 remaining far atoms' potentials differ from the model's by +0.041 V, with a scatter of 0.073 V. So E_corr = 0.107 − (−1)(0.041) = +0.148 eV.

E_defect − E_perfect = −1764.8725 − (−1785.1356) = 20.263 eV.

With the second sampling of k the same atoms gave this.

```
   1 F= -.17648698E+04 E0= -.17648698E+04  d E =-.611619E-32  mag=     1.0000
```

There the difference is −1764.8698 − (−1785.1307) = 20.261 eV. The error bar is √(0.002² + 0.073² + 0.048²), which is rounded to 0.09 eV.

Against the pure elements, with E_F = 0, E_f = 20.263 + (0.148) − (−5.710) + (−13.814) + (−1)(1.759) = 10.55 ± 0.09 eV. It becomes 10.55 − (−3.69) + (−7.66) = 6.57 eV when fixed by the rival phases.

##### Charge −2

VASP printed this energy after each step of the relaxation, in eV, and then these last iterations.

```
   1 F= -.17492574E+04 E0= -.17492574E+04  d E =-.909919E-15  mag=    -0.0000
   1 F= -.17566829E+04 E0= -.17566829E+04  d E =-.175668E+04  mag=    -0.0000
   2 F= -.17592575E+04 E0= -.17592575E+04  d E =-.175926E+04  mag=     0.0000
   3 F= -.17607690E+04 E0= -.17607690E+04  d E =-.176077E+04  mag=     0.0000
   4 F= -.17616663E+04 E0= -.17616663E+04  d E =-.176167E+04  mag=    -0.0000
   5 F= -.17620680E+04 E0= -.17620680E+04  d E =-.176207E+04  mag=    -0.0000
   6 F= -.17621604E+04 E0= -.17621604E+04  d E =-.176216E+04  mag=     0.0000
   7 F= -.17622413E+04 E0= -.17622413E+04  d E =-.176224E+04  mag=     0.0000
   8 F= -.17622557E+04 E0= -.17622557E+04  d E =-.176226E+04  mag=     0.0000
   9 F= -.17623008E+04 E0= -.17623008E+04  d E =-.176230E+04  mag=    -0.0000
  10 F= -.17623075E+04 E0= -.17623075E+04  d E =-.176231E+04  mag=    -0.0000
  11 F= -.17623237E+04 E0= -.17623237E+04  d E =-.176232E+04  mag=     0.0000
  12 F= -.17623122E+04 E0= -.17623122E+04  d E =-.176231E+04  mag=     0.0000
  13 F= -.17623215E+04 E0= -.17623215E+04  d E =-.176232E+04  mag=     0.0000
  14 F= -.17622864E+04 E0= -.17622864E+04  d E =-.176229E+04  mag=    -0.0000
  15 F= -.17623682E+04 E0= -.17623682E+04  d E =-.176237E+04  mag=     0.0000
  16 F= -.17623020E+04 E0= -.17623020E+04  d E =-.176230E+04  mag=     0.0000
  17 F= -.17623836E+04 E0= -.17623836E+04  d E =-.176238E+04  mag=    -0.0000
  18 F= -.17623936E+04 E0= -.17623936E+04  d E =-.176239E+04  mag=     0.0000
  19 F= -.17624126E+04 E0= -.17624126E+04  d E =-.176241E+04  mag=    -0.0000
  20 F= -.17624509E+04 E0= -.17624509E+04  d E =-.176245E+04  mag=    -0.0000
  21 F= -.17624829E+04 E0= -.17624829E+04  d E =-.176248E+04  mag=    -0.0000
  22 F= -.17625711E+04 E0= -.17625711E+04  d E =-.176257E+04  mag=     0.0000
  23 F= -.17625244E+04 E0= -.17625244E+04  d E =-.176252E+04  mag=    -0.0000
  24 F= -.17626653E+04 E0= -.17626653E+04  d E =-.176267E+04  mag=     0.0000
  25 F= -.17626088E+04 E0= -.17626088E+04  d E =-.176261E+04  mag=    -0.0000
  26 F= -.17627276E+04 E0= -.17627276E+04  d E =-.176273E+04  mag=     0.0000
  27 F= -.17626774E+04 E0= -.17626774E+04  d E =-.176268E+04  mag=     0.0000
  28 F= -.17627942E+04 E0= -.17627942E+04  d E =-.176279E+04  mag=    -0.0000
  29 F= -.17625887E+04 E0= -.17625887E+04  d E =-.176259E+04  mag=     0.0000
  30 F= -.17628173E+04 E0= -.17628173E+04  d E =-.176282E+04  mag=    -0.0000
  31 F= -.17626552E+04 E0= -.17626552E+04  d E =-.176266E+04  mag=     0.0000
  32 F= -.17627981E+04 E0= -.17627981E+04  d E =-.176280E+04  mag=     0.0000
  33 F= -.17627138E+04 E0= -.17627138E+04  d E =-.176271E+04  mag=     0.0000
  34 F= -.17628191E+04 E0= -.17628191E+04  d E =-.176282E+04  mag=     0.0000
  35 F= -.17628162E+04 E0= -.17628162E+04  d E =-.176282E+04  mag=     0.0000
  36 F= -.17628239E+04 E0= -.17628239E+04  d E =-.176282E+04  mag=     0.0000
  37 F= -.17628112E+04 E0= -.17628112E+04  d E =-.176281E+04  mag=     0.0000
  38 F= -.17628168E+04 E0= -.17628168E+04  d E =-.176282E+04  mag=     0.0000
  39 F= -.17627473E+04 E0= -.17627473E+04  d E =-.176275E+04  mag=    -0.0000
  40 F= -.17628551E+04 E0= -.17628551E+04  d E =-.176286E+04  mag=     0.0000
  41 F= -.17627522E+04 E0= -.17627522E+04  d E =-.176275E+04  mag=    -0.0000
  42 F= -.17628866E+04 E0= -.17628866E+04  d E =-.176289E+04  mag=     0.0000
  43 F= -.17629043E+04 E0= -.17629043E+04  d E =-.176290E+04  mag=    -0.0000
  44 F= -.17628559E+04 E0= -.17628559E+04  d E =-.176286E+04  mag=    -0.0000
  45 F= -.17629416E+04 E0= -.17629416E+04  d E =-.176294E+04  mag=    -0.0000
  46 F= -.17629530E+04 E0= -.17629530E+04  d E =-.176295E+04  mag=    -0.0000
  47 F= -.17629829E+04 E0= -.17629829E+04  d E =-.176298E+04  mag=     0.0000
  48 F= -.17629221E+04 E0= -.17629221E+04  d E =-.176292E+04  mag=    -0.0000
  49 F= -.17630074E+04 E0= -.17630074E+04  d E =-.176301E+04  mag=    -0.0000
   1 F= -.17630083E+04 E0= -.17630083E+04  d E =-.110640E-16  mag=    -0.0000
   1 F= -.17630085E+04 E0= -.17630085E+04  d E =-.230684E-28  mag=    -0.0001
   1 F= -.17629932E+04 E0= -.17629932E+04  d E =-.176299E+04  mag=    -0.0000
   2 F= -.17630271E+04 E0= -.17630271E+04  d E =-.176303E+04  mag=     0.0000
   3 F= -.17630143E+04 E0= -.17630143E+04  d E =-.176301E+04  mag=    -0.0000
   4 F= -.17630339E+04 E0= -.17630339E+04  d E =-.176303E+04  mag=     0.0000
   5 F= -.17630322E+04 E0= -.17630322E+04  d E =-.176303E+04  mag=     0.0000
   6 F= -.17630365E+04 E0= -.17630365E+04  d E =-.176304E+04  mag=     0.0000
   1 F= -.17630357E+04 E0= -.17630357E+04  d E =-.487036E-14  mag=     0.0000
   1 F= -.17630371E+04 E0= -.17630371E+04  d E =-.218249E-13  mag=    -0.0000

       N       E                     dE             d eps       ncg     rms          rms(c)
...
DAV:   4    -0.176304322871E+04    0.73977E-02   -0.14536E-01  2752   0.971E-01    0.780E-01
DAV:   5    -0.176303786785E+04    0.53609E-02   -0.44432E-02  2704   0.507E-01    0.377E-01
DAV:   6    -0.176303758263E+04    0.28522E-03   -0.17488E-02  2672   0.280E-01    0.261E-01
DAV:   7    -0.176303726792E+04    0.31471E-03   -0.63519E-03  2624   0.183E-01    0.161E-01
DAV:   8    -0.176303718970E+04    0.78222E-04   -0.34271E-03  2336   0.114E-01    0.119E-01
DAV:   9    -0.176303711353E+04    0.76173E-04   -0.50590E-04  1088   0.738E-02
   1 F= -.17630371E+04 E0= -.17630371E+04  d E =-.218249E-13  mag=    -0.0000

  free  energy   TOTEN  =     -1763.03711353 eV
  energy  without entropy=    -1763.03711353  energy(sigma->0) =    -1763.03711353
```

It has 2 holes more than the nominal charges would give. It started from the perfect crystal's positions, with the bonds round one or two ions bent to hold the extra charge, slightly shaken. In 60 steps F fell by 13.78 eV, E0 ended at −1763.0371 eV, and the largest force ended at 0.032 eV/Å. The cell's moment is 0.00 μB. The last 9 of those steps, a run of their own, and the second sampling of k took 99 min of wall time on 16 CPU cores.

Its atoms are O 1 to 72, K 73 to 77, V 78 to 100, Ag 101 to 108, Au 109 to 116 and Tl 117 to 120. These are the relaxed atoms nearest to the defect, and any others that moved far or hold much spin, with the moments that VASP found in their spheres.

| Atom | From the defect (Å) | Offset x, y, z (Å) | Moved (Å) | Moment (μB) |
|---|---|---|---|---|
| K77 (the defect's) | 0.00 | 0.00 0.00 0.00 | 0.85 | 0.00 |
| O53 | 2.41 | 1.10 −0.24 2.13 | 0.23 | 0.00 |
| O42 | 2.45 | −1.87 0.17 −1.57 | 1.79 | 0.00 |
| O46 | 2.49 | 1.62 −1.81 −0.54 | 0.55 | 0.00 |
| O41 | 2.51 | 1.74 1.19 −1.37 | 0.21 | 0.00 |
| O38 | 2.70 | 0.42 2.44 1.08 | 0.28 | 0.00 |
| O54 | 3.16 | −1.43 −0.84 2.69 | 0.19 | 0.00 |
| K75 | 3.18 | −0.97 2.79 −1.16 | 0.20 | 0.00 |
| Au112 | 3.30 | 0.30 −3.03 −1.27 | 0.28 | 0.00 |
| O43 | 3.31 | 2.96 1.04 1.03 | 0.16 | 0.00 |
| Tl117 | 3.43 | −2.84 −1.87 0.45 | 0.26 | 0.00 |
| V94 | 3.46 | 0.10 −1.06 3.29 | 0.06 | 0.00 |
| K76 | 3.48 | −1.88 1.78 2.32 | 0.18 | 0.00 |
| O8 | 3.81 | −3.35 1.81 0.06 | 0.23 | 0.00 |
| Tl118 | 3.90 | −2.02 −0.70 −3.27 | 0.59 | 0.00 |
| O3 | 4.67 | −4.56 −0.34 −0.97 | 0.33 | 0.00 |

VASP's levels round the last filled one were these, in eV. The second spin's were the same.

```
 spin component 1
 k-point     1 :       0.2300   -0.2720    0.2500
  band No.  band energies     occupation
    470       1.8524      1.00000
    471       1.9822      1.00000
    472       2.0903      1.00000
    473       2.2525      1.00000
    474       2.8068      1.00000
    475       2.8357      1.00000
    476       3.2221      0.00000
    477       3.6160      0.00000
    478       3.6874      0.00000
    479       3.7209      0.00000
    480       3.7778      0.00000
    481       3.8013      0.00000
```

The mean potential at the atoms differs from the perfect cell's so that +0.033 eV is added to each, and the perfect cell's highest filled level, 2.193 eV, is taken away. The shares are from VASP's projections on the atoms.

| Band | Level (eV) | Filling | Atoms spanned | Largest shares |
|---|---|---|---|---|
| 474 | 0.65 | 1.00 | 4.8 | O46 32%, Ag103 29%, Au112 13% |
| 475 | 0.68 | 1.00 | 4.9 | O46 31%, Ag102 29%, Au112 13% |
| 476 | 1.06 | 0.00 | 2.7 | V96 60%, Tl118 6%, O42 6% |
| 477 | 1.46 | 0.00 | 5.7 | V96 37%, V82 17%, V81 7% |

VASP's potentials at the atoms were these, in eV.

```
       1 -76.5550       2 -76.2279       3 -76.2651       4 -76.7889       5 -76.2424
       6 -76.5154       7 -76.5398       8 -76.1047       9 -76.6793      10 -76.7860
      11 -76.6285      12 -76.4759      13 -76.3201      14 -76.2500      15 -76.8290
      16 -76.9495      17 -76.4108      18 -76.4379      19 -75.9969      20 -76.6435
      21 -76.7176      22 -76.8073      23 -76.6074      24 -76.5899      25 -76.3337
      26 -76.2746      27 -76.2516      28 -76.8212      29 -76.2322      30 -76.9078
      31 -76.4049      32 -76.0145      33 -76.5920      34 -76.8772      35 -76.5792
      36 -76.4940      37 -76.2645      38 -76.0566      39 -76.2563      40 -76.6637
      41 -75.6283      42 -74.8683      43 -76.1667      44 -75.7612      45 -76.4715
      46 -74.7839      47 -76.3954      48 -76.1947      49 -76.5325      50 -76.2714
      51 -76.4495      52 -77.2973      53 -75.7711      54 -76.0237      55 -76.4630
      56 -76.0200      57 -76.5956      58 -76.4830      59 -77.0469      60 -76.6491
      61 -76.3148      62 -76.3365      63 -76.3815      64 -76.7938      65 -76.1854
      66 -76.3283      67 -76.3309      68 -76.0713      69 -76.5302      70 -76.4612
      71 -76.4073      72 -76.6360      73 -12.7247      74 -12.6852      75 -12.5658
      76 -12.8591      77 -11.8974      78 -56.7060      79 -57.0419      80 -56.8076
      81 -57.0262      82 -57.1842      83 -56.8315      84 -56.8565      85 -57.1211
      86 -56.6120      87 -57.3022      88 -56.6816      89 -57.0546      90 -56.6799
      91 -56.6760      92 -56.9415      93 -56.8023      94 -56.5566      95 -56.8867
      96 -57.6294      97 -56.6996      98 -56.6933      99 -56.9380     100 -56.9730
     101 -79.3040     102 -79.0505     103 -79.0999     104 -79.8469     105 -79.4417
     106 -79.4104     107 -79.4845     108 -79.8131     109 -74.7609     110 -75.1698
     111 -75.5078     112 -75.1939     113 -75.0119     114 -75.3589     115 -75.5740
     116 -75.5175     117 -91.5470     118 -92.5297     119 -91.6135     120 -91.8061
```

The point-charge model gives +0.428 eV for the images. Beyond 5.82 Å the 63 far atoms' potentials differ from the model's by +0.063 V, with a scatter of 0.116 V. So E_corr = 0.428 − (−2)(0.063) = +0.555 eV.

E_defect − E_perfect = −1763.0371 − (−1785.1356) = 22.099 eV.

With the second sampling of k the same atoms gave this.

```
   1 F= -.17630304E+04 E0= -.17630304E+04  d E =-.181960E-23  mag=    -0.0000
```

There the difference is −1763.0304 − (−1785.1307) = 22.100 eV. The error bar is √(0.002² + 0.232² + 0.002²), which is rounded to 0.23 eV.

Against the pure elements, with E_F = 0, E_f = 22.099 + (0.555) − (−5.710) + (−13.814) + (−2)(1.759) = 11.03 ± 0.23 eV. It becomes 11.03 − (−3.69) + (−7.66) = 7.05 eV when fixed by the rival phases.

##### Charge −3

VASP printed this energy after each step of the relaxation, in eV, and then these last iterations.

```
   1 F= -.17459816E+04 E0= -.17459816E+04  d E =-.220416E-06  mag=     1.0001
   1 F= -.17537254E+04 E0= -.17537254E+04  d E =-.175373E+04  mag=     1.0000
   2 F= -.17564373E+04 E0= -.17564373E+04  d E =-.175644E+04  mag=     1.0000
   3 F= -.17579841E+04 E0= -.17579841E+04  d E =-.175798E+04  mag=     0.9999
   4 F= -.17588672E+04 E0= -.17588672E+04  d E =-.175887E+04  mag=     1.0000
   5 F= -.17592650E+04 E0= -.17592650E+04  d E =-.175927E+04  mag=     1.0000
   6 F= -.17593974E+04 E0= -.17593974E+04  d E =-.175940E+04  mag=     1.0001
   7 F= -.17594770E+04 E0= -.17594770E+04  d E =-.175948E+04  mag=     1.0000
   8 F= -.17595113E+04 E0= -.17595113E+04  d E =-.175951E+04  mag=     1.0000
   9 F= -.17595417E+04 E0= -.17595417E+04  d E =-.175954E+04  mag=     1.0000
  10 F= -.17595621E+04 E0= -.17595621E+04  d E =-.175956E+04  mag=     1.0000
  11 F= -.17595781E+04 E0= -.17595781E+04  d E =-.175958E+04  mag=     1.0000
  12 F= -.17595875E+04 E0= -.17595875E+04  d E =-.175959E+04  mag=     1.0000
  13 F= -.17596024E+04 E0= -.17596024E+04  d E =-.175960E+04  mag=     1.0000
  14 F= -.17596210E+04 E0= -.17596210E+04  d E =-.175962E+04  mag=     1.0000
  15 F= -.17596694E+04 E0= -.17596694E+04  d E =-.175967E+04  mag=     1.0000
  16 F= -.17597053E+04 E0= -.17597053E+04  d E =-.175971E+04  mag=     1.0000
  17 F= -.17597254E+04 E0= -.17597254E+04  d E =-.175973E+04  mag=     1.0000
  18 F= -.17598088E+04 E0= -.17598088E+04  d E =-.175981E+04  mag=     1.0000
  19 F= -.17598405E+04 E0= -.17598405E+04  d E =-.175984E+04  mag=     1.0000
  20 F= -.17599992E+04 E0= -.17599992E+04  d E =-.176000E+04  mag=     1.0000
  21 F= -.17600054E+04 E0= -.17600054E+04  d E =-.176001E+04  mag=     1.0000
  22 F= -.17600590E+04 E0= -.17600590E+04  d E =-.176006E+04  mag=     1.0000
  23 F= -.17600634E+04 E0= -.17600634E+04  d E =-.176006E+04  mag=     1.0000
  24 F= -.17600787E+04 E0= -.17600787E+04  d E =-.176008E+04  mag=     1.0000
  25 F= -.17600800E+04 E0= -.17600800E+04  d E =-.176008E+04  mag=     1.0000
  26 F= -.17600865E+04 E0= -.17600865E+04  d E =-.176009E+04  mag=     1.0000
  27 F= -.17600863E+04 E0= -.17600863E+04  d E =-.176009E+04  mag=     1.0000
  28 F= -.17600894E+04 E0= -.17600894E+04  d E =-.176009E+04  mag=     1.0000
   1 F= -.17600887E+04 E0= -.17600887E+04  d E =-.155192E-17  mag=     1.0000

       N       E                     dE             d eps       ncg     rms          rms(c)
...
DAV:   5    -0.176009546062E+04   -0.51776E-02   -0.22026E-01  2712   0.101E+00    0.909E-01
DAV:   6    -0.176009090661E+04    0.45540E-02   -0.55732E-02  2704   0.487E-01    0.579E-01
DAV:   7    -0.176008917553E+04    0.17311E-02   -0.30864E-02  2688   0.357E-01    0.287E-01
DAV:   8    -0.176008886972E+04    0.30582E-03   -0.74546E-03  2688   0.211E-01    0.195E-01
DAV:   9    -0.176008880026E+04    0.69453E-04   -0.31831E-03  2376   0.138E-01    0.140E-01
DAV:  10    -0.176008872188E+04    0.78382E-04   -0.19996E-03  2192   0.100E-01
   1 F= -.17600887E+04 E0= -.17600887E+04  d E =-.155192E-17  mag=     1.0000

  free  energy   TOTEN  =     -1760.08872188 eV
  energy  without entropy=    -1760.08872188  energy(sigma->0) =    -1760.08872188
```

It has 1 hole more than the nominal charges would give. It started from the perfect crystal's positions, with the bonds round one or two ions bent to hold the extra charge, slightly shaken. In 30 steps F fell by 14.11 eV, E0 ended at −1760.0887 eV, and the largest force ended at 0.078 eV/Å. The cell's moment is 1.00 μB. The relaxation and the second sampling of k took 150 min of wall time on 16 CPU cores.

Its atoms are O 1 to 72, K 73 to 77, V 78 to 100, Ag 101 to 108, Au 109 to 116 and Tl 117 to 120. These are the relaxed atoms nearest to the defect, and any others that moved far or hold much spin, with the moments that VASP found in their spheres.

| Atom | From the defect (Å) | Offset x, y, z (Å) | Moved (Å) | Moment (μB) |
|---|---|---|---|---|
| K77 (the defect's) | 0.00 | 0.00 0.00 0.00 | 0.80 | 0.00 |
| O53 | 2.40 | 1.09 −0.35 2.11 | 0.28 | 0.00 |
| O41 | 2.48 | 1.72 1.14 −1.38 | 0.21 | −0.01 |
| O46 | 2.49 | 1.57 −1.85 −0.54 | 0.53 | 0.00 |
| O42 | 2.51 | −1.98 0.05 −1.54 | 1.79 | 0.30 |
| O38 | 2.66 | 0.38 2.40 1.09 | 0.29 | 0.00 |
| K75 | 3.17 | −1.03 2.77 −1.13 | 0.15 | 0.00 |
| O54 | 3.18 | −1.43 −0.93 2.68 | 0.18 | 0.00 |
| O43 | 3.25 | 2.93 0.98 1.01 | 0.16 | 0.00 |
| Tl117 | 3.26 | −2.78 −1.71 0.09 | 0.63 | 0.01 |
| Au112 | 3.33 | 0.23 −3.07 −1.25 | 0.24 | 0.00 |
| K76 | 3.47 | −1.96 1.70 2.31 | 0.18 | 0.00 |
| V94 | 3.49 | 0.09 −1.16 3.29 | 0.08 | 0.00 |
| Tl118 | 3.76 | −1.43 −0.36 −3.46 | 0.79 | 0.12 |
| V98 | 3.83 | 1.73 1.52 −3.06 | 0.07 | 0.12 |
| O3 | 4.79 | −4.67 −0.39 −1.00 | 0.39 | 0.00 |
| V96 | 6.67 | −1.77 −3.17 −5.59 | 0.07 | 0.31 |

These pairs are much closer than any of their kind in the perfect crystal: Tl–K at 3.26 Å.

VASP's levels round the last filled one were these, in eV.

```
 spin component 1
 k-point     1 :       0.2300   -0.2720    0.2500
  band No.  band energies     occupation
    471       1.9807      1.00000
    472       2.0915      1.00000
    473       2.2006      1.00000
    474       2.6130      1.00000
    475       2.8102      1.00000
    476       2.8415      1.00000
    477       3.7051      0.00000
    478       3.7533      0.00000
    479       3.7957      0.00000
    480       3.8343      0.00000
    481       3.8594      0.00000
    482       3.9015      0.00000
 spin component 2
 k-point     1 :       0.2300   -0.2720    0.2500
  band No.  band energies     occupation
    470       2.0569      1.00000
    471       2.0749      1.00000
    472       2.1415      1.00000
    473       2.2172      1.00000
    474       2.8029      1.00000
    475       2.8394      1.00000
    476       3.4307      0.00000
    477       3.7109      0.00000
    478       3.7588      0.00000
    479       3.7990      0.00000
    480       3.8512      0.00000
    481       3.8783      0.00000
```

The mean potential at the atoms differs from the perfect cell's so that +0.009 eV is added to each, and the perfect cell's highest filled level, 2.193 eV, is taken away. The shares are from VASP's projections on the atoms.

| Spin | Band | Level (eV) | Filling | Atoms spanned | Largest shares |
|---|---|---|---|---|---|
| up | 474 | 0.43 | 1.00 | 7.7 | V96 22%, Tl118 18%, O42 15% |
| up | 475 | 0.63 | 1.00 | 5.9 | O46 28%, Ag103 27%, Au112 12% |
| up | 476 | 0.66 | 1.00 | 4.5 | O46 35%, Ag102 27%, Au112 14% |
| up | 477 | 1.52 | 0.00 | 8.3 | V87 24%, V82 19%, V79 14% |
| down | 474 | 0.62 | 1.00 | 5.1 | O46 30%, Ag103 28%, Au112 13% |
| down | 475 | 0.66 | 1.00 | 4.5 | O46 34%, Ag102 28%, Au112 14% |
| down | 476 | 1.25 | 0.00 | 7 | O42 21%, V96 19%, Tl118 17% |

VASP's potentials at the atoms were these, in eV.

```
       1 -76.3396       2 -76.2002       3 -76.2725       4 -76.7691       5 -76.2809
       6 -76.5357       7 -76.5183       8 -76.1254       9 -76.6795      10 -76.8138
      11 -76.6069      12 -76.4752      13 -76.2969      14 -76.2630      15 -76.7144
      16 -76.9628      17 -76.3916      18 -76.4691      19 -75.9936      20 -76.5634
      21 -76.6766      22 -76.7801      23 -76.6075      24 -76.6085      25 -76.2731
      26 -76.2644      27 -76.2924      28 -76.8578      29 -76.2576      30 -76.9338
      31 -76.4259      32 -76.0111      33 -76.6027      34 -76.8983      35 -76.5520
      36 -76.5111      37 -76.2331      38 -76.1099      39 -76.2738      40 -76.6120
      41 -75.7494      42 -74.3656      43 -76.2119      44 -75.8198      45 -76.5140
      46 -74.7293      47 -76.3695      48 -76.2750      49 -76.3415      50 -76.2597
      51 -76.4914      52 -76.9249      53 -75.7866      54 -76.0303      55 -76.4322
      56 -76.0510      57 -76.6363      58 -76.4731      59 -76.5581      60 -76.6658
      61 -76.2515      62 -76.3608      63 -76.4005      64 -76.6882      65 -76.1984
      66 -76.4300      67 -76.3769      68 -76.0829      69 -76.5380      70 -76.4955
      71 -76.3759      72 -76.6967      73 -12.7858      74 -12.7598      75 -12.7479
      76 -12.8891      77 -11.9701      78 -56.6827      79 -57.0852      80 -56.7917
      81 -57.0016      82 -57.0543      83 -56.8777      84 -56.8818      85 -57.1458
      86 -56.6028      87 -57.3057      88 -56.6775      89 -57.0932      90 -56.7156
      91 -56.7358      92 -56.8533      93 -56.8401      94 -56.5093      95 -56.8948
      96 -56.8655      97 -56.7043      98 -56.7112      99 -56.9852     100 -56.8315
     101 -79.3857     102 -79.0296     103 -79.1822     104 -79.8162     105 -79.3045
     106 -79.4353     107 -79.4896     108 -79.8691     109 -74.8143     110 -75.0360
     111 -75.6569     112 -75.1264     113 -75.0134     114 -75.4177     115 -75.5705
     116 -75.5972     117 -91.2240     118 -91.6495     119 -91.6764     120 -91.8691
```

The point-charge model gives +0.963 eV for the images. Beyond 5.82 Å the 64 far atoms' potentials differ from the model's by +0.007 V, with a scatter of 0.081 V. So E_corr = 0.963 − (−3)(0.007) = +0.983 eV.

E_defect − E_perfect = −1760.0887 − (−1785.1356) = 25.047 eV.

With the second sampling of k the same atoms gave this.

```
   1 F= -.17600847E+04 E0= -.17600847E+04  d E =-.397016E-36  mag=     1.0000
```

There the difference is −1760.0847 − (−1785.1307) = 25.046 eV. The error bar is √(0.001² + 0.244² + 0.002²), which is rounded to 0.25 eV.

Against the pure elements, with E_F = 0, E_f = 25.047 + (0.983) − (−5.710) + (−13.814) + (−3)(1.759) = 12.65 ± 0.25 eV. It becomes 12.65 − (−3.69) + (−7.66) = 8.67 eV when fixed by the rival phases.

##### Charge −4

VASP printed this energy after each step of the relaxation, in eV, and then these last iterations.

```
   1 F= -.17412623E+04 E0= -.17412516E+04  d E =-.214897E-01
   1 F= -.17494283E+04 E0= -.17494211E+04  d E =-.174943E+04
   1 F= -.17523419E+04 E0= -.17523408E+04  d E =-.220924E-02
   1 F= -.17540904E+04 E0= -.17540904E+04  d E =-.121174E-31
   1 F= -.17553101E+04 E0= -.17553101E+04  d E =-.302734E-57
   1 F= -.17559304E+04 E0= -.17559304E+04  d E =-.240077E-27
   1 F= -.17561863E+04 E0= -.17561863E+04  d E =-.989454E-43
   1 F= -.17561929E+04 E0= -.17561929E+04  d E =-.144535E-58
   1 F= -.17563289E+04 E0= -.17563289E+04  d E =-.369011E-13
   1 F= -.17564264E+04 E0= -.17564264E+04  d E =-.133277E-57
   1 F= -.17564808E+04 E0= -.17564808E+04  d E =-.184143E-57
   1 F= -.17565057E+04 E0= -.17565057E+04  d E =-.264742E-13
   1 F= -.17565281E+04 E0= -.17565281E+04  d E =-.488611E-14
   1 F= -.17565707E+04 E0= -.17565707E+04  d E =-.856421E-12
   1 F= -.17566167E+04 E0= -.17566167E+04  d E =-.472422E-42
   1 F= -.17566629E+04 E0= -.17566629E+04  d E =-.859163E-27
   1 F= -.17566973E+04 E0= -.17566973E+04  d E =-.146800E-27
   1 F= -.17567153E+04 E0= -.17567153E+04  d E =-.971699E-30
   1 F= -.17567309E+04 E0= -.17567309E+04  d E =-.329038E-17
   1 F= -.17567371E+04 E0= -.17567371E+04  d E =-.687650E-21
   1 F= -.17567464E+04 E0= -.17567464E+04  d E =-.381205E-24
   1 F= -.17567453E+04 E0= -.17567453E+04  d E =-.745290E-24
   1 F= -.17567521E+04 E0= -.17567521E+04  d E =-.412299E-21
   1 F= -.17567524E+04 E0= -.17567524E+04  d E =-.299397E-21

       N       E                     dE             d eps       ncg     rms          rms(c)
...
DAV:   7    -0.175675335670E+04    0.26141E-02   -0.63148E-02  1360   0.484E-01    0.418E-01
DAV:   8    -0.175675289690E+04    0.45980E-03   -0.18950E-02  1328   0.315E-01    0.307E-01
DAV:   9    -0.175675284011E+04    0.56790E-04   -0.10949E-02  1264   0.201E-01    0.244E-01
DAV:  10    -0.175675255377E+04    0.28634E-03   -0.53983E-03  1248   0.153E-01    0.138E-01
DAV:  11    -0.175675253903E+04    0.14735E-04   -0.44879E-03  1216   0.124E-01    0.158E-01
DAV:  12    -0.175675243706E+04    0.10197E-03   -0.10650E-03   752   0.695E-02
   1 F= -.17567524E+04 E0= -.17567524E+04  d E =-.299397E-21

  free  energy   TOTEN  =     -1756.75243706 eV
  energy  without entropy=    -1756.75243706  energy(sigma->0) =    -1756.75243706
```

At this charge every ion could keep its nominal one. It started from the perfect crystal's positions, slightly shaken. In 24 steps F fell by 15.49 eV, E0 ended at −1756.7524 eV, and the largest force ended at 0.107 eV/Å. Its electrons are even in number, and this run had no unpaired spins. The relaxation and the second sampling of k took 156 min of wall time on 16 CPU cores.

Its atoms are O 1 to 72, K 73 to 77, V 78 to 100, Ag 101 to 108, Au 109 to 116 and Tl 117 to 120. These are the relaxed atoms nearest to the defect, and any others that moved far.

| Atom | From the defect (Å) | Offset x, y, z (Å) | Moved (Å) |
|---|---|---|---|
| K77 (the defect's) | 0.00 | 0.00 0.00 0.00 | 0.73 |
| O53 | 2.39 | 1.06 −0.37 2.11 | 0.30 |
| O41 | 2.47 | 1.72 1.15 −1.35 | 0.26 |
| O42 | 2.48 | −1.99 −0.02 −1.47 | 1.71 |
| O46 | 2.48 | 1.53 −1.88 −0.53 | 0.55 |
| O38 | 2.65 | 0.34 2.39 1.09 | 0.30 |
| K75 | 3.13 | −1.09 2.71 −1.14 | 0.20 |
| O54 | 3.19 | −1.47 −0.93 2.67 | 0.20 |
| O43 | 3.23 | 2.90 0.97 1.02 | 0.19 |
| Tl117 | 3.23 | −2.77 −1.66 0.00 | 0.74 |
| Au112 | 3.34 | 0.18 −3.09 −1.26 | 0.25 |
| K76 | 3.46 | −2.03 1.66 2.26 | 0.14 |
| V94 | 3.48 | 0.04 −1.17 3.28 | 0.09 |
| Tl118 | 3.75 | −1.42 −0.34 −3.45 | 0.84 |
| O3 | 4.86 | −4.74 −0.35 −1.05 | 0.36 |

These pairs are much closer than any of their kind in the perfect crystal: Tl–K at 3.23 Å.

VASP's levels round the last filled one were these, in eV.

```
 k-point     1 :       0.2300   -0.2720    0.2500
  band No.  band energies     occupation
    471       2.1776      2.00000
    472       2.4867      2.00000
    473       2.5469      2.00000
    474       2.8066      2.00000
    475       2.8172      2.00000
    476       3.2750      2.00000
    477       3.6796      0.00000
    478       3.7218      0.00000
    479       3.7649      0.00000
    480       3.8164      0.00000
    481       3.8452      0.00000
    482       3.9068      0.00000
```

The mean potential at the atoms differs from the perfect cell's so that −0.002 eV is added to each, and the perfect cell's highest filled level, 2.193 eV, is taken away. The shares are from VASP's projections on the atoms.

| Band | Level (eV) | Filling | Atoms spanned | Largest shares |
|---|---|---|---|---|
| 472 | 0.29 | 1.00 | 2.4 | O42 64%, Tl117 8%, K77 5% |
| 473 | 0.35 | 1.00 | 2.2 | O42 66%, Tl117 9%, K77 3% |
| 474 | 0.61 | 1.00 | 6.7 | O46 26%, Ag102 18%, Ag103 17% |
| 475 | 0.62 | 1.00 | 4.8 | O46 38%, Au112 15%, Ag103 15% |
| 476 | 1.08 | 1.00 | 7 | O42 22%, Tl118 17%, V96 17% |
| 477 | 1.49 | 0.00 | 7.7 | V87 27%, V79 19%, V82 14% |

VASP's potentials at the atoms were these, in eV.

```
       1 -76.2906       2 -76.1994       3 -76.2437       4 -76.8016       5 -76.3159
       6 -76.5979       7 -76.5481       8 -76.1132       9 -76.6671      10 -76.8588
      11 -76.5931      12 -76.5195      13 -76.3111      14 -76.2922      15 -76.7291
      16 -76.9978      17 -76.4271      18 -76.5128      19 -76.0409      20 -76.5669
      21 -76.6618      22 -76.7952      23 -76.6474      24 -76.5997      25 -76.2868
      26 -76.2843      27 -76.2687      28 -76.8888      29 -76.3115      30 -76.9714
      31 -76.5097      32 -75.9661      33 -76.6453      34 -76.9542      35 -76.5434
      36 -76.5096      37 -76.2555      38 -76.1790      39 -76.3309      40 -76.6026
      41 -75.6740      42 -73.5469      43 -76.2575      44 -75.7979      45 -76.5520
      46 -74.7339      47 -76.3493      48 -76.3501      49 -76.3047      50 -76.2783
      51 -76.5369      52 -76.7284      53 -75.8246      54 -76.0627      55 -76.4295
      56 -76.0810      57 -76.6913      58 -76.5015      59 -76.2898      60 -76.7230
      61 -76.2517      62 -76.3761      63 -76.4265      64 -76.6895      65 -76.2098
      66 -76.2817      67 -76.3877      68 -76.1045      69 -76.5619      70 -76.3886
      71 -76.3613      72 -76.7333      73 -12.8565      74 -12.8410      75 -12.7905
      76 -12.9504      77 -11.8461      78 -56.6375      79 -57.1539      80 -56.8199
      81 -57.0058      82 -57.0452      83 -56.9172      84 -56.8782      85 -57.1872
      86 -56.5531      87 -57.3452      88 -56.6896      89 -57.1351      90 -56.7564
      91 -56.7868      92 -56.8211      93 -56.8810      94 -56.5092      95 -56.9211
      96 -56.4890      97 -56.7230      98 -56.4214      99 -56.9962     100 -56.7994
     101 -79.4380     102 -79.0782     103 -79.2274     104 -79.8312     105 -79.3074
     106 -79.4911     107 -79.5350     108 -79.9250     109 -74.8160     110 -75.0295
     111 -75.1730     112 -75.1178     113 -75.0436     114 -75.4777     115 -75.6320
     116 -75.6768     117 -90.9006     118 -90.8875     119 -91.7585     120 -91.9492
```

The point-charge model gives +1.712 eV for the images. Beyond 5.82 Å the 65 far atoms' potentials differ from the model's by −0.015 V, with a scatter of 0.128 V. So E_corr = 1.712 − (−4)(−0.015) = +1.654 eV.

E_defect − E_perfect = −1756.7524 − (−1785.1356) = 28.383 eV.

With the second sampling of k the same atoms gave this.

```
   1 F= -.17567491E+04 E0= -.17567491E+04  d E =-.311781E-32
```

There the difference is −1756.7491 − (−1785.1307) = 28.382 eV. The error bar is √(0.002² + 0.510² + 0.006²), which is rounded to 0.51 eV.

Against the pure elements, with E_F = 0, E_f = 28.383 + (1.654) − (−5.710) + (−13.814) + (−4)(1.759) = 14.90 ± 0.51 eV. It becomes 14.90 − (−3.69) + (−7.66) = 10.92 eV when fixed by the rival phases.

##### Its transition levels

Its lowest states cross where E_F = (11.03 − (8.45))/2 = 1.29 eV, from 0 to −2, E_F = (12.65 − (11.03))/1 = 1.62 eV, from −2 to −3 and E_F = (14.90 − (12.65))/1 = 2.25 eV, from −3 to −4.

#### The K-on-Ag antisite, on site Ag1

##### Charge +2, started with one Tl oxidised by two

VASP printed this energy after each step of the relaxation, in eV, and then these last iterations.

```
   1 F= -.17719331E+04 E0= -.17719288E+04  d E =-.871656E-02
   1 F= -.17751218E+04 E0= -.17751157E+04  d E =-.177512E+04
   2 F= -.17761650E+04 E0= -.17761612E+04  d E =-.177617E+04
   3 F= -.17764761E+04 E0= -.17764739E+04  d E =-.177648E+04
   4 F= -.17766626E+04 E0= -.17766608E+04  d E =-.177666E+04
   5 F= -.17766997E+04 E0= -.17766991E+04  d E =-.177670E+04
   6 F= -.17765654E+04 E0= -.17765654E+04  d E =-.177657E+04
   7 F= -.17770947E+04 E0= -.17770946E+04  d E =-.177709E+04
   8 F= -.17772745E+04 E0= -.17772745E+04  d E =-.177727E+04
   9 F= -.17771497E+04 E0= -.17771497E+04  d E =-.177715E+04
  10 F= -.17773649E+04 E0= -.17773649E+04  d E =-.177736E+04
  11 F= -.17773649E+04 E0= -.17773649E+04  d E =-.177736E+04
  12 F= -.17774176E+04 E0= -.17774176E+04  d E =-.177742E+04
  13 F= -.17773485E+04 E0= -.17773485E+04  d E =-.177735E+04
  14 F= -.17774602E+04 E0= -.17774602E+04  d E =-.177746E+04
  15 F= -.17774342E+04 E0= -.17774342E+04  d E =-.177743E+04
  16 F= -.17774802E+04 E0= -.17774802E+04  d E =-.177748E+04
  17 F= -.17774767E+04 E0= -.17774767E+04  d E =-.177748E+04
  18 F= -.17774856E+04 E0= -.17774856E+04  d E =-.177749E+04
  19 F= -.17774799E+04 E0= -.17774799E+04  d E =-.177748E+04
  20 F= -.17774867E+04 E0= -.17774867E+04  d E =-.177749E+04
   1 F= -.17774855E+04 E0= -.17774855E+04  d E =-.654605E-22

       N       E                     dE             d eps       ncg     rms          rms(c)
...
DAV:   4    -0.177749054953E+04    0.25245E-01   -0.24651E-01  1392   0.148E+00    0.817E-01
DAV:   5    -0.177748691597E+04    0.36336E-02   -0.76673E-02  1368   0.695E-01    0.508E-01
DAV:   6    -0.177748644841E+04    0.46757E-03   -0.34206E-02  1328   0.378E-01    0.375E-01
DAV:   7    -0.177748557614E+04    0.87227E-03   -0.12580E-02  1376   0.263E-01    0.197E-01
DAV:   8    -0.177748552748E+04    0.48660E-04   -0.45947E-03  1256   0.147E-01    0.152E-01
DAV:   9    -0.177748545116E+04    0.76316E-04   -0.87442E-04   648   0.918E-02
   1 F= -.17774855E+04 E0= -.17774855E+04  d E =-.654605E-22

  free  energy   TOTEN  =     -1777.48545116 eV
  energy  without entropy=    -1777.48545116  energy(sigma->0) =    -1777.48545116
```

It started from the atoms of charge 0, with that cation's neighbours drawn in. In 22 steps F fell by 5.55 eV, E0 ended at −1777.4854 eV, and the largest force ended at 0.109 eV/Å. Its electrons are even in number, and this run had no unpaired spins. The relaxation and the second sampling of k took 117 min of wall time on 16 CPU cores.

Its atoms are O 1 to 72, K 73 to 77, V 78 to 101, Ag 102 to 108, Au 109 to 116 and Tl 117 to 120. These are the relaxed atoms nearest to the defect, and any others that moved far.

| Atom | From the defect (Å) | Offset x, y, z (Å) | Moved (Å) |
|---|---|---|---|
| K77 (the defect's) | 0.00 | 0.00 0.00 0.00 | 0.17 |
| O27 | 2.53 | 1.47 1.62 1.26 | 0.32 |
| O12 | 2.59 | 0.51 −0.96 −2.35 | 0.18 |
| O60 | 2.60 | −0.36 −2.31 1.12 | 0.25 |
| O59 | 2.66 | 2.47 −0.98 0.20 | 0.11 |
| O58 | 2.71 | −1.09 1.88 −1.63 | 0.43 |
| O34 | 2.72 | −1.92 0.39 1.88 | 0.20 |
| O29 | 3.16 | −1.20 2.79 0.90 | 0.14 |
| Au110 | 3.25 | −2.08 0.37 −2.47 | 0.23 |
| Au115 | 3.43 | −3.02 −1.11 1.18 | 0.22 |
| Ag103 | 3.50 | 0.85 1.12 −3.21 | 0.08 |
| V86 | 3.53 | 0.77 3.07 1.55 | 0.10 |
| Ag107 | 3.62 | −0.77 −1.40 3.25 | 0.12 |
| O21 | 3.66 | 1.21 −3.31 −1.01 | 0.09 |
| O54 | 4.69 | −3.10 3.41 −0.88 | 0.66 |
| Au113 | 5.85 | −4.64 3.54 0.43 | 0.07 |
| O68 | 7.01 | 2.81 −6.18 1.74 | 0.59 |

VASP's levels round the last filled one were these, in eV.

```
 k-point     1 :       0.2300   -0.2720    0.2500
  band No.  band energies     occupation
    468       1.6577      2.00000
    469       1.6739      2.00000
    470       1.7545      2.00000
    471       1.7822      2.00000
    472       1.8401      2.00000
    473       2.1108      2.00000
    474       2.6772      0.00000
    475       3.5009      0.00000
    476       3.5449      0.00000
    477       3.6332      0.00000
    478       3.7081      0.00000
    479       3.7231      0.00000
```

The mean potential at the atoms differs from the perfect cell's so that +0.147 eV is added to each, and the perfect cell's highest filled level, 2.193 eV, is taken away. The shares are from VASP's projections on the atoms.

| Band | Level (eV) | Filling | Atoms spanned | Largest shares |
|---|---|---|---|---|
| 473 | 0.06 | 1.00 | 4.5 | Au109 45%, Ag108 9%, O32 5% |
| 474 | 0.63 | 0.00 | 8 | Au113 29%, V98 10%, V95 9% |
| 475 | 1.45 | 0.00 | 5.1 | V95 35%, V87 27%, O34 4% |
| 476 | 1.50 | 0.00 | 5.6 | V87 32%, V95 26%, V79 6% |

The orbital that holds the hole, or part of it, spans 8 atoms and lies near the valence band's edge, so the hole has gone to the band. From this start the defect doesn't localise that carrier, so this isn't counted as a charge state of its own. The carrier is taken as free, which leaves out any weaker binding.

##### Charge 0

VASP printed this energy after each step of the relaxation, in eV, and then these last iterations.

```
   1 F= -.17724786E+04 E0= -.17724786E+04  d E =-.169909E-39
   1 F= -.17723011E+04 E0= -.17723011E+04  d E =-.177230E+04
   2 F= -.17726306E+04 E0= -.17726306E+04  d E =-.177263E+04
   3 F= -.17726236E+04 E0= -.17726236E+04  d E =-.177262E+04
   4 F= -.17726628E+04 E0= -.17726628E+04  d E =-.177266E+04
   5 F= -.17726604E+04 E0= -.17726604E+04  d E =-.177266E+04
   6 F= -.17726671E+04 E0= -.17726671E+04  d E =-.177267E+04
   7 F= -.17726664E+04 E0= -.17726664E+04  d E =-.177267E+04
   8 F= -.17726679E+04 E0= -.17726679E+04  d E =-.177267E+04
   1 F= -.17726672E+04 E0= -.17726672E+04  d E =-.371415E-32

       N       E                     dE             d eps       ncg     rms          rms(c)
...
DAV:   3    -0.177268756997E+04    0.42595E-01   -0.31795E-01  1424   0.130E+00    0.888E-01
DAV:   4    -0.177266721747E+04    0.20352E-01   -0.10428E-01  1448   0.108E+00    0.551E-01
DAV:   5    -0.177266938740E+04   -0.21699E-02   -0.77020E-02  1336   0.589E-01    0.517E-01
DAV:   6    -0.177266788968E+04    0.14977E-02   -0.16728E-02  1320   0.294E-01    0.333E-01
DAV:   7    -0.177266730365E+04    0.58603E-03   -0.96218E-03  1256   0.196E-01    0.164E-01
DAV:   8    -0.177266717275E+04    0.13090E-03   -0.20650E-03  1120   0.125E-01
   1 F= -.17726672E+04 E0= -.17726672E+04  d E =-.371415E-32

  free  energy   TOTEN  =     -1772.66717275 eV
  energy  without entropy=    -1772.66717275  energy(sigma->0) =    -1772.66717275
```

At this charge every ion could keep its nominal one. It started from PET-MAD's structure, slightly shaken. In 10 steps F fell by 0.19 eV, E0 ended at −1772.6672 eV, and the largest force ended at 0.041 eV/Å. Its electrons are even in number, and this run had no unpaired spins. The relaxation and the second sampling of k took 34 min of wall time on 16 CPU cores.

Its atoms are O 1 to 72, K 73 to 77, V 78 to 101, Ag 102 to 108, Au 109 to 116 and Tl 117 to 120. These are the relaxed atoms nearest to the defect, and any others that moved far.

| Atom | From the defect (Å) | Offset x, y, z (Å) | Moved (Å) |
|---|---|---|---|
| K77 (the defect's) | 0.00 | 0.00 0.00 0.00 | 0.13 |
| O27 | 2.52 | 1.45 1.63 1.26 | 0.35 |
| O60 | 2.55 | −0.43 −2.29 1.04 | 0.21 |
| O12 | 2.59 | 0.52 −0.93 −2.36 | 0.15 |
| O58 | 2.61 | −0.88 1.76 −1.73 | 0.24 |
| O59 | 2.66 | 2.43 −1.06 0.22 | 0.08 |
| O34 | 2.70 | −1.95 0.42 1.82 | 0.16 |
| O29 | 3.16 | −1.27 2.79 0.79 | 0.16 |
| Au110 | 3.28 | −2.04 0.35 −2.55 | 0.23 |
| Au115 | 3.42 | −3.05 −1.06 1.10 | 0.16 |
| V86 | 3.54 | 0.77 3.11 1.52 | 0.12 |
| Ag107 | 3.57 | −0.81 −1.38 3.19 | 0.09 |
| Ag103 | 3.59 | 0.91 1.17 −3.27 | 0.08 |
| O21 | 3.66 | 1.16 −3.30 −1.06 | 0.05 |

VASP's levels round the last filled one were these, in eV.

```
 k-point     1 :       0.2300   -0.2720    0.2500
  band No.  band energies     occupation
    469       1.7052      2.00000
    470       1.7104      2.00000
    471       1.7479      2.00000
    472       1.7864      2.00000
    473       2.0669      2.00000
    474       2.1293      2.00000
    475       3.7029      0.00000
    476       3.7195      0.00000
    477       3.7400      0.00000
    478       3.7792      0.00000
    479       3.8207      0.00000
    480       3.8408      0.00000
```

The mean potential at the atoms differs from the perfect cell's so that +0.090 eV is added to each, and the perfect cell's highest filled level, 2.193 eV, is taken away. The shares are from VASP's projections on the atoms.

| Band | Level (eV) | Filling | Atoms spanned | Largest shares |
|---|---|---|---|---|
| 474 | 0.03 | 1.00 | 4.5 | Au113 45%, O68 6%, Ag105 6% |
| 475 | 1.60 | 0.00 | 18.9 | V87 12%, V99 10%, V79 8% |

E_defect − E_perfect = −1772.6672 − (−1785.1356) = 12.468 eV.

With the second sampling of k the same atoms gave this.

```
   1 F= -.17726640E+04 E0= -.17726640E+04  d E =-.802765E-49
```

There the difference is −1772.6640 − (−1785.1307) = 12.467 eV. The error bar is √(0.002² + 0.002²), which is rounded to 0.01 eV.

Against the pure elements, with E_F = 0, E_f = 12.468 − (−5.710) + (−21.035) = −2.86 ± 0.01 eV. It becomes −2.86 − (−3.69) + (−0.32) = 0.51 eV when fixed by the rival phases.

##### Its transition levels

Only charge 0 counts as a state of its own, so no level is found.

#### The K-on-Au antisite, on site Au1

##### Charge +2, started with one Tl oxidised by two

VASP printed this energy after each step of the relaxation, in eV, and then these last iterations.

```
   1 F= -.17436265E+04 E0= -.17436183E+04  d E =-.163708E-01
   1 F= -.17478328E+04 E0= -.17478278E+04  d E =-.174783E+04
   2 F= -.17485161E+04 E0= -.17485159E+04  d E =-.174852E+04
   3 F= -.17486404E+04 E0= -.17486404E+04  d E =-.174864E+04
   4 F= -.17491745E+04 E0= -.17491745E+04  d E =-.174917E+04
   5 F= -.17484230E+04 E0= -.17484230E+04  d E =-.174842E+04
   6 F= -.17493839E+04 E0= -.17493839E+04  d E =-.174938E+04
   7 F= -.17491836E+04 E0= -.17491836E+04  d E =-.174918E+04
   8 F= -.17495701E+04 E0= -.17495701E+04  d E =-.174957E+04
   9 F= -.17495400E+04 E0= -.17495400E+04  d E =-.174954E+04
  10 F= -.17496341E+04 E0= -.17496341E+04  d E =-.174963E+04
  11 F= -.17496432E+04 E0= -.17496432E+04  d E =-.174964E+04
  12 F= -.17496329E+04 E0= -.17496329E+04  d E =-.174963E+04
  13 F= -.17496531E+04 E0= -.17496531E+04  d E =-.174965E+04
  14 F= -.17496599E+04 E0= -.17496599E+04  d E =-.174966E+04
  15 F= -.17496683E+04 E0= -.17496683E+04  d E =-.174967E+04
  16 F= -.17496649E+04 E0= -.17496649E+04  d E =-.174966E+04
  17 F= -.17496751E+04 E0= -.17496751E+04  d E =-.174968E+04
  18 F= -.17496752E+04 E0= -.17496752E+04  d E =-.174968E+04
  19 F= -.17496785E+04 E0= -.17496785E+04  d E =-.174968E+04
   1 F= -.17496790E+04 E0= -.17496790E+04  d E =-.299385E-14

       N       E                     dE             d eps       ncg     rms          rms(c)
...
DAV:   3    -0.174970319438E+04    0.45194E-01   -0.30766E-01  1392   0.135E+00    0.105E+00
DAV:   4    -0.174968088953E+04    0.22305E-01   -0.13398E-01  1408   0.113E+00    0.589E-01
DAV:   5    -0.174968078602E+04    0.10351E-03   -0.64866E-02  1384   0.617E-01    0.488E-01
DAV:   6    -0.174967954488E+04    0.12411E-02   -0.20507E-02  1328   0.304E-01    0.312E-01
DAV:   7    -0.174967910179E+04    0.44309E-03   -0.93641E-03  1328   0.206E-01    0.153E-01
DAV:   8    -0.174967900210E+04    0.99681E-04   -0.21295E-03  1144   0.116E-01
   1 F= -.17496790E+04 E0= -.17496790E+04  d E =-.299385E-14

  free  energy   TOTEN  =     -1749.67900210 eV
  energy  without entropy=    -1749.67900210  energy(sigma->0) =    -1749.67900210
```

It started from the atoms of charge 0, with that cation's neighbours drawn in. In 21 steps F fell by 6.05 eV, E0 ended at −1749.6790 eV, and the largest force ended at 0.069 eV/Å. Its electrons are even in number, and this run had no unpaired spins. The relaxation and the second sampling of k took 39 min of wall time on 16 CPU cores.

Its atoms are O 1 to 72, K 73 to 77, V 78 to 101, Ag 102 to 109, Au 110 to 116 and Tl 117 to 120. These are the relaxed atoms nearest to the defect, and any others that moved far.

| Atom | From the defect (Å) | Offset x, y, z (Å) | Moved (Å) |
|---|---|---|---|
| K77 (the defect's) | 0.00 | 0.00 0.00 0.00 | 2.18 |
| O30 | 2.68 | 1.18 0.46 2.36 | 0.31 |
| O15 | 2.68 | −1.57 1.26 −1.77 | 0.14 |
| O63 | 2.83 | −2.41 −0.08 1.47 | 0.14 |
| O47 | 2.85 | −0.38 −1.35 −2.47 | 0.04 |
| O23 | 2.86 | −1.19 −2.54 0.57 | 0.16 |
| O54 | 2.86 | 2.10 1.77 −0.82 | 0.19 |
| O20 | 3.47 | −0.60 3.37 −0.55 | 0.12 |
| Tl117 | 3.57 | 0.98 0.92 −3.31 | 0.22 |
| V82 | 3.62 | −1.97 2.78 −1.23 | 0.13 |
| Tl120 | 3.65 | −0.83 −1.63 3.16 | 0.21 |
| Au115 | 3.66 | 2.09 −2.65 1.42 | 0.07 |
| O68 | 3.73 | −1.59 2.19 2.57 | 0.12 |
| Au111 | 3.75 | 2.97 −1.35 −1.85 | 0.03 |
| Ag105 | 4.59 | 1.52 3.87 1.93 | 0.31 |
| O6 | 5.41 | 0.33 −0.68 5.36 | 0.31 |
| O17 | 5.46 | −4.39 2.64 −1.88 | 0.44 |
| O31 | 6.19 | 4.97 1.12 3.51 | 0.34 |
| O18 | 7.01 | −6.77 1.79 −0.45 | 0.64 |
| Au110 | 7.95 | 0.70 −7.87 0.87 | 0.05 |
| O32 | 7.98 | 7.40 2.06 2.19 | 0.61 |

VASP's levels round the last filled one were these, in eV.

```
 k-point     1 :       0.2300   -0.2720    0.2500
  band No.  band energies     occupation
    468       1.6324      2.00000
    469       1.6511      2.00000
    470       1.6740      2.00000
    471       1.7339      2.00000
    472       1.8003      2.00000
    473       1.8536      2.00000
    474       2.7323      0.00000
    475       3.5790      0.00000
    476       3.6137      0.00000
    477       3.6828      0.00000
    478       3.7281      0.00000
    479       3.7558      0.00000
```

The mean potential at the atoms differs from the perfect cell's so that +0.136 eV is added to each, and the perfect cell's highest filled level, 2.193 eV, is taken away. The shares are from VASP's projections on the atoms.

| Band | Level (eV) | Filling | Atoms spanned | Largest shares |
|---|---|---|---|---|
| 473 | −0.20 | 1.00 | 5.1 | Ag105 43%, O26 5%, O52 5% |
| 474 | 0.67 | 0.00 | 8.1 | Au110 28%, V94 10%, V99 10% |

The orbital that holds the hole, or part of it, spans 8.1 atoms and lies near the valence band's edge, so the hole has gone to the band. From this start the defect doesn't localise that carrier, so this isn't counted as a charge state of its own. The carrier is taken as free, which leaves out any weaker binding.

##### Charge 0

VASP printed this energy after each step of the relaxation, in eV, and then these last iterations.

```
   1 F= -.17445582E+04 E0= -.17445582E+04  d E =-.150286E-57
   1 F= -.17442562E+04 E0= -.17442562E+04  d E =-.174426E+04
   2 F= -.17447446E+04 E0= -.17447446E+04  d E =-.174474E+04
   3 F= -.17447573E+04 E0= -.17447573E+04  d E =-.174476E+04
   4 F= -.17447951E+04 E0= -.17447951E+04  d E =-.174480E+04
   5 F= -.17447966E+04 E0= -.17447966E+04  d E =-.174480E+04
   6 F= -.17448054E+04 E0= -.17448054E+04  d E =-.174481E+04
   7 F= -.17448051E+04 E0= -.17448051E+04  d E =-.174481E+04
   8 F= -.17448079E+04 E0= -.17448079E+04  d E =-.174481E+04
   9 F= -.17448075E+04 E0= -.17448075E+04  d E =-.174481E+04
  10 F= -.17448087E+04 E0= -.17448087E+04  d E =-.174481E+04
   1 F= -.17448083E+04 E0= -.17448083E+04  d E =-.923554E-45

       N       E                     dE             d eps       ncg     rms          rms(c)
...
DAV:   3    -0.174483094170E+04    0.46839E-01   -0.29626E-01  1408   0.135E+00    0.109E+00
DAV:   4    -0.174481196479E+04    0.18977E-01   -0.13965E-01  1376   0.113E+00    0.584E-01
DAV:   5    -0.174481101460E+04    0.95019E-03   -0.71848E-02  1344   0.625E-01    0.543E-01
DAV:   6    -0.174480891993E+04    0.20947E-02   -0.21671E-02  1328   0.308E-01    0.288E-01
DAV:   7    -0.174480851025E+04    0.40967E-03   -0.87800E-03  1296   0.202E-01    0.182E-01
DAV:   8    -0.174480827374E+04    0.23651E-03   -0.23758E-03  1144   0.121E-01
   1 F= -.17448083E+04 E0= -.17448083E+04  d E =-.923554E-45

  free  energy   TOTEN  =     -1744.80827374 eV
  energy  without entropy=    -1744.80827374  energy(sigma->0) =    -1744.80827374
```

At this charge every ion could keep its nominal one. It started from PET-MAD's structure, slightly shaken. In 12 steps F fell by 0.25 eV, E0 ended at −1744.8083 eV, and the largest force ended at 0.049 eV/Å. Its electrons are even in number, and this run had no unpaired spins. The relaxation and the second sampling of k took 31 min of wall time on 16 CPU cores.

Its atoms are O 1 to 72, K 73 to 77, V 78 to 101, Ag 102 to 109, Au 110 to 116 and Tl 117 to 120. These are the relaxed atoms nearest to the defect, and any others that moved far.

| Atom | From the defect (Å) | Offset x, y, z (Å) | Moved (Å) |
|---|---|---|---|
| K77 (the defect's) | 0.00 | 0.00 0.00 0.00 | 2.24 |
| O15 | 2.67 | −1.42 1.35 −1.82 | 0.13 |
| O30 | 2.68 | 1.13 0.56 2.37 | 0.32 |
| O63 | 2.82 | −2.37 −0.02 1.53 | 0.12 |
| O47 | 2.82 | −0.38 −1.28 −2.49 | 0.06 |
| O54 | 2.89 | 2.03 1.85 −0.89 | 0.16 |
| O23 | 2.89 | −1.23 −2.54 0.62 | 0.06 |
| Au115 | 3.61 | 2.04 −2.60 1.44 | 0.06 |
| O20 | 3.63 | −0.60 3.54 −0.57 | 0.18 |
| V82 | 3.66 | −1.94 2.83 −1.26 | 0.11 |
| Tl117 | 3.67 | 1.00 1.03 −3.38 | 0.28 |
| Tl120 | 3.69 | −0.85 −1.60 3.21 | 0.29 |
| Au111 | 3.70 | 2.95 −1.28 −1.83 | 0.03 |
| V98 | 3.79 | −2.88 1.52 1.93 | 0.07 |
| Ag105 | 4.56 | 1.44 3.91 1.88 | 0.39 |

VASP's levels round the last filled one were these, in eV.

```
 k-point     1 :       0.2300   -0.2720    0.2500
  band No.  band energies     occupation
    469       1.6481      2.00000
    470       1.6933      2.00000
    471       1.7165      2.00000
    472       1.7528      2.00000
    473       1.8084      2.00000
    474       2.1080      2.00000
    475       3.7029      0.00000
    476       3.7407      0.00000
    477       3.7769      0.00000
    478       3.8108      0.00000
    479       3.8345      0.00000
    480       3.8519      0.00000
```

The mean potential at the atoms differs from the perfect cell's so that +0.074 eV is added to each, and the perfect cell's highest filled level, 2.193 eV, is taken away. The shares are from VASP's projections on the atoms.

| Band | Level (eV) | Filling | Atoms spanned | Largest shares |
|---|---|---|---|---|
| 474 | −0.01 | 1.00 | 4.2 | Au110 47%, O32 7%, Ag109 5% |
| 475 | 1.58 | 0.00 | 13.2 | V99 19%, V91 13%, V94 9% |

E_defect − E_perfect = −1744.8083 − (−1785.1356) = 40.327 eV.

With the second sampling of k the same atoms gave this.

```
   1 F= -.17448049E+04 E0= -.17448049E+04  d E =-.640152E-46
```

There the difference is −1744.8049 − (−1785.1307) = 40.326 eV. The error bar is √(0.002² + 0.001²), which is rounded to 0.01 eV.

Against the pure elements, with E_F = 0, E_f = 40.327 − (−5.710) + (−50.383) = −4.35 ± 0.01 eV. It becomes −4.35 − (−3.69) + (0.03) = −0.63 eV when fixed by the rival phases.

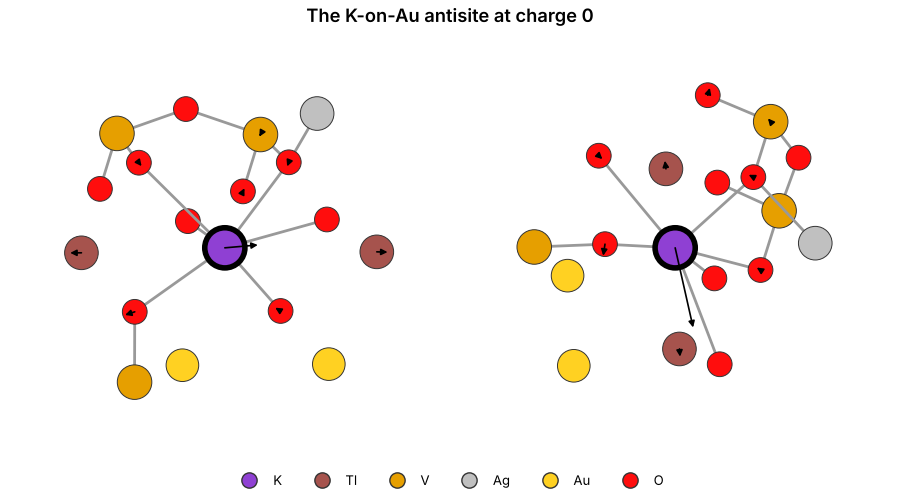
The relaxed atoms within 3.9 Å of the K-on-Au antisite at charge 0, in two views. The defect's own atom has a thick black ring. An arrow starts at an atom's new place and shows the move that brought it there, at true scale, where that is over 0.1 Å.

##### Its transition levels

Only charge 0 counts as a state of its own, so no level is found.

#### The Tl vacancy, on site Tl2

##### Charge +1

VASP printed this energy after each step of the relaxation, in eV, and then these last iterations.

```
   1 F= -.17305152E+04 E0= -.17305150E+04  d E =-.384352E-03  mag=     0.0044
   1 F= -.17300011E+04 E0= -.17299981E+04  d E =-.173000E+04  mag=     0.0024
   2 F= -.17312844E+04 E0= -.17312844E+04  d E =-.173128E+04  mag=    -2.1830
   3 F= -.17317375E+04 E0= -.17317375E+04  d E =-.173174E+04  mag=    -1.9969
   4 F= -.17319156E+04 E0= -.17319156E+04  d E =-.173192E+04  mag=    -1.9953
   5 F= -.17319884E+04 E0= -.17319884E+04  d E =-.173199E+04  mag=    -2.0031
   6 F= -.17320669E+04 E0= -.17320669E+04  d E =-.173207E+04  mag=    -2.0002
   7 F= -.17320666E+04 E0= -.17320666E+04  d E =-.173207E+04  mag=    -1.9990
   8 F= -.17320900E+04 E0= -.17320900E+04  d E =-.173209E+04  mag=    -2.0005
   9 F= -.17320622E+04 E0= -.17320622E+04  d E =-.173206E+04  mag=    -2.0006
  10 F= -.17321116E+04 E0= -.17321116E+04  d E =-.173211E+04  mag=    -2.0000
  11 F= -.17321106E+04 E0= -.17321106E+04  d E =-.173211E+04  mag=    -2.0004
  12 F= -.17321181E+04 E0= -.17321181E+04  d E =-.173212E+04  mag=    -2.0004
  13 F= -.17321132E+04 E0= -.17321132E+04  d E =-.173211E+04  mag=    -2.0000
  14 F= -.17321193E+04 E0= -.17321193E+04  d E =-.173212E+04  mag=    -2.0006
  15 F= -.17321154E+04 E0= -.17321154E+04  d E =-.173212E+04  mag=    -1.9994
  16 F= -.17321206E+04 E0= -.17321206E+04  d E =-.173212E+04  mag=    -2.0001
   1 F= -.17321201E+04 E0= -.17321201E+04  d E =-.289704E-16  mag=    -2.0000

       N       E                     dE             d eps       ncg     rms          rms(c)
...
DAV:   3    -0.173214093460E+04    0.40511E-01   -0.28025E-01  2824   0.130E+00    0.888E-01
DAV:   4    -0.173212273261E+04    0.18202E-01   -0.12008E-01  2784   0.107E+00    0.674E-01
DAV:   5    -0.173212205087E+04    0.68174E-03   -0.72086E-02  2720   0.617E-01    0.451E-01
DAV:   6    -0.173212074669E+04    0.13042E-02   -0.17771E-02  2640   0.300E-01    0.285E-01
DAV:   7    -0.173212019101E+04    0.55568E-03   -0.86608E-03  2632   0.199E-01    0.138E-01
DAV:   8    -0.173212005581E+04    0.13520E-03   -0.21994E-03  2216   0.120E-01
   1 F= -.17321201E+04 E0= -.17321201E+04  d E =-.289704E-16  mag=    -2.0000

  free  energy   TOTEN  =     -1732.12005581 eV
  energy  without entropy=    -1732.12005581  energy(sigma->0) =    -1732.12005581
```

It started from the perfect crystal's positions, with the bonds round one or two ions bent to hold the extra charge, slightly shaken. In 18 steps F fell by 1.60 eV, E0 ended at −1732.1201 eV, and the largest force ended at 0.059 eV/Å. The cell's moment is −2.00 μB. The relaxation and the second sampling of k took 118 min of wall time on 16 CPU cores.

Its atoms are O 1 to 72, K 73 to 76, V 77 to 100, Ag 101 to 108, Au 109 to 116 and Tl 117 to 119. These are the relaxed atoms nearest to the defect, and any others that moved far or hold much spin, with the moments that VASP found in their spheres.

| Atom | From the defect (Å) | Offset x, y, z (Å) | Moved (Å) | Moment (μB) |
|---|---|---|---|---|
| O23 | 2.61 | −0.47 −1.01 −2.36 | 0.10 | 0.00 |
| O63 | 2.76 | −1.72 1.45 −1.60 | 0.21 | −0.01 |
| O6 | 2.85 | 1.00 0.74 2.56 | 0.08 | 0.00 |
| O35 | 2.86 | −1.38 −2.33 0.92 | 0.14 | 0.00 |
| O30 | 3.06 | 1.96 2.21 −0.81 | 0.08 | −0.04 |
| O39 | 3.12 | −2.55 0.17 1.78 | 0.18 | 0.00 |
| Au115 | 3.40 | 2.82 −1.07 −1.56 | 0.07 | 0.00 |
| Au116 | 3.46 | 1.97 −2.35 1.62 | 0.04 | 0.00 |
| Tl119 | 3.70 | −0.91 −1.34 3.32 | 0.19 | 0.00 |
| V84 | 3.71 | 0.05 −2.48 −2.76 | 0.10 | 0.00 |
| O68 | 3.77 | −0.58 3.66 −0.70 | 0.47 | −0.09 |
| V97 | 3.78 | −2.12 2.93 −1.09 | 0.08 | −0.06 |
| K73 | 3.79 | 0.76 3.34 1.63 | 0.15 | 0.00 |
| Ag101 | 3.85 | −2.82 −0.19 −2.61 | 0.05 | 0.00 |
| Au113 | 4.23 | 1.04 3.51 −2.12 | 0.05 | −0.42 |
| O54 | 5.58 | 2.68 3.38 −3.54 | 0.48 | −0.05 |
| O18 | 6.05 | 0.08 −0.47 6.04 | 0.49 | −0.06 |
| O32 | 6.26 | −0.20 −6.22 −0.70 | 0.48 | −0.07 |
| Au109 | 6.80 | 1.44 −6.30 −2.11 | 0.06 | −0.42 |

VASP's levels round the last filled one were these, in eV.

```
 spin component 1
 k-point     1 :       0.2300   -0.2720    0.2500
  band No.  band energies     occupation
    463       1.4873      1.00000
    464       1.5152      1.00000
    465       1.5511      1.00000
    466       1.6169      1.00000
    467       1.6628      1.00000
    468       1.7736      1.00000
    469       2.6359      0.00000
    470       2.7365      0.00000
    471       3.5978      0.00000
    472       3.6168      0.00000
    473       3.6227      0.00000
    474       3.6568      0.00000
 spin component 2
 k-point     1 :       0.2300   -0.2720    0.2500
  band No.  band energies     occupation
    465       1.5443      1.00000
    466       1.6099      1.00000
    467       1.6558      1.00000
    468       1.7586      1.00000
    469       1.9874      1.00000
    470       2.0759      1.00000
    471       3.5012      0.00000
    472       3.5247      0.00000
    473       3.5639      0.00000
    474       3.5966      0.00000
    475       3.6583      0.00000
    476       3.6830      0.00000
```

The mean potential at the atoms differs from the perfect cell's so that +0.250 eV is added to each, and the perfect cell's highest filled level, 2.193 eV, is taken away. The shares are from VASP's projections on the atoms.

| Spin | Band | Level (eV) | Filling | Atoms spanned | Largest shares |
|---|---|---|---|---|---|
| up | 468 | −0.17 | 1.00 | 12.3 | Au115 18%, Au116 16%, Au110 8% |
| up | 469 | 0.69 | 0.00 | 8.1 | Au109 30%, V85 9%, Au113 7% |
| up | 470 | 0.79 | 0.00 | 8.1 | Au113 31%, Au109 7%, V81 7% |
| down | 470 | 0.13 | 1.00 | 10.1 | Au113 27%, Au109 7%, O68 7% |
| down | 471 | 1.56 | 0.00 | 9.7 | V98 24%, V82 14%, V90 9% |

The orbital that holds the hole, or part of it, spans 8.1 atoms and lies near the valence band's edge, so the hole has gone to the band. From this start the defect doesn't localise that carrier, so this isn't counted as a charge state of its own. The carrier is taken as free, which leaves out any weaker binding.

##### Charge 0

VASP printed this energy after each step of the relaxation, in eV, and then these last iterations.

```
   1 F= -.17291518E+04 E0= -.17291499E+04  d E =-.385969E-02  mag=    -0.9973
   1 F= -.17290340E+04 E0= -.17290327E+04  d E =-.172903E+04  mag=    -0.9958
   2 F= -.17295127E+04 E0= -.17295113E+04  d E =-.172951E+04  mag=    -0.9991
   3 F= -.17295006E+04 E0= -.17295006E+04  d E =-.172950E+04  mag=    -0.9994
   4 F= -.17296868E+04 E0= -.17296868E+04  d E =-.172969E+04  mag=    -1.0002
   5 F= -.17296863E+04 E0= -.17296863E+04  d E =-.172969E+04  mag=    -0.9999
   6 F= -.17297919E+04 E0= -.17297919E+04  d E =-.172979E+04  mag=    -0.9998
   7 F= -.17297764E+04 E0= -.17297764E+04  d E =-.172978E+04  mag=    -1.0002
   8 F= -.17298208E+04 E0= -.17298208E+04  d E =-.172982E+04  mag=    -1.0000
   9 F= -.17298058E+04 E0= -.17298058E+04  d E =-.172981E+04  mag=    -1.0000
  10 F= -.17298273E+04 E0= -.17298273E+04  d E =-.172983E+04  mag=    -0.9998
  11 F= -.17298210E+04 E0= -.17298210E+04  d E =-.172982E+04  mag=    -1.0001
  12 F= -.17298308E+04 E0= -.17298308E+04  d E =-.172983E+04  mag=    -1.0000
  13 F= -.17298305E+04 E0= -.17298305E+04  d E =-.172983E+04  mag=    -0.9998
  14 F= -.17298312E+04 E0= -.17298312E+04  d E =-.172983E+04  mag=    -1.0001
   1 F= -.17298309E+04 E0= -.17298309E+04  d E =-.767684E-30  mag=    -1.0000

       N       E                     dE             d eps       ncg     rms          rms(c)
...
DAV:   3    -0.172984514121E+04    0.30883E-01   -0.16942E-01  2744   0.108E+00    0.912E-01
DAV:   4    -0.172983314613E+04    0.11995E-01   -0.10033E-01  2704   0.912E-01    0.557E-01
DAV:   5    -0.172983209931E+04    0.10468E-02   -0.44844E-02  2704   0.526E-01    0.398E-01
DAV:   6    -0.172983115719E+04    0.94211E-03   -0.14036E-02  2640   0.267E-01    0.248E-01
DAV:   7    -0.172983095943E+04    0.19777E-03   -0.60237E-03  2568   0.167E-01    0.125E-01
DAV:   8    -0.172983087571E+04    0.83711E-04   -0.13444E-03  1600   0.964E-02
   1 F= -.17298309E+04 E0= -.17298309E+04  d E =-.767684E-30  mag=    -1.0000

  free  energy   TOTEN  =     -1729.83087571 eV
  energy  without entropy=    -1729.83087571  energy(sigma->0) =    -1729.83087571
```

It has 1 hole more than the nominal charges would give. It started from PET-MAD's structure, with the bonds round one or two ions bent to hold the extra charge, slightly shaken. In 16 steps F fell by 0.68 eV, E0 ended at −1729.8309 eV, and the largest force ended at 0.034 eV/Å. The cell's moment is −1.00 μB. The relaxation and the second sampling of k took 150 min of wall time on 16 CPU cores.

Its atoms are O 1 to 72, K 73 to 76, V 77 to 100, Ag 101 to 108, Au 109 to 116 and Tl 117 to 119. These are the relaxed atoms nearest to the defect, and any others that moved far or hold much spin, with the moments that VASP found in their spheres.

| Atom | From the defect (Å) | Offset x, y, z (Å) | Moved (Å) | Moment (μB) |
|---|---|---|---|---|
| O23 | 2.60 | −0.48 −1.06 −2.33 | 0.04 | 0.00 |
| O63 | 2.72 | −1.68 1.46 −1.56 | 0.17 | −0.01 |
| O35 | 2.87 | −1.40 −2.35 0.85 | 0.08 | 0.00 |
| O6 | 2.90 | 0.99 0.67 2.65 | 0.07 | 0.00 |
| O30 | 3.06 | 1.94 2.22 −0.82 | 0.06 | −0.04 |
| O39 | 3.11 | −2.56 0.19 1.75 | 0.16 | 0.00 |
| Au115 | 3.38 | 2.80 −1.08 −1.54 | 0.05 | 0.00 |
| Au116 | 3.47 | 1.96 −2.38 1.60 | 0.04 | 0.00 |
| Tl119 | 3.70 | −0.91 −1.38 3.31 | 0.16 | 0.00 |
| V84 | 3.73 | 0.04 −2.52 −2.75 | 0.06 | 0.00 |
| K73 | 3.77 | 0.76 3.31 1.65 | 0.17 | 0.00 |
| O68 | 3.78 | −0.57 3.68 −0.66 | 0.44 | −0.09 |
| V97 | 3.78 | −2.10 2.95 −1.09 | 0.10 | −0.06 |
| Ag101 | 3.80 | −2.79 −0.19 −2.57 | 0.05 | 0.00 |
| Au113 | 4.25 | 1.04 3.54 −2.11 | 0.03 | −0.42 |
| O54 | 5.60 | 2.67 3.38 −3.58 | 0.46 | −0.05 |

VASP's levels round the last filled one were these, in eV.

```
 spin component 1
 k-point     1 :       0.2300   -0.2720    0.2500
  band No.  band energies     occupation
    464       1.5138      1.00000
    465       1.5410      1.00000
    466       1.6115      1.00000
    467       1.6483      1.00000
    468       1.7504      1.00000
    469       1.9968      1.00000
    470       2.6643      0.00000
    471       3.5915      0.00000
    472       3.6151      0.00000
    473       3.6362      0.00000
    474       3.6779      0.00000
    475       3.7082      0.00000
 spin component 2
 k-point     1 :       0.2300   -0.2720    0.2500
  band No.  band energies     occupation
    465       1.5347      1.00000
    466       1.6077      1.00000
    467       1.6463      1.00000
    468       1.7397      1.00000
    469       1.9795      1.00000
    470       2.0333      1.00000
    471       3.5197      0.00000
    472       3.5707      0.00000
    473       3.6062      0.00000
    474       3.6521      0.00000
    475       3.6936      0.00000
    476       3.7086      0.00000
```

The mean potential at the atoms differs from the perfect cell's so that +0.224 eV is added to each, and the perfect cell's highest filled level, 2.193 eV, is taken away. The shares are from VASP's projections on the atoms.

| Spin | Band | Level (eV) | Filling | Atoms spanned | Largest shares |
|---|---|---|---|---|---|
| up | 469 | 0.03 | 1.00 | 4.3 | Au109 46%, Ag108 6%, O32 6% |
| up | 470 | 0.70 | 0.00 | 5.8 | Au113 37%, V94 9%, V97 8% |
| down | 470 | 0.06 | 1.00 | 11.2 | Au113 24%, Au109 14%, O68 6% |
| down | 471 | 1.55 | 0.00 | 10 | V94 19%, V81 16%, V86 15% |

E_defect − E_perfect = −1729.8309 − (−1785.1356) = 55.305 eV.

With the second sampling of k the same atoms gave this.

```
   1 F= -.17298295E+04 E0= -.17298295E+04  d E =-.269860E-42  mag=    -0.9998
```

There the difference is −1729.8295 − (−1785.1307) = 55.301 eV. The error bar is √(0.004² + 0.001²), which is rounded to 0.01 eV.

Against the pure elements, with E_F = 0, E_f = 55.305 + (−52.815) = 2.49 ± 0.01 eV. It becomes 2.49 + (−1.46) = 1.03 eV when fixed by the rival phases.

##### Charge −1

VASP printed this energy after each step of the relaxation, in eV, and then these last iterations.

```
   1 F= -.17272326E+04 E0= -.17272326E+04  d E =-.134298E-16
   1 F= -.17267296E+04 E0= -.17267296E+04  d E =-.172673E+04
   2 F= -.17274609E+04 E0= -.17274609E+04  d E =-.172746E+04
   3 F= -.17274801E+04 E0= -.17274801E+04  d E =-.172748E+04
   4 F= -.17275478E+04 E0= -.17275478E+04  d E =-.172755E+04
   5 F= -.17275465E+04 E0= -.17275465E+04  d E =-.172755E+04
   6 F= -.17275574E+04 E0= -.17275574E+04  d E =-.172756E+04
   7 F= -.17275566E+04 E0= -.17275566E+04  d E =-.172756E+04
   8 F= -.17275590E+04 E0= -.17275590E+04  d E =-.172756E+04
   9 F= -.17275579E+04 E0= -.17275579E+04  d E =-.172756E+04
  10 F= -.17275591E+04 E0= -.17275591E+04  d E =-.172756E+04
   1 F= -.17275581E+04 E0= -.17275581E+04  d E =-.769268E-12
   1 F= -.17275592E+04 E0= -.17275592E+04  d E =-.506898E-11

       N       E                     dE             d eps       ncg     rms          rms(c)
...
DAV:   2    -0.172757855122E+04    0.45257E-01   -0.33122E-01  1096   0.191E+00    0.111E+00
DAV:   3    -0.172756398330E+04    0.14568E-01   -0.13671E-01  1448   0.887E-01    0.683E-01
DAV:   4    -0.172756118672E+04    0.27966E-02   -0.56251E-02  1352   0.628E-01    0.491E-01
DAV:   5    -0.172755965693E+04    0.15298E-02   -0.25810E-02  1352   0.376E-01    0.276E-01
DAV:   6    -0.172755923254E+04    0.42440E-03   -0.69175E-03  1344   0.177E-01    0.124E-01
DAV:   7    -0.172755921370E+04    0.18839E-04   -0.19508E-03  1048   0.104E-01
   1 F= -.17275592E+04 E0= -.17275592E+04  d E =-.506898E-11

  free  energy   TOTEN  =     -1727.55921370 eV
  energy  without entropy=    -1727.55921370  energy(sigma->0) =    -1727.55921370
```

At this charge every ion could keep its nominal one. It started from the perfect crystal's positions, slightly shaken. In 13 steps F fell by 0.33 eV, E0 ended at −1727.5592 eV, and the largest force ended at 0.037 eV/Å. Its electrons are even in number, and this run had no unpaired spins. The relaxation and the second sampling of k took 43 min of wall time on 16 CPU cores.

Its atoms are O 1 to 72, K 73 to 76, V 77 to 100, Ag 101 to 108, Au 109 to 116 and Tl 117 to 119. These are the relaxed atoms nearest to the defect, and any others that moved far.

| Atom | From the defect (Å) | Offset x, y, z (Å) | Moved (Å) |
|---|---|---|---|
| O23 | 2.60 | −0.46 −1.07 −2.32 | 0.05 |
| O63 | 2.64 | −1.64 1.50 −1.42 | 0.10 |
| O35 | 2.88 | −1.41 −2.36 0.84 | 0.07 |
| O6 | 2.93 | 1.00 0.69 2.66 | 0.05 |
| O39 | 3.08 | −2.56 0.23 1.71 | 0.11 |
| O30 | 3.11 | 1.94 2.27 −0.88 | 0.05 |
| Au115 | 3.37 | 2.80 −1.08 −1.54 | 0.03 |
| Au116 | 3.47 | 1.95 −2.37 1.62 | 0.04 |
| Tl119 | 3.64 | −0.86 −1.37 3.26 | 0.23 |
| Ag101 | 3.67 | −2.68 −0.15 −2.50 | 0.16 |
| V84 | 3.75 | 0.06 −2.54 −2.76 | 0.05 |
| K73 | 3.76 | 0.79 3.29 1.64 | 0.16 |
| V97 | 3.84 | −2.17 3.00 −1.03 | 0.03 |
| O16 | 3.89 | 1.76 −2.61 −2.28 | 0.01 |

VASP's levels round the last filled one were these, in eV.

```
 k-point     1 :       0.2300   -0.2720    0.2500
  band No.  band energies     occupation
    465       1.5803      2.00000
    466       1.5970      2.00000
    467       1.6153      2.00000
    468       1.7152      2.00000
    469       1.9445      2.00000
    470       1.9909      2.00000
    471       3.5858      0.00000
    472       3.6247      0.00000
    473       3.6420      0.00000
    474       3.6853      0.00000
    475       3.7149      0.00000
    476       3.7454      0.00000
```

The mean potential at the atoms differs from the perfect cell's so that +0.201 eV is added to each, and the perfect cell's highest filled level, 2.193 eV, is taken away. The shares are from VASP's projections on the atoms.

| Band | Level (eV) | Filling | Atoms spanned | Largest shares |
|---|---|---|---|---|
| 470 | 0.00 | 1.00 | 5.8 | Au113 39%, Au109 7%, O68 7% |
| 471 | 1.59 | 0.00 | 16.2 | V98 18%, V90 10%, V82 6% |

VASP's potentials at the atoms were these, in eV.

```
       1 -76.4170       2 -76.3005       3 -76.4649       4 -76.8053       5 -76.3930
       6 -76.5962       7 -76.5319       8 -76.2427       9 -76.7294      10 -76.8081
      11 -76.6194      12 -76.6431      13 -76.3951      14 -76.3448      15 -76.7829
      16 -76.9468      17 -76.4795      18 -76.5593      19 -76.4441      20 -76.6052
      21 -76.7665      22 -76.9036      23 -76.6302      24 -76.7351      25 -76.3542
      26 -76.4762      27 -76.4794      28 -76.8675      29 -76.4663      30 -76.9818
      31 -76.5755      32 -76.1817      33 -76.7110      34 -77.0079      35 -76.5998
      36 -76.7783      37 -76.3461      38 -76.2790      39 -76.3993      40 -76.8154
      41 -76.4452      42 -76.6590      43 -76.5123      44 -76.1336      45 -76.6951
      46 -76.8554      47 -76.6100      48 -76.6127      49 -76.4164      50 -76.3148
      51 -76.7342      52 -77.0823      53 -76.5089      54 -76.6023      55 -76.4364
      56 -76.5776      57 -76.7602      58 -76.9295      59 -76.7860      60 -76.6778
      61 -76.3544      62 -76.4587      63 -76.3364      64 -76.9442      65 -76.4799
      66 -77.0239      67 -76.5525      68 -76.0109      69 -76.6774      70 -77.0795
      71 -76.5713      72 -76.7772      73 -12.7366      74 -12.7578      75 -12.8221
      76 -12.8110      77 -56.8966      78 -57.1031      79 -56.9737      80 -57.0626
      81 -57.1679      82 -57.0098      83 -56.9886      84 -57.0112      85 -56.8063
      86 -57.3105      87 -57.0880      88 -57.0530      89 -56.8055      90 -57.1797
      91 -56.9561      92 -57.0924      93 -57.1197      94 -57.0488      95 -56.9656
      96 -57.2334      97 -56.6187      98 -57.4023      99 -57.0751     100 -57.1852
     101 -79.3652     102 -79.5022     103 -79.4693     104 -79.9183     105 -79.4720
     106 -79.4888     107 -79.4872     108 -79.8923     109 -75.0903     110 -75.4511
     111 -75.5868     112 -75.6063     113 -75.0732     114 -75.3428     115 -75.3640
     116 -75.4641     117 -91.7620     118 -91.8129     119 -91.6026
```

The point-charge model gives +0.107 eV for the images. Beyond 5.82 Å the 65 far atoms' potentials differ from the model's by +0.188 V, with a scatter of 0.027 V. So E_corr = 0.107 − (−1)(0.188) = +0.295 eV.

E_defect − E_perfect = −1727.5592 − (−1785.1356) = 57.576 eV.

With the second sampling of k the same atoms gave this.

```
   1 F= -.17275553E+04 E0= -.17275553E+04  d E =-.557520E-13
```

There the difference is −1727.5553 − (−1785.1307) = 57.575 eV. The error bar is √(0.001² + 0.027² + 0.001²), which is rounded to 0.03 eV.

Against the pure elements, with E_F = 0, E_f = 57.576 + (0.295) + (−52.815) + (−1)(1.759) = 3.30 ± 0.03 eV. It becomes 3.30 + (−1.46) = 1.83 eV when fixed by the rival phases.

##### Its transition levels

Its lowest states cross where E_F = (3.30 − (2.49))/1 = 0.81 eV, from 0 to −1.

#### The Tl interstitial, from void 5

##### Charge +1

VASP printed this energy after each step of the relaxation, in eV, and then these last iterations.

```
   1 F= -.18425818E+04 E0= -.18425818E+04  d E =-.326001E-27
   1 F= -.18424662E+04 E0= -.18424662E+04  d E =-.184247E+04
   2 F= -.18427152E+04 E0= -.18427152E+04  d E =-.184272E+04
   3 F= -.18427116E+04 E0= -.18427116E+04  d E =-.184271E+04
   4 F= -.18427447E+04 E0= -.18427447E+04  d E =-.184274E+04
   5 F= -.18427421E+04 E0= -.18427421E+04  d E =-.184274E+04
   6 F= -.18427497E+04 E0= -.18427497E+04  d E =-.184275E+04
   7 F= -.18427492E+04 E0= -.18427492E+04  d E =-.184275E+04
   8 F= -.18427506E+04 E0= -.18427506E+04  d E =-.184275E+04
   1 F= -.18427498E+04 E0= -.18427498E+04  d E =-.380999E-28

       N       E                     dE             d eps       ncg     rms          rms(c)
...
DAV:   4    -0.184275099262E+04    0.28340E-01   -0.20516E-01  1424   0.133E+00    0.769E-01
DAV:   5    -0.184275144394E+04   -0.45132E-03   -0.95341E-02  1416   0.719E-01    0.589E-01
DAV:   6    -0.184275049123E+04    0.95271E-03   -0.30871E-02  1376   0.368E-01    0.389E-01
DAV:   7    -0.184274994971E+04    0.54152E-03   -0.14093E-02  1352   0.247E-01    0.213E-01
DAV:   8    -0.184274986345E+04    0.86252E-04   -0.35573E-03  1256   0.138E-01    0.146E-01
DAV:   9    -0.184274978474E+04    0.78715E-04   -0.96968E-04   712   0.836E-02
   1 F= -.18427498E+04 E0= -.18427498E+04  d E =-.380999E-28

  free  energy   TOTEN  =     -1842.74978474 eV
  energy  without entropy=    -1842.74978474  energy(sigma->0) =    -1842.74978474
```

At this charge every ion could keep its nominal one. It started from PET-MAD's structure, slightly shaken. In 10 steps F fell by 0.17 eV, E0 ended at −1842.7498 eV, and the largest force ended at 0.040 eV/Å. Its electrons are even in number, and this run had no unpaired spins. The relaxation and the second sampling of k took 35 min of wall time on 16 CPU cores.

Its atoms are O 1 to 72, K 73 to 76, V 77 to 100, Ag 101 to 108, Au 109 to 116 and Tl 117 to 121. These are the relaxed atoms nearest to the defect, and any others that moved far.

| Atom | From the defect (Å) | Offset x, y, z (Å) | Moved (Å) |
|---|---|---|---|
| Tl121 (the defect's) | 0.00 | 0.00 0.00 0.00 |  |
| O11 | 2.56 | −0.62 −0.80 −2.35 | 0.04 |
| O59 | 2.65 | −1.43 −2.08 0.80 | 0.04 |
| O51 | 2.91 | −1.66 1.78 −1.59 | 0.10 |
| Au109 | 2.95 | 0.10 2.73 1.12 | 0.16 |
| O66 | 2.95 | 0.98 1.39 2.41 | 0.11 |
| O27 | 3.13 | −2.57 0.48 1.72 | 0.08 |
| Au111 | 3.16 | 1.83 −2.01 1.61 | 0.05 |
| O18 | 3.20 | 1.96 2.40 −0.79 | 0.03 |
| Au114 | 3.29 | 2.76 −0.75 −1.62 | 0.05 |
| V80 | 3.62 | −0.01 −2.26 −2.83 | 0.06 |
| Tl119 | 3.65 | 0.83 1.55 −3.20 | 0.30 |
| O4 | 3.66 | 1.66 −2.20 −2.41 | 0.03 |
| O1 | 3.70 | −0.68 −3.33 −1.46 | 0.02 |

VASP's levels round the last filled one were these, in eV.

```
 k-point     1 :       0.2300   -0.2720    0.2500
  band No.  band energies     occupation
    477       1.9666      2.00000
    478       1.9952      2.00000
    479       2.0207      2.00000
    480       2.0606      2.00000
    481       2.3318      2.00000
    482       2.4048      2.00000
    483       3.9802      0.00000
    484       4.0078      0.00000
    485       4.0259      0.00000
    486       4.0697      0.00000
    487       4.0901      0.00000
    488       4.1352      0.00000
```

The mean potential at the atoms differs from the perfect cell's so that −0.193 eV is added to each, and the perfect cell's highest filled level, 2.193 eV, is taken away. The shares are from VASP's projections on the atoms.

| Band | Level (eV) | Filling | Atoms spanned | Largest shares |
|---|---|---|---|---|
| 482 | 0.02 | 1.00 | 5.1 | Au113 43%, Ag104 7%, O68 6% |
| 483 | 1.59 | 0.00 | 14.9 | V98 18%, V93 10%, V90 10% |

VASP's potentials at the atoms were these, in eV.

```
       1 -75.9951       2 -75.8321       3 -76.0739       4 -76.5040       5 -75.9971
       6 -76.2197       7 -76.0819       8 -75.8182       9 -76.2735      10 -76.4136
      11 -76.3109      12 -76.1693      13 -76.0486      14 -75.9079      15 -76.3500
      16 -76.6397      17 -76.0665      18 -76.1644      19 -76.0544      20 -76.1696
      21 -76.3166      22 -76.4832      23 -76.3367      24 -76.2563      25 -76.0363
      26 -76.0403      27 -76.0802      28 -76.5178      29 -76.0700      30 -76.5869
      31 -76.1706      32 -75.8094      33 -76.2490      34 -76.6326      35 -76.2427
      36 -76.3352      37 -76.0144      38 -75.8474      39 -76.0319      40 -76.3886
      41 -76.0212      42 -76.2247      43 -76.0964      44 -75.7847      45 -76.2589
      46 -76.4104      47 -76.1980      48 -76.2028      49 -76.0512      50 -75.9024
      51 -76.3878      52 -76.6905      53 -76.0947      54 -76.1666      55 -76.0128
      56 -76.2454      57 -76.3098      58 -76.4898      59 -76.4015      60 -76.2718
      61 -75.9657      62 -76.0226      63 -76.0405      64 -76.5168      65 -76.0228
      66 -76.5742      67 -76.1731      68 -75.7426      69 -76.2483      70 -76.6671
      71 -76.2410      72 -76.3199      73 -12.2708      74 -12.2483      75 -12.2836
      76 -12.2538      77 -56.5229      78 -56.7532      79 -56.5185      80 -56.8144
      81 -56.7442      82 -56.6500      83 -56.5411      84 -56.7826      85 -56.4266
      86 -56.9755      87 -56.6421      88 -56.7535      89 -56.4745      90 -56.7445
      91 -56.5182      92 -56.6575      93 -56.8043      94 -56.6132      95 -56.5609
      96 -56.8917      97 -56.3656      98 -56.9802      99 -56.6257     100 -56.7593
     101 -78.9829     102 -79.0542     103 -79.0405     104 -79.4449     105 -79.0337
     106 -79.0183     107 -79.0526     108 -79.5287     109 -74.9053     110 -74.9911
     111 -75.3182     112 -75.1626     113 -74.6195     114 -75.1515     115 -75.1864
     116 -75.1989     117 -91.2416     118 -91.3628     119 -91.3842     120 -91.3099
     121 -91.5752
```

The point-charge model gives +0.107 eV for the images. Beyond 5.82 Å the 63 far atoms' potentials differ from the model's by −0.172 V, with a scatter of 0.021 V. So E_corr = 0.107 − (+1)(−0.172) = +0.279 eV.

E_defect − E_perfect = −1842.7498 − (−1785.1356) = −57.614 eV.

With the second sampling of k the same atoms gave this.

```
   1 F= -.18427450E+04 E0= -.18427450E+04  d E =-.217341E-34
```

There the difference is −1842.7450 − (−1785.1307) = −57.614 eV. The error bar is √(0.000² + 0.021² + 0.002²), which is rounded to 0.02 eV.

Against the pure elements, with E_F = 0, E_f = −57.614 + (0.279) − (−52.815) + (+1)(1.759) = −2.76 ± 0.02 eV. It becomes −2.76 − (−1.46) = −1.30 eV when fixed by the rival phases.

##### Charge 0

VASP printed this energy after each step of the relaxation, in eV, and then these last iterations.

```
   1 F= -.18381549E+04 E0= -.18381519E+04  d E =-.613972E-02  mag=    -1.0011
   1 F= -.18383050E+04 E0= -.18383048E+04  d E =-.183831E+04  mag=    -0.9990
   2 F= -.18386248E+04 E0= -.18386248E+04  d E =-.183862E+04  mag=    -0.9990
   3 F= -.18386554E+04 E0= -.18386554E+04  d E =-.183866E+04  mag=    -0.9998
   4 F= -.18388217E+04 E0= -.18388217E+04  d E =-.183882E+04  mag=    -0.9997
   5 F= -.18388187E+04 E0= -.18388187E+04  d E =-.183882E+04  mag=    -0.9998
   6 F= -.18388534E+04 E0= -.18388534E+04  d E =-.183885E+04  mag=    -0.9998
   7 F= -.18388517E+04 E0= -.18388517E+04  d E =-.183885E+04  mag=    -1.0000
   8 F= -.18388593E+04 E0= -.18388593E+04  d E =-.183886E+04  mag=    -0.9998
   9 F= -.18388590E+04 E0= -.18388590E+04  d E =-.183886E+04  mag=    -0.9998
  10 F= -.18388610E+04 E0= -.18388610E+04  d E =-.183886E+04  mag=    -1.0000
  11 F= -.18388569E+04 E0= -.18388569E+04  d E =-.183886E+04  mag=    -1.0000
  12 F= -.18388616E+04 E0= -.18388616E+04  d E =-.183886E+04  mag=    -0.9999
  13 F= -.18388609E+04 E0= -.18388609E+04  d E =-.183886E+04  mag=    -1.0000
  14 F= -.18388620E+04 E0= -.18388620E+04  d E =-.183886E+04  mag=    -1.0000
   1 F= -.18388611E+04 E0= -.18388611E+04  d E =-.888215E-12  mag=    -1.0000

       N       E                     dE             d eps       ncg     rms          rms(c)
...
DAV:   4    -0.183886699997E+04    0.16471E-01   -0.23634E-01  2872   0.114E+00    0.106E+00
DAV:   5    -0.183886281865E+04    0.41813E-02   -0.12379E-01  2696   0.744E-01    0.564E-01
DAV:   6    -0.183886127123E+04    0.15474E-02   -0.28752E-02  2704   0.393E-01    0.384E-01
DAV:   7    -0.183886115424E+04    0.11698E-03   -0.13096E-02  2600   0.221E-01    0.217E-01
DAV:   8    -0.183886116858E+04   -0.14340E-04   -0.44665E-03  2512   0.151E-01    0.166E-01
DAV:   9    -0.183886105139E+04    0.11719E-03   -0.14367E-03  1816   0.957E-02
   1 F= -.18388611E+04 E0= -.18388611E+04  d E =-.888215E-12  mag=    -1.0000

  free  energy   TOTEN  =     -1838.86105139 eV
  energy  without entropy=    -1838.86105139  energy(sigma->0) =    -1838.86105139
```

It has 1 electron more than the nominal charges would give. It started from PET-MAD's structure, with the bonds round one or two ions bent to hold the extra charge, slightly shaken. In 16 steps F fell by 0.71 eV, E0 ended at −1838.8610 eV, and the largest force ended at 0.044 eV/Å. The cell's moment is −1.00 μB. The relaxation and the second sampling of k took 73 min of wall time on 16 CPU cores.

Its atoms are O 1 to 72, K 73 to 76, V 77 to 100, Ag 101 to 108, Au 109 to 116 and Tl 117 to 121. These are the relaxed atoms nearest to the defect, and any others that moved far or hold much spin, with the moments that VASP found in their spheres.

| Atom | From the defect (Å) | Offset x, y, z (Å) | Moved (Å) | Moment (μB) |
|---|---|---|---|---|
| Tl121 (the defect's) | 0.00 | 0.00 0.00 0.00 |  | 0.00 |
| O11 | 2.60 | −0.74 −0.80 −2.37 | 0.04 | 0.00 |
| O59 | 2.69 | −1.53 −2.07 0.76 | 0.05 | 0.00 |
| O66 | 2.91 | 0.76 1.33 2.47 | 0.19 | 0.03 |
| Au109 | 2.91 | −0.01 2.68 1.13 | 0.16 | −0.02 |
| O51 | 2.97 | −1.76 1.78 −1.60 | 0.11 | 0.00 |
| Au111 | 3.10 | 1.73 −2.01 1.60 | 0.03 | 0.00 |
| O18 | 3.16 | 1.85 2.40 −0.88 | 0.06 | 0.01 |
| O27 | 3.22 | −2.68 0.48 1.72 | 0.08 | 0.00 |
| Au114 | 3.23 | 2.66 −0.75 −1.68 | 0.01 | 0.00 |
| Tl119 | 3.63 | 0.68 1.54 −3.21 | 0.28 | 0.00 |
| O4 | 3.64 | 1.55 −2.20 −2.45 | 0.02 | 0.00 |
| V80 | 3.65 | −0.13 −2.26 −2.86 | 0.05 | 0.00 |
| Tl118 | 3.65 | −1.11 −1.01 3.33 | 0.21 | 0.00 |
| V98 | 3.94 | 2.47 1.09 2.88 | 0.03 | −0.74 |
| V90 | 6.25 | 1.58 −0.30 6.04 | 0.03 | −0.11 |

VASP's levels round the last filled one were these, in eV.

```
 spin component 1
 k-point     1 :       0.2300   -0.2720    0.2500
  band No.  band energies     occupation
    477       1.9726      1.00000
    478       2.0010      1.00000
    479       2.0227      1.00000
    480       2.0571      1.00000
    481       2.3672      1.00000
    482       2.4645      1.00000
    483       4.0101      0.00000
    484       4.0374      0.00000
    485       4.0831      0.00000
    486       4.1275      0.00000
    487       4.1489      0.00000
    488       4.1845      0.00000
 spin component 2
 k-point     1 :       0.2300   -0.2720    0.2500
  band No.  band energies     occupation
    478       2.0015      1.00000
    479       2.0227      1.00000
    480       2.0597      1.00000
    481       2.3635      1.00000
    482       2.4349      1.00000
    483       3.7837      1.00000
    484       4.0003      0.00000
    485       4.0280      0.00000
    486       4.0751      0.00000
    487       4.1103      0.00000
    488       4.1349      0.00000
    489       4.1602      0.00000
```

The mean potential at the atoms differs from the perfect cell's so that −0.227 eV is added to each, and the perfect cell's highest filled level, 2.193 eV, is taken away. The shares are from VASP's projections on the atoms.

| Spin | Band | Level (eV) | Filling | Atoms spanned | Largest shares |
|---|---|---|---|---|---|
| up | 482 | 0.04 | 1.00 | 6.2 | Au109 38%, Ag108 9%, O32 5% |
| up | 483 | 1.59 | 0.00 | 12 | V86 21%, V78 12%, V81 12% |
| down | 483 | 1.36 | 1.00 | 3.1 | V98 55%, V90 8%, V82 6% |
| down | 484 | 1.58 | 0.00 | 12.7 | V86 20%, V81 12%, V78 11% |

E_defect − E_perfect = −1838.8610 − (−1785.1356) = −53.725 eV.

With the second sampling of k the same atoms gave this.

```
   1 F= -.18388566E+04 E0= -.18388566E+04  d E =-.515817E-12  mag=    -1.0008
```

There the difference is −1838.8566 − (−1785.1307) = −53.726 eV. The error bar is √(0.000² + 0.002²), which is rounded to 0.01 eV.

Against the pure elements, with E_F = 0, E_f = −53.725 − (−52.815) = −0.91 ± 0.01 eV. It becomes −0.91 − (−1.46) = 0.55 eV when fixed by the rival phases.

##### Charge −1

VASP printed this energy after each step of the relaxation, in eV, and then these last iterations.

```
   1 F= -.18339743E+04 E0= -.18339703E+04  d E =-.801329E-02  mag=     0.0007
   1 F= -.18342845E+04 E0= -.18342828E+04  d E =-.183428E+04  mag=    -0.1796
   2 F= -.18347009E+04 E0= -.18347000E+04  d E =-.183470E+04  mag=    -0.0013
   3 F= -.18347548E+04 E0= -.18347547E+04  d E =-.183475E+04  mag=     0.0004
   4 F= -.18348728E+04 E0= -.18348728E+04  d E =-.183487E+04  mag=    -0.0039
   5 F= -.18348706E+04 E0= -.18348706E+04  d E =-.183487E+04  mag=     0.0012
   6 F= -.18349238E+04 E0= -.18349238E+04  d E =-.183492E+04  mag=     0.0005
   7 F= -.18349197E+04 E0= -.18349197E+04  d E =-.183492E+04  mag=    -0.0020
   8 F= -.18349342E+04 E0= -.18349342E+04  d E =-.183493E+04  mag=     0.0005
   9 F= -.18349315E+04 E0= -.18349315E+04  d E =-.183493E+04  mag=     0.0001
  10 F= -.18349370E+04 E0= -.18349370E+04  d E =-.183494E+04  mag=    -0.0004
  11 F= -.18349365E+04 E0= -.18349365E+04  d E =-.183494E+04  mag=    -0.0005
  12 F= -.18349378E+04 E0= -.18349378E+04  d E =-.183494E+04  mag=    -0.0004
   1 F= -.18349367E+04 E0= -.18349367E+04  d E =-.146511E-13  mag=    -0.0000

       N       E                     dE             d eps       ncg     rms          rms(c)
...
DAV:   5    -0.183494196130E+04    0.10146E-01   -0.25384E-01  2688   0.106E+00    0.871E-01
DAV:   6    -0.183493845272E+04    0.35086E-02   -0.72156E-02  2704   0.597E-01    0.580E-01
DAV:   7    -0.183493710909E+04    0.13436E-02   -0.29335E-02  2672   0.341E-01    0.306E-01
DAV:   8    -0.183493701964E+04    0.89445E-04   -0.10013E-02  2664   0.217E-01    0.231E-01
DAV:   9    -0.183493676575E+04    0.25390E-03   -0.38520E-03  2344   0.145E-01    0.164E-01
DAV:  10    -0.183493673574E+04    0.30006E-04   -0.18937E-03  2040   0.106E-01
   1 F= -.18349367E+04 E0= -.18349367E+04  d E =-.146511E-13  mag=    -0.0000

  free  energy   TOTEN  =     -1834.93673574 eV
  energy  without entropy=    -1834.93673574  energy(sigma->0) =    -1834.93673574
```

It has 2 electrons more than the nominal charges would give. It started from PET-MAD's structure, with the bonds round one or two ions bent to hold the extra charge, slightly shaken. In 14 steps F fell by 0.96 eV, E0 ended at −1834.9367 eV, and the largest force ended at 0.081 eV/Å. The cell's moment is 0.00 μB. The relaxation and the second sampling of k took 92 min of wall time on 16 CPU cores.

Its atoms are O 1 to 72, K 73 to 76, V 77 to 100, Ag 101 to 108, Au 109 to 116 and Tl 117 to 121. These are the relaxed atoms nearest to the defect, and any others that moved far or hold much spin, with the moments that VASP found in their spheres.

| Atom | From the defect (Å) | Offset x, y, z (Å) | Moved (Å) | Moment (μB) |
|---|---|---|---|---|
| Tl121 (the defect's) | 0.00 | 0.00 0.00 0.00 |  | 0.00 |
| O11 | 2.59 | −0.71 −0.71 −2.39 | 0.05 | 0.00 |
| O59 | 2.64 | −1.54 −1.99 0.81 | 0.03 | −0.08 |
| Au109 | 2.93 | 0.00 2.71 1.11 | 0.13 | −0.02 |
| O66 | 2.94 | 0.75 1.38 2.48 | 0.20 | 0.02 |
| O51 | 3.00 | −1.74 1.84 −1.62 | 0.10 | 0.00 |
| Au111 | 3.07 | 1.73 −2.00 1.56 | 0.07 | 0.01 |
| O18 | 3.20 | 1.85 2.46 −0.88 | 0.06 | 0.01 |
| Au114 | 3.24 | 2.68 −0.67 −1.70 | 0.03 | 0.00 |
| O27 | 3.24 | −2.69 0.53 1.73 | 0.07 | 0.00 |
| V80 | 3.60 | −0.11 −2.20 −2.85 | 0.05 | 0.06 |
| Tl118 | 3.62 | −1.09 −0.98 3.31 | 0.18 | 0.00 |
| O4 | 3.62 | 1.58 −2.13 −2.48 | 0.03 | 0.00 |
| Tl119 | 3.64 | 0.67 1.59 −3.21 | 0.28 | 0.00 |
| V96 | 3.66 | −1.02 −3.50 0.36 | 0.03 | 0.81 |
| V98 | 3.96 | 2.46 1.13 2.88 | 0.02 | −0.70 |
| V82 | 4.14 | 3.40 2.34 −0.34 | 0.04 | −0.10 |
| V90 | 6.26 | 1.58 −0.24 6.05 | 0.02 | −0.12 |

VASP's levels round the last filled one were these, in eV.

```
 spin component 1
 k-point     1 :       0.2300   -0.2720    0.2500
  band No.  band energies     occupation
    478       2.0173      1.00000
    479       2.0479      1.00000
    480       2.1352      1.00000
    481       2.4010      1.00000
    482       2.5018      1.00000
    483       3.8004      1.00000
    484       4.0098      0.00000
    485       4.0384      0.00000
    486       4.0954      0.00000
    487       4.1376      0.00000
    488       4.1848      0.00000
    489       4.2133      0.00000
 spin component 2
 k-point     1 :       0.2300   -0.2720    0.2500
  band No.  band energies     occupation
    478       2.0190      1.00000
    479       2.0515      1.00000
    480       2.1616      1.00000
    481       2.4096      1.00000
    482       2.5038      1.00000
    483       3.7942      1.00000
    484       4.0174      0.00000
    485       4.0374      0.00000
    486       4.1015      0.00000
    487       4.1363      0.00000
    488       4.1729      0.00000
    489       4.1802      0.00000
```

The mean potential at the atoms differs from the perfect cell's so that −0.259 eV is added to each, and the perfect cell's highest filled level, 2.193 eV, is taken away. The shares are from VASP's projections on the atoms.

| Spin | Band | Level (eV) | Filling | Atoms spanned | Largest shares |
|---|---|---|---|---|---|
| up | 483 | 1.35 | 1.00 | 2.7 | V96 60%, O52 8%, V100 6% |
| up | 484 | 1.56 | 0.00 | 10 | V86 25%, V78 14%, V81 9% |
| down | 483 | 1.34 | 1.00 | 3.4 | V98 52%, V90 9%, V82 7% |
| down | 484 | 1.56 | 0.00 | 12.4 | V86 21%, V78 12%, V84 8% |

VASP's potentials at the atoms were these, in eV.

```
       1 -75.8110       2 -75.8177       3 -76.0802       4 -76.4287       5 -76.0233
       6 -76.2452       7 -76.0850       8 -75.8659       9 -76.2442      10 -76.4101
      11 -76.1379      12 -76.1849      13 -76.0661      14 -75.9027      15 -76.3384
      16 -76.7001      17 -76.0528      18 -76.0868      19 -76.0399      20 -76.1647
      21 -76.3040      22 -76.3350      23 -76.3862      24 -76.2549      25 -76.0001
      26 -76.0519      27 -76.0649      28 -76.5523      29 -76.0758      30 -76.6125
      31 -76.2063      32 -75.7986      33 -76.2746      34 -76.6643      35 -76.2343
      36 -76.3612      37 -76.0365      38 -75.8788      39 -76.0478      40 -76.4205
      41 -75.7868      42 -76.0761      43 -76.0605      44 -75.7319      45 -76.2822
      46 -76.2402      47 -76.2286      48 -76.2025      49 -75.8551      50 -75.8651
      51 -76.3124      52 -75.7328      53 -76.0261      54 -76.1873      55 -75.9794
      56 -76.1589      57 -76.3709      58 -76.4565      59 -75.9495      60 -76.2787
      61 -75.9458      62 -76.0196      63 -76.0446      64 -76.4289      65 -75.8353
      66 -75.6481      67 -76.0852      68 -75.7171      69 -76.2159      70 -76.3493
      71 -76.0744      72 -76.3217      73 -12.4055      74 -12.3930      75 -12.2727
      76 -12.2487      77 -56.5123      78 -56.7644      79 -56.5237      80 -56.6231
      81 -56.7196      82 -56.4758      83 -56.5196      84 -56.8295      85 -56.3878
      86 -56.9755      87 -56.6484      88 -56.7621      89 -56.4808      90 -56.4692
      91 -56.5147      92 -56.6885      93 -56.7131      94 -56.6188      95 -56.5366
      96 -55.4535      97 -56.3581      98 -55.7754      99 -56.6232     100 -56.5342
     101 -78.9941     102 -79.0547     103 -79.0356     104 -79.3761     105 -79.0351
     106 -79.0736     107 -79.1011     108 -79.5440     109 -74.7000     110 -75.0380
     111 -75.1356     112 -75.1212     113 -74.6194     114 -75.1665     115 -75.2655
     116 -75.2531     117 -91.3240     118 -91.3248     119 -91.4263     120 -91.4494
     121 -91.5071
```

The point-charge model gives +0.107 eV for the images. Beyond 5.82 Å the 62 far atoms' potentials differ from the model's by −0.240 V, with a scatter of 0.062 V. So E_corr = 0.107 − (−1)(−0.240) = −0.133 eV.

E_defect − E_perfect = −1834.9367 − (−1785.1356) = −49.801 eV.

With the second sampling of k the same atoms gave this.

```
   1 F= -.18349280E+04 E0= -.18349280E+04  d E =-.567790E-13  mag=     0.0000
```

There the difference is −1834.9280 − (−1785.1307) = −49.797 eV. The error bar is √(0.004² + 0.062² + 0.002²), which is rounded to 0.06 eV.

Against the pure elements, with E_F = 0, E_f = −49.801 + (−0.133) − (−52.815) + (−1)(1.759) = 1.12 ± 0.06 eV. It becomes 1.12 − (−1.46) = 2.58 eV when fixed by the rival phases.

##### Its transition levels

Its lowest states cross where E_F = (−0.91 − (−2.76))/1 = 1.85 eV, from +1 to 0 and E_F = (1.12 − (−0.91))/1 = 2.03 eV, from 0 to −1.

#### The Tl-on-K antisite, on site K1

##### Charge +2, started with one Tl oxidised by two

VASP printed this energy after each step of the relaxation, in eV, and then these last iterations.

```
   1 F= -.18301319E+04 E0= -.18301319E+04  d E =-.981480E-06
   1 F= -.18336702E+04 E0= -.18336700E+04  d E =-.183367E+04
   2 F= -.18331790E+04 E0= -.18331781E+04  d E =-.183318E+04
   3 F= -.18339960E+04 E0= -.18339957E+04  d E =-.183400E+04
   4 F= -.18344500E+04 E0= -.18344494E+04  d E =-.183445E+04
   5 F= -.18345951E+04 E0= -.18345949E+04  d E =-.183460E+04
   6 F= -.18346828E+04 E0= -.18346827E+04  d E =-.183468E+04
   7 F= -.18348087E+04 E0= -.18348087E+04  d E =-.183481E+04
   8 F= -.18348402E+04 E0= -.18348401E+04  d E =-.183484E+04
   9 F= -.18348077E+04 E0= -.18348076E+04  d E =-.183481E+04
  10 F= -.18349523E+04 E0= -.18349523E+04  d E =-.183495E+04
  11 F= -.18349783E+04 E0= -.18349783E+04  d E =-.183498E+04
  12 F= -.18350720E+04 E0= -.18350720E+04  d E =-.183507E+04
  13 F= -.18350904E+04 E0= -.18350904E+04  d E =-.183509E+04
  14 F= -.18351484E+04 E0= -.18351484E+04  d E =-.183515E+04
  15 F= -.18350901E+04 E0= -.18350901E+04  d E =-.183509E+04
  16 F= -.18351893E+04 E0= -.18351893E+04  d E =-.183519E+04
  17 F= -.18351994E+04 E0= -.18351994E+04  d E =-.183520E+04
  18 F= -.18352108E+04 E0= -.18352108E+04  d E =-.183521E+04
  19 F= -.18352023E+04 E0= -.18352023E+04  d E =-.183520E+04
  20 F= -.18352207E+04 E0= -.18352207E+04  d E =-.183522E+04
  21 F= -.18352164E+04 E0= -.18352164E+04  d E =-.183522E+04
  22 F= -.18352236E+04 E0= -.18352236E+04  d E =-.183522E+04
  23 F= -.18352141E+04 E0= -.18352141E+04  d E =-.183521E+04
  24 F= -.18352283E+04 E0= -.18352283E+04  d E =-.183523E+04
  25 F= -.18352268E+04 E0= -.18352268E+04  d E =-.183523E+04
  26 F= -.18352293E+04 E0= -.18352293E+04  d E =-.183523E+04
   1 F= -.18352281E+04 E0= -.18352281E+04  d E =-.607192E-12

       N       E                     dE             d eps       ncg     rms          rms(c)
...
DAV:   4    -0.183523126151E+04    0.41850E-01   -0.25485E-01  1408   0.151E+00    0.789E-01
DAV:   5    -0.183523083121E+04    0.43030E-03   -0.11887E-01  1384   0.802E-01    0.596E-01
DAV:   6    -0.183522908474E+04    0.17465E-02   -0.33961E-02  1344   0.373E-01    0.381E-01
DAV:   7    -0.183522841052E+04    0.67422E-03   -0.14421E-02  1328   0.262E-01    0.204E-01
DAV:   8    -0.183522828611E+04    0.12441E-03   -0.37155E-03  1256   0.141E-01    0.150E-01
DAV:   9    -0.183522814011E+04    0.14600E-03   -0.11744E-03   784   0.887E-02
   1 F= -.18352281E+04 E0= -.18352281E+04  d E =-.607192E-12

  free  energy   TOTEN  =     -1835.22814011 eV
  energy  without entropy=    -1835.22814011  energy(sigma->0) =    -1835.22814011
```

It started from the atoms of charge 0, with that cation's neighbours drawn in. In 28 steps F fell by 5.10 eV, E0 ended at −1835.2281 eV, and the largest force ended at 0.070 eV/Å. Its electrons are even in number, and this run had no unpaired spins. The relaxation and the second sampling of k took 89 min of wall time on 16 CPU cores.

Its atoms are O 1 to 72, K 73 to 75, V 76 to 99, Ag 100 to 107, Au 108 to 115 and Tl 116 to 120. These are the relaxed atoms nearest to the defect, and any others that moved far.

| Atom | From the defect (Å) | Offset x, y, z (Å) | Moved (Å) |
|---|---|---|---|
| Tl118 (the defect's) | 0.00 | 0.00 0.00 0.00 | 0.05 |
| O38 | 2.71 | 1.63 −0.83 2.00 | 0.10 |
| O28 | 2.76 | −0.27 2.58 −0.92 | 0.08 |
| O62 | 2.80 | 2.41 0.70 −1.25 | 0.03 |
| O8 | 2.83 | −2.40 −1.02 1.10 | 0.14 |
| O32 | 2.84 | −1.26 0.15 −2.55 | 0.64 |
| O4 | 2.88 | −1.16 1.24 2.33 | 0.11 |
| O42 | 2.97 | 0.19 −2.81 0.93 | 0.11 |
| O25 | 3.01 | −2.63 1.47 0.00 | 0.16 |
| O66 | 3.11 | 1.15 −1.25 −2.61 | 0.09 |
| O41 | 3.19 | 2.57 −1.87 −0.21 | 0.06 |
| V87 | 3.53 | −1.97 2.62 −1.31 | 0.11 |
| V89 | 3.54 | 1.80 −2.81 1.19 | 0.06 |
| V79 | 3.61 | −2.84 1.21 1.87 | 0.05 |
| Au108 | 3.86 | 0.28 0.04 −3.85 | 0.08 |
| O18 | 5.47 | 1.81 −0.08 −5.16 | 0.62 |

VASP's levels round the last filled one were these, in eV.

```
 k-point     1 :       0.2300   -0.2720    0.2500
  band No.  band energies     occupation
    473       1.8985      2.00000
    474       1.9239      2.00000
    475       1.9940      2.00000
    476       2.0082      2.00000
    477       2.0730      2.00000
    478       2.3756      2.00000
    479       2.9462      0.00000
    480       3.7984      0.00000
    481       3.8292      0.00000
    482       3.8908      0.00000
    483       3.9386      0.00000
    484       3.9826      0.00000
```

The mean potential at the atoms differs from the perfect cell's so that −0.091 eV is added to each, and the perfect cell's highest filled level, 2.193 eV, is taken away. The shares are from VASP's projections on the atoms.

| Band | Level (eV) | Filling | Atoms spanned | Largest shares |
|---|---|---|---|---|
| 478 | 0.09 | 1.00 | 4.1 | Au112 48%, O68 7%, Ag103 5% |
| 479 | 0.66 | 0.00 | 8.2 | Au108 28%, V84 10%, V81 9% |

The orbital that holds the hole, or part of it, spans 8.2 atoms and lies near the valence band's edge, so the hole has gone to the band. From this start the defect doesn't localise that carrier, so this isn't counted as a charge state of its own. The carrier is taken as free, which leaves out any weaker binding.

##### Charge 0

VASP printed this energy after each step of the relaxation, in eV, and then these last iterations.

```
   1 F= -.18298180E+04 E0= -.18298180E+04  d E =-.579520E-40
   1 F= -.18296708E+04 E0= -.18296708E+04  d E =-.182967E+04
   2 F= -.18299322E+04 E0= -.18299322E+04  d E =-.182993E+04
   3 F= -.18299364E+04 E0= -.18299364E+04  d E =-.182994E+04
   4 F= -.18299578E+04 E0= -.18299578E+04  d E =-.182996E+04
   5 F= -.18299562E+04 E0= -.18299562E+04  d E =-.182996E+04
   6 F= -.18299605E+04 E0= -.18299605E+04  d E =-.182996E+04
   7 F= -.18299601E+04 E0= -.18299601E+04  d E =-.182996E+04
   8 F= -.18299608E+04 E0= -.18299608E+04  d E =-.182996E+04
   1 F= -.18299603E+04 E0= -.18299603E+04  d E =-.547201E-41
   1 F= -.18299609E+04 E0= -.18299609E+04  d E =-.285634E-40

       N       E                     dE             d eps       ncg     rms          rms(c)
...
DAV:   2    -0.182997029674E+04    0.17838E-01   -0.15727E-01  1232   0.120E+00    0.837E-01
DAV:   3    -0.182996385580E+04    0.64409E-02   -0.57457E-02  1392   0.606E-01    0.507E-01
DAV:   4    -0.182996168933E+04    0.21665E-02   -0.30269E-02  1376   0.470E-01    0.303E-01
DAV:   5    -0.182996107528E+04    0.61405E-03   -0.10486E-02  1352   0.264E-01    0.192E-01
DAV:   6    -0.182996102073E+04    0.54550E-04   -0.51471E-03  1248   0.141E-01    0.138E-01
DAV:   7    -0.182996088101E+04    0.13972E-03   -0.13870E-03   920   0.929E-02
   1 F= -.18299609E+04 E0= -.18299609E+04  d E =-.285634E-40

  free  energy   TOTEN  =     -1829.96088101 eV
  energy  without entropy=    -1829.96088101  energy(sigma->0) =    -1829.96088101
```

At this charge every ion could keep its nominal one. It started from PET-MAD's structure, slightly shaken. In 11 steps F fell by 0.14 eV, E0 ended at −1829.9609 eV, and the largest force ended at 0.018 eV/Å. Its electrons are even in number, and this run had no unpaired spins. The relaxation and the second sampling of k took 36 min of wall time on 16 CPU cores.

Its atoms are O 1 to 72, K 73 to 75, V 76 to 99, Ag 100 to 107, Au 108 to 115 and Tl 116 to 120. These are the relaxed atoms nearest to the defect, and any others that moved far.

| Atom | From the defect (Å) | Offset x, y, z (Å) | Moved (Å) |
|---|---|---|---|
| Tl118 (the defect's) | 0.00 | 0.00 0.00 0.00 | 0.03 |
| O32 | 2.63 | −1.67 0.26 −2.02 | 0.02 |
| O38 | 2.71 | 1.59 −0.78 2.06 | 0.04 |
| O28 | 2.73 | −0.35 2.56 −0.88 | 0.04 |
| O62 | 2.79 | 2.41 0.70 −1.23 | 0.03 |
| O8 | 2.81 | −2.42 −0.97 1.03 | 0.03 |
| O4 | 2.90 | −1.22 1.28 2.31 | 0.05 |
| O42 | 2.94 | 0.21 −2.77 0.96 | 0.05 |
| O66 | 3.04 | 1.13 −1.21 −2.55 | 0.05 |
| O25 | 3.18 | −2.78 1.53 0.07 | 0.01 |
| O41 | 3.19 | 2.59 −1.85 −0.18 | 0.03 |
| V87 | 3.51 | −2.04 2.53 −1.31 | 0.02 |
| V89 | 3.55 | 1.82 −2.79 1.22 | 0.02 |
| K75 | 3.61 | −0.92 −1.30 3.24 | 0.01 |

VASP's levels round the last filled one were these, in eV.

```
 k-point     1 :       0.2300   -0.2720    0.2500
  band No.  band energies     occupation
    474       1.9359      2.00000
    475       1.9668      2.00000
    476       1.9847      2.00000
    477       2.0293      2.00000
    478       2.3077      2.00000
    479       2.3407      2.00000
    480       3.9424      0.00000
    481       3.9859      0.00000
    482       3.9884      0.00000
    483       4.0350      0.00000
    484       4.0673      0.00000
    485       4.0883      0.00000
```

The mean potential at the atoms differs from the perfect cell's so that −0.146 eV is added to each, and the perfect cell's highest filled level, 2.193 eV, is taken away. The shares are from VASP's projections on the atoms.

| Band | Level (eV) | Filling | Atoms spanned | Largest shares |
|---|---|---|---|---|
| 479 | 0.00 | 1.00 | 8.7 | Au112 25%, Au108 20%, Ag103 4% |
| 480 | 1.60 | 0.00 | 19.1 | V85 14%, V77 9%, V93 7% |

E_defect − E_perfect = −1829.9609 − (−1785.1356) = −44.825 eV.

With the second sampling of k the same atoms gave this.

```
   1 F= -.18299568E+04 E0= -.18299568E+04  d E =-.414983E-11
```

There the difference is −1829.9568 − (−1785.1307) = −44.826 eV. The error bar is √(0.001² + 0.001²), which is rounded to 0.01 eV.

Against the pure elements, with E_F = 0, E_f = −44.825 + (−5.710) − (−52.815) = 2.28 ± 0.01 eV. It becomes 2.28 + (−3.69) − (−1.46) = 0.06 eV when fixed by the rival phases.

##### Charge −1

VASP printed this energy after each step of the relaxation, in eV, and then these last iterations.

```
   1 F= -.18247859E+04 E0= -.18247827E+04  d E =-.639182E-02  mag=    -1.0001
   1 F= -.18238460E+04 E0= -.18238453E+04  d E =-.182385E+04  mag=    -0.9988
   2 F= -.18258011E+04 E0= -.18257973E+04  d E =-.182580E+04  mag=    -1.0004
   3 F= -.18257839E+04 E0= -.18257803E+04  d E =-.182578E+04  mag=    -0.9998
   4 F= -.18260683E+04 E0= -.18260683E+04  d E =-.182607E+04  mag=    -0.9997
   5 F= -.18260738E+04 E0= -.18260738E+04  d E =-.182607E+04  mag=    -1.0000
   6 F= -.18261441E+04 E0= -.18261441E+04  d E =-.182614E+04  mag=    -1.0003
   7 F= -.18261421E+04 E0= -.18261421E+04  d E =-.182614E+04  mag=    -1.0005
   8 F= -.18261573E+04 E0= -.18261573E+04  d E =-.182616E+04  mag=    -0.9997
   9 F= -.18261567E+04 E0= -.18261567E+04  d E =-.182616E+04  mag=    -1.0000
  10 F= -.18261599E+04 E0= -.18261599E+04  d E =-.182616E+04  mag=    -1.0000
  11 F= -.18261596E+04 E0= -.18261596E+04  d E =-.182616E+04  mag=    -1.0001
  12 F= -.18261605E+04 E0= -.18261605E+04  d E =-.182616E+04  mag=    -0.9999
   1 F= -.18261600E+04 E0= -.18261600E+04  d E =-.833447E-23  mag=    -1.0000

       N       E                     dE             d eps       ncg     rms          rms(c)
...
DAV:   4    -0.182616340931E+04    0.15444E-01   -0.13948E-01  2768   0.105E+00    0.624E-01
DAV:   5    -0.182616191431E+04    0.14950E-02   -0.64960E-02  2720   0.611E-01    0.509E-01
DAV:   6    -0.182616078585E+04    0.11285E-02   -0.27758E-02  2640   0.325E-01    0.330E-01
DAV:   7    -0.182616023310E+04    0.55275E-03   -0.11500E-02  2568   0.227E-01    0.193E-01
DAV:   8    -0.182616002742E+04    0.20568E-03   -0.28197E-03  2384   0.125E-01    0.117E-01
DAV:   9    -0.182615995722E+04    0.70200E-04   -0.63130E-04  1152   0.828E-02
   1 F= -.18261600E+04 E0= -.18261600E+04  d E =-.833447E-23  mag=    -1.0000

  free  energy   TOTEN  =     -1826.15995722 eV
  energy  without entropy=    -1826.15995722  energy(sigma->0) =    -1826.15995722
```

It has 1 electron more than the nominal charges would give. It started from the perfect crystal's positions, with the bonds round one or two ions bent to hold the extra charge, slightly shaken. In 14 steps F fell by 1.37 eV, E0 ended at −1826.1600 eV, and the largest force ended at 0.042 eV/Å. The cell's moment is −1.00 μB. The relaxation and the second sampling of k took 89 min of wall time on 16 CPU cores.

Its atoms are O 1 to 72, K 73 to 75, V 76 to 99, Ag 100 to 107, Au 108 to 115 and Tl 116 to 120. These are the relaxed atoms nearest to the defect, and any others that moved far or hold much spin, with the moments that VASP found in their spheres.

| Atom | From the defect (Å) | Offset x, y, z (Å) | Moved (Å) | Moment (μB) |
|---|---|---|---|---|
| Tl118 (the defect's) | 0.00 | 0.00 0.00 0.00 | 0.02 | 0.00 |
| O32 | 2.62 | −1.68 0.27 −1.99 | 0.03 | 0.00 |
| O38 | 2.71 | 1.57 −0.78 2.07 | 0.05 | 0.00 |
| O28 | 2.74 | −0.35 2.56 −0.89 | 0.03 | 0.00 |
| O62 | 2.79 | 2.41 0.63 −1.26 | 0.12 | 0.03 |
| O8 | 2.80 | −2.43 −0.95 1.02 | 0.02 | 0.00 |
| O4 | 2.90 | −1.22 1.29 2.29 | 0.03 | 0.00 |
| O42 | 2.92 | 0.20 −2.75 0.94 | 0.05 | 0.00 |
| O66 | 3.08 | 1.07 −1.23 −2.61 | 0.10 | 0.07 |
| O25 | 3.20 | −2.79 1.56 0.07 | 0.03 | 0.00 |
| O41 | 3.26 | 2.62 −1.93 −0.14 | 0.15 | 0.01 |
| V87 | 3.52 | −2.05 2.54 −1.31 | 0.01 | 0.00 |
| V89 | 3.56 | 1.82 −2.81 1.21 | 0.06 | −0.03 |
| V97 | 3.58 | 2.66 −1.37 −1.97 | 0.05 | −0.80 |
| V98 | 4.08 | 3.81 1.34 −0.53 | 0.04 | −0.13 |

VASP's levels round the last filled one were these, in eV.

```
 spin component 1
 k-point     1 :       0.2300   -0.2720    0.2500
  band No.  band energies     occupation
    474       1.9892      1.00000
    475       2.0639      1.00000
    476       2.1617      1.00000
    477       2.2450      1.00000
    478       2.3142      1.00000
    479       2.3671      1.00000
    480       3.9551      0.00000
    481       3.9948      0.00000
    482       4.0401      0.00000
    483       4.0824      0.00000
    484       4.1047      0.00000
    485       4.1270      0.00000
 spin component 2
 k-point     1 :       0.2300   -0.2720    0.2500
  band No.  band energies     occupation
    475       2.0524      1.00000
    476       2.1276      1.00000
    477       2.1709      1.00000
    478       2.3109      1.00000
    479       2.3650      1.00000
    480       3.6060      1.00000
    481       3.9502      0.00000
    482       3.9900      0.00000
    483       4.0285      0.00000
    484       4.0696      0.00000
    485       4.0898      0.00000
    486       4.1182      0.00000
```

The mean potential at the atoms differs from the perfect cell's so that −0.181 eV is added to each, and the perfect cell's highest filled level, 2.193 eV, is taken away. The shares are from VASP's projections on the atoms.

| Spin | Band | Level (eV) | Filling | Atoms spanned | Largest shares |
|---|---|---|---|---|---|
| up | 479 | −0.01 | 1.00 | 4.9 | Au108 43%, Ag107 7%, O32 5% |
| up | 480 | 1.58 | 0.00 | 11 | V85 23%, V77 12%, V80 11% |
| down | 480 | 1.23 | 1.00 | 3 | V97 56%, O70 8%, V98 8% |
| down | 481 | 1.58 | 0.00 | 11.8 | V85 22%, V77 11%, V80 11% |

VASP's potentials at the atoms were these, in eV.

```
       1 -76.0762       2 -75.9509       3 -76.1136       4 -76.5163       5 -76.0797
       6 -76.2761       7 -76.1696       8 -75.8922       9 -76.3671      10 -76.4841
      11 -76.2973      12 -76.2994      13 -76.0988      14 -75.9387      15 -76.3989
      16 -76.7149      17 -76.0971      18 -76.0724      19 -76.0829      20 -76.2229
      21 -76.3956      22 -76.3832      23 -76.4088      24 -76.2971      25 -76.0464
      26 -76.1142      27 -76.1322      28 -76.6471      29 -76.1406      30 -76.6707
      31 -76.2577      32 -75.8858      33 -76.3565      34 -76.7222      35 -76.3257
      36 -76.4194      37 -76.0894      38 -75.9388      39 -76.0930      40 -76.4940
      41 -75.8374      42 -76.1523      43 -76.1038      44 -75.7810      45 -76.3163
      46 -76.3016      47 -76.2998      48 -76.2064      49 -76.0977      50 -75.9787
      51 -76.4054      52 -76.6601      53 -76.0949      54 -76.2330      55 -76.0551
      56 -76.2186      57 -76.4045      58 -76.5448      59 -76.3722      60 -76.3384
      61 -76.0784      62 -76.1503      63 -76.0827      64 -76.5768      65 -75.8829
      66 -76.3063      67 -76.0953      68 -75.7454      69 -76.3249      70 -75.5987
      71 -76.2762      72 -76.4331      73 -12.4633      74 -12.4495      75 -12.4399
      76 -56.5205      77 -56.7938      78 -56.6174      79 -56.7394      80 -56.7892
      81 -56.5000      82 -56.5442      83 -56.8640      84 -56.4403      85 -57.0530
      86 -56.7059      87 -56.8193      88 -56.5116      89 -56.5946      90 -56.5208
      91 -56.7714      92 -56.7857      93 -56.6861      94 -56.6026      95 -56.7792
      96 -56.4145      97 -55.7692      98 -56.6383      99 -56.7933     100 -78.8910
     101 -79.1034     102 -78.9673     103 -79.5445     104 -79.1055     105 -79.0864
     106 -79.1463     107 -79.5145     108 -74.6454     109 -75.0907     110 -75.0279
     111 -75.1737     112 -74.7240     113 -75.0386     114 -75.2439     115 -75.2301
     116 -91.3775     117 -91.3710     118 -90.8917     119 -91.3586     120 -91.4206
```

The point-charge model gives +0.107 eV for the images. Beyond 5.82 Å the 62 far atoms' potentials differ from the model's by −0.191 V, with a scatter of 0.051 V. So E_corr = 0.107 − (−1)(−0.191) = −0.084 eV.

E_defect − E_perfect = −1826.1600 − (−1785.1356) = −41.024 eV.

With the second sampling of k the same atoms gave this.

```
   1 F= -.18261551E+04 E0= -.18261551E+04  d E =-.409001E-12  mag=    -0.9991
```

There the difference is −1826.1551 − (−1785.1307) = −41.024 eV. The error bar is √(0.000² + 0.051² + 0.001²), which is rounded to 0.05 eV.

Against the pure elements, with E_F = 0, E_f = −41.024 + (−0.084) + (−5.710) − (−52.815) + (−1)(1.759) = 4.24 ± 0.05 eV. It becomes 4.24 + (−3.69) − (−1.46) = 2.01 eV when fixed by the rival phases.

##### Charge −2

VASP printed this energy after each step of the relaxation, in eV, and then these last iterations.

```
   1 F= -.18203059E+04 E0= -.18203009E+04  d E =-.998887E-02  mag=     1.3011
   1 F= -.18202017E+04 E0= -.18201999E+04  d E =-.182020E+04  mag=     1.9969
   2 F= -.18215214E+04 E0= -.18215191E+04  d E =-.182152E+04  mag=    -0.3934
   3 F= -.18217562E+04 E0= -.18217562E+04  d E =-.182176E+04  mag=    -0.1763
   4 F= -.18221004E+04 E0= -.18221004E+04  d E =-.182210E+04  mag=    -0.0530
   5 F= -.18221084E+04 E0= -.18221084E+04  d E =-.182211E+04  mag=    -0.0045
   6 F= -.18221902E+04 E0= -.18221902E+04  d E =-.182219E+04  mag=     0.0018
   7 F= -.18221895E+04 E0= -.18221895E+04  d E =-.182219E+04  mag=    -0.0000
   8 F= -.18222075E+04 E0= -.18222075E+04  d E =-.182221E+04  mag=    -0.0006
   9 F= -.18222079E+04 E0= -.18222079E+04  d E =-.182221E+04  mag=     0.0006
  10 F= -.18222151E+04 E0= -.18222151E+04  d E =-.182222E+04  mag=     0.0005
  11 F= -.18222152E+04 E0= -.18222152E+04  d E =-.182222E+04  mag=    -0.0006
  12 F= -.18222175E+04 E0= -.18222175E+04  d E =-.182222E+04  mag=    -0.0002
   1 F= -.18222164E+04 E0= -.18222164E+04  d E =-.348205E-24  mag=     0.0000

       N       E                     dE             d eps       ncg     rms          rms(c)
...
DAV:   5    -0.182222027521E+04    0.11258E-01   -0.17668E-01  2696   0.903E-01    0.772E-01
DAV:   6    -0.182221807512E+04    0.22001E-02   -0.64740E-02  2720   0.526E-01    0.546E-01
DAV:   7    -0.182221720973E+04    0.86538E-03   -0.30064E-02  2696   0.360E-01    0.378E-01
DAV:   8    -0.182221648311E+04    0.72662E-03   -0.99445E-03  2624   0.219E-01    0.188E-01
DAV:   9    -0.182221647781E+04    0.53046E-05   -0.34524E-03  2408   0.127E-01    0.163E-01
DAV:  10    -0.182221642939E+04    0.48413E-04   -0.11361E-03  1560   0.932E-02
   1 F= -.18222164E+04 E0= -.18222164E+04  d E =-.348205E-24  mag=     0.0000

  free  energy   TOTEN  =     -1822.21642939 eV
  energy  without entropy=    -1822.21642939  energy(sigma->0) =    -1822.21642939
```

It has 2 electrons more than the nominal charges would give. It started from the perfect crystal's positions, with the bonds round one or two ions bent to hold the extra charge, slightly shaken. In 14 steps F fell by 1.91 eV, E0 ended at −1822.2164 eV, and the largest force ended at 0.052 eV/Å. The cell's moment is 0.00 μB. The relaxation and the second sampling of k took 121 min of wall time on 16 CPU cores.

Its atoms are O 1 to 72, K 73 to 75, V 76 to 99, Ag 100 to 107, Au 108 to 115 and Tl 116 to 120. These are the relaxed atoms nearest to the defect, and any others that moved far or hold much spin, with the moments that VASP found in their spheres.

| Atom | From the defect (Å) | Offset x, y, z (Å) | Moved (Å) | Moment (μB) |
|---|---|---|---|---|
| Tl118 (the defect's) | 0.00 | 0.00 0.00 0.00 | 0.05 | 0.00 |
| O32 | 2.62 | −1.68 0.31 −1.99 | 0.05 | 0.00 |
| O28 | 2.72 | −0.35 2.56 −0.85 | 0.03 | 0.00 |
| O38 | 2.74 | 1.62 −0.85 2.04 | 0.13 | 0.04 |
| O62 | 2.80 | 2.41 0.75 −1.23 | 0.03 | 0.00 |
| O8 | 2.81 | −2.43 −0.94 1.05 | 0.06 | 0.00 |
| O4 | 2.92 | −1.21 1.29 2.33 | 0.06 | 0.00 |
| O42 | 2.95 | 0.15 −2.78 0.96 | 0.10 | 0.07 |
| O66 | 3.01 | 1.12 −1.19 −2.52 | 0.03 | 0.00 |
| O25 | 3.18 | −2.77 1.54 0.09 | 0.01 | 0.00 |
| O41 | 3.23 | 2.63 −1.86 −0.22 | 0.10 | 0.02 |
| V89 | 3.47 | 1.77 −2.71 1.25 | 0.07 | −0.65 |
| V87 | 3.51 | −2.04 2.55 −1.29 | 0.03 | 0.00 |
| K75 | 3.61 | −0.92 −1.31 3.24 | 0.04 | 0.00 |
| V97 | 3.65 | 2.73 −1.43 −1.97 | 0.03 | −0.10 |
| V90 | 4.00 | 2.99 −0.03 2.66 | 0.03 | −0.21 |
| V85 | 6.37 | −5.89 −1.41 −1.97 | 0.01 | 0.78 |
| V77 | 7.29 | 1.44 7.04 1.23 | 0.02 | 0.12 |

VASP's levels round the last filled one were these, in eV.

```
 spin component 1
 k-point     1 :       0.2300   -0.2720    0.2500
  band No.  band energies     occupation
    475       2.0587      1.00000
    476       2.1107      1.00000
    477       2.2362      1.00000
    478       2.3206      1.00000
    479       2.4061      1.00000
    480       3.7204      1.00000
    481       4.0235      0.00000
    482       4.0553      0.00000
    483       4.0851      0.00000
    484       4.1292      0.00000
    485       4.1396      0.00000
    486       4.1817      0.00000
 spin component 2
 k-point     1 :       0.2300   -0.2720    0.2500
  band No.  band energies     occupation
    475       2.0543      1.00000
    476       2.1061      1.00000
    477       2.1326      1.00000
    478       2.3162      1.00000
    479       2.4343      1.00000
    480       3.7272      1.00000
    481       4.0177      0.00000
    482       4.0387      0.00000
    483       4.0762      0.00000
    484       4.1075      0.00000
    485       4.1425      0.00000
    486       4.1764      0.00000
```

The mean potential at the atoms differs from the perfect cell's so that −0.217 eV is added to each, and the perfect cell's highest filled level, 2.193 eV, is taken away. The shares are from VASP's projections on the atoms.

| Spin | Band | Level (eV) | Filling | Atoms spanned | Largest shares |
|---|---|---|---|---|---|
| up | 480 | 1.31 | 1.00 | 2.8 | V85 58%, V77 8%, V93 6% |
| up | 481 | 1.61 | 0.00 | 9.2 | V83 28%, V87 11%, V95 7% |
| down | 480 | 1.32 | 1.00 | 4.2 | V89 46%, V90 13%, O46 7% |
| down | 481 | 1.61 | 0.00 | 11.4 | V83 25%, V87 9%, V95 7% |

VASP's potentials at the atoms were these, in eV.

```
       1 -76.0908       2 -75.9169       3 -76.0947       4 -76.5262       5 -75.8116
       6 -76.1295       7 -76.1115       8 -75.7998       9 -76.3478      10 -76.3477
      11 -76.2871      12 -76.2498      13 -76.1181      14 -75.9553      15 -76.3326
      16 -76.7280      17 -76.0544      18 -76.2060      19 -76.0040      20 -76.1547
      21 -76.4310      22 -76.5553      23 -76.4426      24 -76.2788      25 -76.0457
      26 -76.0738      27 -76.0980      28 -76.6392      29 -75.8532      30 -75.7604
      31 -76.1427      32 -75.8070      33 -76.3446      34 -76.3528      35 -76.2938
      36 -76.3405      37 -76.1414      38 -75.9603      39 -76.0837      40 -76.5149
      41 -75.9120      42 -75.9546      43 -76.1004      44 -75.8106      45 -76.3466
      46 -75.5172      47 -76.2950      48 -76.2917      49 -76.0967      50 -76.0041
      51 -76.3636      52 -76.7220      53 -75.9188      54 -76.0051      55 -76.0755
      56 -76.1205      57 -76.3926      58 -76.3806      59 -76.4395      60 -76.3670
      61 -76.0664      62 -76.1627      63 -76.1126      64 -76.5561      65 -76.0233
      66 -76.4840      67 -76.2078      68 -75.7985      69 -76.3517      70 -76.4842
      71 -76.2609      72 -76.4064      73 -12.4372      74 -12.5097      75 -12.4528
      76 -56.5082      77 -56.5333      78 -56.5683      79 -56.7597      80 -56.7000
      81 -56.6577      82 -56.5419      83 -56.8674      84 -56.4003      85 -55.7318
      86 -56.6132      87 -56.7896      88 -56.5060      89 -55.7210      90 -56.4408
      91 -56.7692      92 -56.7520      93 -56.3770      94 -56.6242      95 -56.8407
      96 -56.4130      97 -56.7846      98 -56.6858      99 -56.7557     100 -79.0781
     101 -78.9797     102 -78.9838     103 -79.4917     104 -79.0450     105 -79.1284
     106 -79.1045     107 -79.5984     108 -74.6871     109 -75.0634     110 -75.1863
     111 -75.0718     112 -74.4613     113 -75.1123     114 -75.2392     115 -75.2440
     116 -91.3620     117 -91.4247     118 -90.9417     119 -91.4235     120 -91.3796
```

The point-charge model gives +0.428 eV for the images. Beyond 5.82 Å the 61 far atoms' potentials differ from the model's by −0.298 V, with a scatter of 0.215 V. So E_corr = 0.428 − (−2)(−0.298) = −0.168 eV.

E_defect − E_perfect = −1822.2164 − (−1785.1356) = −37.081 eV.

With the second sampling of k the same atoms gave this.

```
   1 F= -.18222115E+04 E0= -.18222115E+04  d E =-.152634E-25  mag=     0.0000
```

There the difference is −1822.2115 − (−1785.1307) = −37.081 eV. The error bar is √(0.000² + 0.431² + 0.003²), which is rounded to 0.43 eV.

Against the pure elements, with E_F = 0, E_f = −37.081 + (−0.168) + (−5.710) − (−52.815) + (−2)(1.759) = 6.34 ± 0.43 eV. It becomes 6.34 + (−3.69) − (−1.46) = 4.11 eV when fixed by the rival phases.

##### Its transition levels

Its lowest states cross where E_F = (4.24 − (2.28))/1 = 1.96 eV, from 0 to −1 and E_F = (6.34 − (4.24))/1 = 2.10 eV, from −1 to −2.

#### The Tl-on-V antisite, on site V10

##### Charge −1

VASP printed this energy after each step of the relaxation, in eV, and then these last iterations.

```
   1 F= -.18065078E+04 E0= -.18065078E+04  d E =-.365657E-16  mag=     1.0004
   1 F= -.18116636E+04 E0= -.18116636E+04  d E =-.181166E+04  mag=     0.9999
   2 F= -.18127958E+04 E0= -.18127958E+04  d E =-.181280E+04  mag=     0.9999
   3 F= -.18132405E+04 E0= -.18132381E+04  d E =-.181324E+04  mag=     0.9992
   4 F= -.18133398E+04 E0= -.18133346E+04  d E =-.181334E+04  mag=     0.9994
   5 F= -.18133666E+04 E0= -.18133661E+04  d E =-.181337E+04  mag=     1.0000
   6 F= -.18133565E+04 E0= -.18133565E+04  d E =-.181336E+04  mag=     0.9994
   7 F= -.18134122E+04 E0= -.18134117E+04  d E =-.181341E+04  mag=     1.0002
   8 F= -.18134564E+04 E0= -.18134556E+04  d E =-.181346E+04  mag=     0.8570
   9 F= -.18134514E+04 E0= -.18134513E+04  d E =-.181345E+04  mag=     0.8720
  10 F= -.18134624E+04 E0= -.18134603E+04  d E =-.181346E+04  mag=     0.8363
  11 F= -.18134773E+04 E0= -.18134766E+04  d E =-.181348E+04  mag=     0.8116
  12 F= -.18134838E+04 E0= -.18134835E+04  d E =-.181348E+04  mag=     0.8774
  13 F= -.18134897E+04 E0= -.18134896E+04  d E =-.181349E+04  mag=     0.9047
  14 F= -.18134904E+04 E0= -.18134902E+04  d E =-.181349E+04  mag=     0.9676
  15 F= -.18134919E+04 E0= -.18134919E+04  d E =-.181349E+04  mag=     0.9663
  16 F= -.18134921E+04 E0= -.18134919E+04  d E =-.181349E+04  mag=     0.9966
  17 F= -.18134928E+04 E0= -.18134925E+04  d E =-.181349E+04  mag=     0.9977
  18 F= -.18134926E+04 E0= -.18134922E+04  d E =-.181349E+04  mag=     1.0063
   1 F= -.18134930E+04 E0= -.18134927E+04  d E =-.663484E-03  mag=     1.0000

       N       E                     dE             d eps       ncg     rms          rms(c)
...
DAV:   3    -0.181349864951E+04    0.10818E-01   -0.54172E-02  2272   0.713E-01    0.496E-01
DAV:   4    -0.181349452329E+04    0.41262E-02   -0.52108E-02  2848   0.534E-01    0.578E-01
DAV:   5    -0.181349351690E+04    0.10064E-02   -0.22509E-02  2616   0.316E-01    0.274E-01
DAV:   6    -0.181349314575E+04    0.37115E-03   -0.80184E-03  2584   0.176E-01    0.154E-01
DAV:   7    -0.181349305576E+04    0.89986E-04   -0.25169E-03  2408   0.126E-01    0.127E-01
DAV:   8    -0.181349298977E+04    0.65991E-04   -0.46996E-04  1104   0.637E-02
   1 F= -.18134930E+04 E0= -.18134927E+04  d E =-.663484E-03  mag=     1.0000

  free  energy   TOTEN  =     -1813.49298977 eV
  energy  without entropy=    -1813.49232629  energy(sigma->0) =    -1813.49265803
```

It started from the perfect crystal's positions, with the bonds round one or two ions bent to hold the extra charge, slightly shaken. In 20 steps F fell by 6.99 eV, E0 ended at −1813.4927 eV, and the largest force ended at 0.021 eV/Å. The cell's moment is 1.00 μB. The relaxation and the second sampling of k took 125 min of wall time on 16 CPU cores.

Its atoms are O 1 to 72, K 73 to 76, V 77 to 99, Ag 100 to 107, Au 108 to 115 and Tl 116 to 120. These are the relaxed atoms nearest to the defect, and any others that moved far or hold much spin, with the moments that VASP found in their spheres.

| Atom | From the defect (Å) | Offset x, y, z (Å) | Moved (Å) | Moment (μB) |
|---|---|---|---|---|
| Tl118 (the defect's) | 0.00 | 0.00 0.00 0.00 | 0.32 | 0.00 |
| O66 | 2.07 | −2.02 0.07 −0.45 | 0.76 | 0.00 |
| O65 | 2.13 | 1.33 0.92 −1.39 | 0.19 | 0.00 |
| O41 | 2.16 | 0.38 −0.45 2.08 | 0.32 | 0.00 |
| O70 | 2.25 | 1.06 −1.92 −0.52 | 0.58 | 0.30 |
| O62 | 2.45 | −0.07 2.27 0.92 | 0.07 | 0.00 |
| O67 | 2.57 | 2.26 0.77 0.95 | 0.12 | 0.00 |
| Au108 | 3.34 | −2.37 1.51 −1.79 | 0.22 | 0.03 |
| Au110 | 3.40 | −0.30 −3.16 −1.22 | 0.25 | 0.09 |
| V97 | 3.45 | 3.23 1.03 −0.64 | 0.03 | −0.01 |
| V89 | 3.52 | 2.43 −0.18 2.54 | 0.03 | 0.00 |
| K75 | 3.54 | −2.42 1.47 2.11 | 0.05 | 0.00 |
| V98 | 3.54 | 1.40 2.85 1.55 | 0.04 | 0.00 |
| V82 | 3.63 | 1.29 1.28 −3.14 | 0.07 | 0.00 |
| Ag102 | 3.92 | 1.71 −3.35 1.09 | 0.08 | 0.12 |
| Ag100 | 3.94 | 2.50 −2.09 −2.20 | 0.07 | 0.21 |

VASP's levels round the last filled one were these, in eV.

```
 spin component 1
 k-point     1 :       0.2300   -0.2720    0.2500
  band No.  band energies     occupation
    473       1.9086      1.00000
    474       1.9325      1.00000
    475       1.9980      1.00000
    476       2.0891      1.00000
    477       2.2924      1.00000
    478       2.3671      0.99999
    479       3.8976      0.00000
    480       3.9302      0.00000
    481       3.9873      0.00000
    482       4.0189      0.00000
    483       4.0532      0.00000
    484       4.0671      0.00000
 spin component 2
 k-point     1 :       0.2300   -0.2720    0.2500
  band No.  band energies     occupation
    472       1.9285      1.00000
    473       1.9444      1.00000
    474       2.0432      1.00000
    475       2.1614      1.00000
    476       2.3028      1.00000
    477       2.3950      0.99137
    478       2.4624      0.00864
    479       3.9008      0.00000
    480       3.9332      0.00000
    481       3.9918      0.00000
    482       4.0262      0.00000
    483       4.0571      0.00000
```

The mean potential at the atoms differs from the perfect cell's so that −0.106 eV is added to each, and the perfect cell's highest filled level, 2.193 eV, is taken away. The shares are from VASP's projections on the atoms.

| Spin | Band | Level (eV) | Filling | Atoms spanned | Largest shares |
|---|---|---|---|---|---|
| up | 478 | 0.07 | 1.00 | 4.5 | Au108 45%, Ag107 12%, O66 6% |
| up | 479 | 1.60 | 0.00 | 11.1 | V86 23%, V78 12%, V81 8% |
| down | 477 | 0.10 | 0.99 | 4.7 | Au108 44%, Ag107 11%, O66 5% |
| down | 478 | 0.16 | 0.01 | 7.2 | Ag100 24%, O70 23%, Ag102 13% |

The orbital that holds the hole, or part of it, spans 7.2 atoms and lies near the valence band's edge, so the hole has gone to the band. From this start the defect doesn't localise that carrier, so this isn't counted as a charge state of its own. The carrier is taken as free, which leaves out any weaker binding.

##### Charge −2

VASP printed this energy after each step of the relaxation, in eV, and then these last iterations.

```
   1 F= -.18035021E+04 E0= -.18035021E+04  d E =-.880969E-52  mag=    -0.0002
   1 F= -.18089138E+04 E0= -.18089138E+04  d E =-.180891E+04  mag=    -0.0000
   2 F= -.18102593E+04 E0= -.18102593E+04  d E =-.181026E+04  mag=     0.0000
   3 F= -.18107807E+04 E0= -.18107807E+04  d E =-.181078E+04  mag=     0.0000
   4 F= -.18109075E+04 E0= -.18109075E+04  d E =-.181091E+04  mag=     0.0000
   5 F= -.18109651E+04 E0= -.18109651E+04  d E =-.181097E+04  mag=     0.0000
   6 F= -.18109867E+04 E0= -.18109867E+04  d E =-.181099E+04  mag=     0.0000
   7 F= -.18109957E+04 E0= -.18109957E+04  d E =-.181100E+04  mag=    -0.0000
   8 F= -.18110031E+04 E0= -.18110031E+04  d E =-.181100E+04  mag=    -0.0000
   9 F= -.18110063E+04 E0= -.18110063E+04  d E =-.181101E+04  mag=     0.0000
  10 F= -.18110093E+04 E0= -.18110093E+04  d E =-.181101E+04  mag=     0.0000
  11 F= -.18110091E+04 E0= -.18110091E+04  d E =-.181101E+04  mag=     0.0000
  12 F= -.18110105E+04 E0= -.18110105E+04  d E =-.181101E+04  mag=    -0.0000
  13 F= -.18110109E+04 E0= -.18110109E+04  d E =-.181101E+04  mag=    -0.0000
  14 F= -.18110113E+04 E0= -.18110113E+04  d E =-.181101E+04  mag=     0.0000
   1 F= -.18110108E+04 E0= -.18110108E+04  d E =-.103550E-29  mag=     0.0000

       N       E                     dE             d eps       ncg     rms          rms(c)
...
DAV:   4    -0.181101538393E+04    0.13437E-01   -0.13102E-01  2688   0.994E-01    0.611E-01
DAV:   5    -0.181101261877E+04    0.27652E-02   -0.54793E-02  2720   0.564E-01    0.429E-01
DAV:   6    -0.181101155427E+04    0.10645E-02   -0.22106E-02  2720   0.305E-01    0.230E-01
DAV:   7    -0.181101110103E+04    0.45324E-03   -0.61043E-03  2752   0.178E-01    0.155E-01
DAV:   8    -0.181101097980E+04    0.12123E-03   -0.27696E-03  2352   0.113E-01    0.122E-01
DAV:   9    -0.181101079751E+04    0.18229E-03   -0.43208E-04  1104   0.732E-02
   1 F= -.18110108E+04 E0= -.18110108E+04  d E =-.103550E-29  mag=     0.0000

  free  energy   TOTEN  =     -1811.01079751 eV
  energy  without entropy=    -1811.01079751  energy(sigma->0) =    -1811.01079751
```

It has 2 holes more than the nominal charges would give. It started from the perfect crystal's positions, with the bonds round one or two ions bent to hold the extra charge, slightly shaken. In 16 steps F fell by 7.51 eV, E0 ended at −1811.0108 eV, and the largest force ended at 0.042 eV/Å. The cell's moment is 0.00 μB. The relaxation and the second sampling of k took 45 min of wall time on 16 CPU cores.

Its atoms are O 1 to 72, K 73 to 76, V 77 to 99, Ag 100 to 107, Au 108 to 115 and Tl 116 to 120. These are the relaxed atoms nearest to the defect, and any others that moved far or hold much spin, with the moments that VASP found in their spheres.

| Atom | From the defect (Å) | Offset x, y, z (Å) | Moved (Å) | Moment (μB) |
|---|---|---|---|---|
| Tl118 (the defect's) | 0.00 | 0.00 0.00 0.00 | 0.39 | 0.00 |
| O66 | 2.07 | −2.03 0.26 −0.31 | 0.76 | 0.00 |
| O70 | 2.14 | 1.07 −1.79 −0.48 | 0.57 | 0.00 |
| O65 | 2.16 | 1.35 1.03 −1.33 | 0.19 | 0.00 |
| O41 | 2.20 | 0.38 −0.34 2.14 | 0.31 | 0.00 |
| O62 | 2.53 | −0.06 2.35 0.96 | 0.05 | 0.00 |
| O67 | 2.65 | 2.28 0.89 1.01 | 0.15 | 0.00 |
| Au110 | 3.30 | −0.28 −3.07 −1.17 | 0.26 | 0.00 |
| Au108 | 3.36 | −2.37 1.65 −1.71 | 0.20 | 0.00 |
| V97 | 3.49 | 3.25 1.15 −0.57 | 0.03 | 0.00 |
| V89 | 3.56 | 2.45 −0.07 2.59 | 0.04 | 0.00 |
| K75 | 3.60 | −2.40 1.58 2.17 | 0.04 | 0.00 |
| V82 | 3.62 | 1.30 1.38 −3.08 | 0.07 | 0.00 |
| V98 | 3.63 | 1.40 2.94 1.60 | 0.06 | 0.00 |

VASP's levels round the last filled one were these, in eV. The second spin's were the same.

```
 spin component 1
 k-point     1 :       0.2300   -0.2720    0.2500
  band No.  band energies     occupation
    473       2.0207      1.00000
    474       2.1135      1.00000
    475       2.2662      1.00000
    476       2.3693      1.00000
    477       2.4040      1.00000
    478       2.5207      1.00000
    479       3.8793      0.00000
    480       3.9107      0.00000
    481       3.9737      0.00000
    482       4.0209      0.00000
    483       4.0505      0.00000
    484       4.0634      0.00000
```

The mean potential at the atoms differs from the perfect cell's so that −0.131 eV is added to each, and the perfect cell's highest filled level, 2.193 eV, is taken away. The shares are from VASP's projections on the atoms.

| Band | Level (eV) | Filling | Atoms spanned | Largest shares |
|---|---|---|---|---|
| 478 | 0.20 | 1.00 | 6.5 | O70 23%, Ag102 21%, Ag100 20% |
| 479 | 1.55 | 0.00 | 8.8 | V86 27%, V78 13%, V81 10% |

VASP's potentials at the atoms were these, in eV.

```
       1 -76.1443       2 -76.0421       3 -76.1743       4 -76.5555       5 -76.2053
       6 -76.3921       7 -76.2524       8 -75.9842       9 -76.4557      10 -76.6004
      11 -76.3651      12 -76.3913      13 -76.1326      14 -75.9463      15 -76.4364
      16 -76.8045      17 -76.2183      18 -76.0581      19 -76.1210      20 -76.2817
      21 -76.4873      22 -76.4311      23 -76.5008      24 -76.2667      25 -76.1102
      26 -76.1922      27 -76.1634      28 -76.6789      29 -76.2425      30 -76.7631
      31 -76.3807      32 -75.8811      33 -76.3961      34 -76.8298      35 -76.3290
      36 -76.5117      37 -76.1135      38 -75.9675      39 -76.1191      40 -76.5438
      41 -75.8121      42 -76.0829      43 -76.0920      44 -75.6714      45 -76.3528
      46 -76.3255      47 -76.2843      48 -76.2978      49 -76.1288      50 -76.0352
      51 -76.4422      52 -76.7201      53 -76.1972      54 -76.3387      55 -76.0472
      56 -76.2366      57 -76.4634      58 -76.6224      59 -76.3986      60 -76.4218
      61 -76.0528      62 -76.1809      63 -76.1531      64 -76.6259      65 -75.8806
      66 -75.4262      67 -75.9135      68 -75.7628      69 -76.3654      70 -75.5962
      71 -76.2460      72 -76.3642      73 -12.6069      74 -12.4814      75 -12.4116
      76 -12.5495      77 -56.5857      78 -56.8999      79 -56.7040      80 -56.8016
      81 -56.8232      82 -56.5102      83 -56.5168      84 -56.9559      85 -56.4791
      86 -57.1397      87 -56.7800      88 -56.8893      89 -56.5408      90 -56.5476
      91 -56.6058      92 -56.8383      93 -56.8121      94 -56.7779      95 -56.6744
      96 -56.7992      97 -56.4850      98 -56.7613      99 -56.8014     100 -78.8919
     101 -79.1966     102 -78.9740     103 -79.6398     104 -79.2108     105 -79.1951
     106 -79.2430     107 -79.5663     108 -74.5379     109 -75.1851     110 -75.0284
     111 -75.2025     112 -74.8186     113 -75.1204     114 -75.3396     115 -75.3409
     116 -91.4935     117 -91.1303     118 -91.4182     119 -91.4555     120 -91.5365
```

The point-charge model gives +0.428 eV for the images. Beyond 5.82 Å the 69 far atoms' potentials differ from the model's by −0.132 V, with a scatter of 0.049 V. So E_corr = 0.428 − (−2)(−0.132) = +0.164 eV.

E_defect − E_perfect = −1811.0108 − (−1785.1356) = −25.875 eV.

With the second sampling of k the same atoms gave this.

```
   1 F= -.18110108E+04 E0= -.18110108E+04  d E =-.127866E-47  mag=    -0.0000
```

There the difference is −1811.0108 − (−1785.1307) = −25.880 eV. The error bar is √(0.005² + 0.098² + 0.001²), which is rounded to 0.10 eV.

Against the pure elements, with E_F = 0, E_f = −25.875 + (0.164) − (−52.815) + (−13.814) + (−2)(1.759) = 9.77 ± 0.10 eV. It becomes 9.77 − (−1.46) + (−7.66) = 3.57 eV when fixed by the rival phases.

##### Charge −3

VASP printed this energy after each step of the relaxation, in eV, and then these last iterations.

```
   1 F= -.17987892E+04 E0= -.17987875E+04  d E =-.340405E-02  mag=     0.7986
   1 F= -.18047096E+04 E0= -.18047095E+04  d E =-.180471E+04  mag=     0.9976
   2 F= -.18062988E+04 E0= -.18062988E+04  d E =-.180630E+04  mag=     0.9945
   3 F= -.18069615E+04 E0= -.18069615E+04  d E =-.180696E+04  mag=    -0.8840
   4 F= -.18071425E+04 E0= -.18071425E+04  d E =-.180714E+04  mag=    -0.9271
   5 F= -.18072120E+04 E0= -.18072120E+04  d E =-.180721E+04  mag=    -0.9492
   6 F= -.18072400E+04 E0= -.18072400E+04  d E =-.180724E+04  mag=    -1.0060
   7 F= -.18072416E+04 E0= -.18072416E+04  d E =-.180724E+04  mag=    -0.9989
   8 F= -.18072660E+04 E0= -.18072660E+04  d E =-.180727E+04  mag=    -0.9992
   9 F= -.18072736E+04 E0= -.18072736E+04  d E =-.180727E+04  mag=    -0.9993
  10 F= -.18072906E+04 E0= -.18072906E+04  d E =-.180729E+04  mag=    -1.0016
  11 F= -.18072965E+04 E0= -.18072965E+04  d E =-.180730E+04  mag=    -0.9984
  12 F= -.18073042E+04 E0= -.18073042E+04  d E =-.180730E+04  mag=    -1.0006
  13 F= -.18073058E+04 E0= -.18073058E+04  d E =-.180731E+04  mag=    -1.0002
  14 F= -.18073092E+04 E0= -.18073092E+04  d E =-.180731E+04  mag=    -1.0005
  15 F= -.18073086E+04 E0= -.18073086E+04  d E =-.180731E+04  mag=    -0.9996
  16 F= -.18073102E+04 E0= -.18073102E+04  d E =-.180731E+04  mag=    -1.0007
  17 F= -.18073095E+04 E0= -.18073095E+04  d E =-.180731E+04  mag=    -1.0001
  18 F= -.18073106E+04 E0= -.18073106E+04  d E =-.180731E+04  mag=    -1.0002
   1 F= -.18073095E+04 E0= -.18073095E+04  d E =-.467445E-29  mag=    -1.0000

       N       E                     dE             d eps       ncg     rms          rms(c)
...
DAV:   4    -0.180731111571E+04    0.32974E-01   -0.19083E-01  2840   0.130E+00    0.682E-01
DAV:   5    -0.180731139355E+04   -0.27784E-03   -0.98810E-02  2784   0.735E-01    0.556E-01
DAV:   6    -0.180731028734E+04    0.11062E-02   -0.30180E-02  2640   0.355E-01    0.356E-01
DAV:   7    -0.180730963394E+04    0.65340E-03   -0.11516E-02  2744   0.240E-01    0.198E-01
DAV:   8    -0.180730966568E+04   -0.31738E-04   -0.33960E-03  2488   0.132E-01    0.170E-01
DAV:   9    -0.180730954370E+04    0.12198E-03   -0.11440E-03  1584   0.858E-02
   1 F= -.18073095E+04 E0= -.18073095E+04  d E =-.467445E-29  mag=    -1.0000

  free  energy   TOTEN  =     -1807.30954370 eV
  energy  without entropy=    -1807.30954370  energy(sigma->0) =    -1807.30954370
```

It has 1 hole more than the nominal charges would give. It started from the perfect crystal's positions, with the bonds round one or two ions bent to hold the extra charge, slightly shaken. In 20 steps F fell by 8.52 eV, E0 ended at −1807.3095 eV, and the largest force ended at 0.062 eV/Å. The cell's moment is −1.00 μB. The relaxation and the second sampling of k took 118 min of wall time on 16 CPU cores.

Its atoms are O 1 to 72, K 73 to 76, V 77 to 99, Ag 100 to 107, Au 108 to 115 and Tl 116 to 120. These are the relaxed atoms nearest to the defect, and any others that moved far or hold much spin, with the moments that VASP found in their spheres.

| Atom | From the defect (Å) | Offset x, y, z (Å) | Moved (Å) | Moment (μB) |
|---|---|---|---|---|
| Tl118 (the defect's) | 0.00 | 0.00 0.00 0.00 | 0.38 | 0.00 |
| O66 | 2.07 | −2.03 0.26 −0.32 | 0.75 | 0.00 |
| O70 | 2.14 | 1.05 −1.81 −0.47 | 0.55 | 0.00 |
| O65 | 2.15 | 1.34 1.03 −1.34 | 0.18 | 0.00 |
| O41 | 2.20 | 0.38 −0.34 2.14 | 0.31 | 0.00 |
| O62 | 2.54 | −0.07 2.35 0.96 | 0.07 | 0.00 |
| O67 | 2.63 | 2.26 0.88 1.00 | 0.14 | 0.00 |
| Au110 | 3.31 | −0.30 −3.08 −1.16 | 0.24 | 0.00 |
| Au108 | 3.36 | −2.37 1.67 −1.71 | 0.18 | 0.00 |
| V97 | 3.48 | 3.24 1.15 −0.57 | 0.03 | 0.00 |
| V89 | 3.56 | 2.45 −0.07 2.58 | 0.03 | 0.00 |
| K75 | 3.59 | −2.42 1.55 2.14 | 0.06 | 0.00 |
| V82 | 3.62 | 1.29 1.38 −3.09 | 0.06 | 0.00 |
| V98 | 3.63 | 1.39 2.95 1.60 | 0.04 | 0.00 |
| V86 | 8.41 | −8.40 0.26 0.15 | 0.10 | −0.82 |

VASP's levels round the last filled one were these, in eV.

```
 spin component 1
 k-point     1 :       0.2300   -0.2720    0.2500
  band No.  band energies     occupation
    473       2.0708      1.00000
    474       2.1063      1.00000
    475       2.2871      1.00000
    476       2.3466      1.00000
    477       2.3886      1.00000
    478       2.4822      1.00000
    479       3.9857      0.00000
    480       4.0323      0.00000
    481       4.0529      0.00000
    482       4.0717      0.00000
    483       4.1059      0.00000
    484       4.1370      0.00000
 spin component 2
 k-point     1 :       0.2300   -0.2720    0.2500
  band No.  band energies     occupation
    474       2.0774      1.00000
    475       2.2857      1.00000
    476       2.3446      1.00000
    477       2.3869      1.00000
    478       2.4818      1.00000
    479       3.5221      1.00000
    480       3.9748      0.00000
    481       4.0001      0.00000
    482       4.0379      0.00000
    483       4.0580      0.00000
    484       4.0832      0.00000
    485       4.1193      0.00000
```

The mean potential at the atoms differs from the perfect cell's so that −0.167 eV is added to each, and the perfect cell's highest filled level, 2.193 eV, is taken away. The shares are from VASP's projections on the atoms.

| Spin | Band | Level (eV) | Filling | Atoms spanned | Largest shares |
|---|---|---|---|---|---|
| up | 478 | 0.12 | 1.00 | 6.8 | O70 23%, Ag100 22%, Ag102 17% |
| up | 479 | 1.63 | 0.00 | 16.4 | V84 13%, V88 13%, V96 9% |
| down | 478 | 0.12 | 1.00 | 6.7 | O70 23%, Ag100 22%, Ag102 17% |
| down | 479 | 1.16 | 1.00 | 2.8 | V86 59%, O34 8%, V87 5% |
| down | 480 | 1.62 | 0.00 | 16.6 | V84 15%, V88 13%, V81 8% |

But the nominal charges don't describe this state. The highest filled orbital is led by V86, where an electron's potential energy has changed by +1.2 eV, so that ion has been reduced.

VASP's potentials at the atoms were these, in eV.

```
       1 -76.1620       2 -76.0084       3 -76.1903       4 -76.5917       5 -75.9875
       6 -76.2433       7 -76.2036       8 -75.9031       9 -76.4358      10 -76.4634
      11 -76.3906      12 -76.3262      13 -76.1472      14 -75.9423      15 -76.4352
      16 -76.7537      17 -76.1634      18 -76.0800      19 -76.0977      20 -76.2708
      21 -76.4935      22 -76.4330      23 -76.4669      24 -76.2642      25 -76.1597
      26 -76.2101      27 -76.1355      28 -76.6937      29 -76.0043      30 -76.3790
      31 -76.2539      32 -75.8239      33 -76.3848      34 -75.7035      35 -76.3156
      36 -76.5517      37 -76.1222      38 -76.0020      39 -76.1504      40 -76.5592
      41 -75.8380      42 -76.1108      43 -76.1123      44 -75.6973      45 -76.3819
      46 -76.3666      47 -76.2946      48 -76.3082      49 -76.1468      50 -76.0050
      51 -76.4521      52 -76.7317      53 -76.1564      54 -76.1820      55 -76.0448
      56 -76.2332      57 -76.4655      58 -76.4639      59 -76.3993      60 -76.3897
      61 -76.0679      62 -76.1906      63 -76.1604      64 -76.6437      65 -75.8871
      66 -75.4548      67 -75.9384      68 -75.7697      69 -76.3881      70 -75.6125
      71 -76.2564      72 -76.3826      73 -12.6620      74 -12.5638      75 -12.4895
      76 -12.6254      77 -56.5889      78 -56.7064      79 -56.6516      80 -56.8478
      81 -56.8088      82 -56.5272      83 -56.5125      84 -56.8973      85 -56.4625
      86 -55.8095      87 -56.7730      88 -56.8869      89 -56.5516      90 -56.5519
      91 -56.6269      92 -56.8466      93 -56.8255      94 -56.6034      95 -56.6178
      96 -56.8178      97 -56.4831      98 -56.7668      99 -56.8138     100 -78.9241
     101 -79.1876     102 -79.0046     103 -79.6428     104 -79.0415     105 -79.1973
     106 -79.1083     107 -79.5940     108 -74.5625     109 -75.1679     110 -75.0740
     111 -75.2361     112 -74.7439     113 -75.1712     114 -75.1450     115 -75.3207
     116 -91.5144     117 -91.1929     118 -91.4661     119 -91.5139     120 -91.5346
```

The point-charge model gives +0.963 eV for the images. Beyond 5.82 Å the 69 far atoms' potentials differ from the model's by −0.237 V, with a scatter of 0.226 V. So E_corr = 0.963 − (−3)(−0.237) = +0.253 eV.

E_defect − E_perfect = −1807.3095 − (−1785.1356) = −22.174 eV.

With the second sampling of k the same atoms gave this.

```
   1 F= -.18073105E+04 E0= -.18073105E+04  d E =-.451978E-46  mag=    -1.0000
```

There the difference is −1807.3105 − (−1785.1307) = −22.180 eV. The error bar is √(0.006² + 0.677² + 0.002²), which is rounded to 0.68 eV.

Against the pure elements, with E_F = 0, E_f = −22.174 + (0.253) − (−52.815) + (−13.814) + (−3)(1.759) = 11.80 ± 0.68 eV. It becomes 11.80 − (−1.46) + (−7.66) = 5.60 eV when fixed by the rival phases.

##### Charge −4

VASP printed this energy after each step of the relaxation, in eV, and then these last iterations.

```
   1 F= -.17939160E+04 E0= -.17939083E+04  d E =-.154705E-01
   1 F= -.18003921E+04 E0= -.18003853E+04  d E =-.180039E+04
   2 F= -.18020047E+04 E0= -.18019985E+04  d E =-.180200E+04
   3 F= -.18027561E+04 E0= -.18027507E+04  d E =-.180276E+04
   4 F= -.18029619E+04 E0= -.18029567E+04  d E =-.180296E+04
   5 F= -.18030239E+04 E0= -.18030191E+04  d E =-.180302E+04
   6 F= -.18030475E+04 E0= -.18030437E+04  d E =-.180305E+04
   7 F= -.18030564E+04 E0= -.18030527E+04  d E =-.180306E+04
   8 F= -.18030883E+04 E0= -.18030842E+04  d E =-.180309E+04
   9 F= -.18030941E+04 E0= -.18030904E+04  d E =-.180309E+04
  10 F= -.18031016E+04 E0= -.18030981E+04  d E =-.180310E+04
  11 F= -.18031004E+04 E0= -.18030969E+04  d E =-.180310E+04
  12 F= -.18031053E+04 E0= -.18031018E+04  d E =-.180311E+04
  13 F= -.18031053E+04 E0= -.18031019E+04  d E =-.180311E+04
  14 F= -.18031087E+04 E0= -.18031053E+04  d E =-.180311E+04
  15 F= -.18031086E+04 E0= -.18031052E+04  d E =-.180311E+04
  16 F= -.18031098E+04 E0= -.18031063E+04  d E =-.180311E+04
  17 F= -.18031088E+04 E0= -.18031053E+04  d E =-.180311E+04
  18 F= -.18031104E+04 E0= -.18031069E+04  d E =-.180311E+04
   1 F= -.18031087E+04 E0= -.18031053E+04  d E =-.686241E-02

       N       E                     dE             d eps       ncg     rms          rms(c)
...
DAV:   9    -0.180311131694E+04    0.24735E-02   -0.67896E-02  1360   0.657E-01    0.774E-01
DAV:  10    -0.180310961325E+04    0.17037E-02   -0.29014E-02  1336   0.404E-01    0.481E-01
DAV:  11    -0.180310953408E+04    0.79169E-04   -0.18545E-02  1328   0.311E-01    0.407E-01
DAV:  12    -0.180310891625E+04    0.61783E-03   -0.88552E-03  1280   0.211E-01    0.241E-01
DAV:  13    -0.180310877043E+04    0.14583E-03   -0.39160E-03  1168   0.152E-01    0.134E-01
DAV:  14    -0.180310874466E+04    0.25765E-04   -0.10966E-03   728   0.918E-02
   1 F= -.18031087E+04 E0= -.18031053E+04  d E =-.686241E-02

  free  energy   TOTEN  =     -1803.10874466 eV
  energy  without entropy=    -1803.10188225  energy(sigma->0) =    -1803.10531346
```

It started from the perfect crystal's positions, slightly shaken. In 20 steps F fell by 9.19 eV, E0 ended at −1803.1053 eV, and the largest force ended at 0.054 eV/Å. Its electrons are even in number, and this run had no unpaired spins. The relaxation and the second sampling of k took 64 min of wall time on 16 CPU cores.

Its atoms are O 1 to 72, K 73 to 76, V 77 to 99, Ag 100 to 107, Au 108 to 115 and Tl 116 to 120. These are the relaxed atoms nearest to the defect, and any others that moved far.

| Atom | From the defect (Å) | Offset x, y, z (Å) | Moved (Å) |
|---|---|---|---|
| Tl118 (the defect's) | 0.00 | 0.00 0.00 0.00 | 0.39 |
| O66 | 2.07 | −2.03 0.25 −0.32 | 0.76 |
| O70 | 2.14 | 1.06 −1.80 −0.49 | 0.55 |
| O65 | 2.15 | 1.35 1.03 −1.32 | 0.19 |
| O41 | 2.19 | 0.39 −0.34 2.13 | 0.30 |
| O62 | 2.53 | −0.07 2.34 0.97 | 0.07 |
| O67 | 2.65 | 2.28 0.90 1.02 | 0.15 |
| Au110 | 3.31 | −0.29 −3.08 −1.18 | 0.25 |
| Au108 | 3.36 | −2.37 1.66 −1.71 | 0.20 |
| V97 | 3.50 | 3.25 1.15 −0.56 | 0.04 |
| V89 | 3.57 | 2.45 −0.08 2.59 | 0.03 |
| K75 | 3.60 | −2.40 1.57 2.17 | 0.04 |
| V82 | 3.62 | 1.32 1.37 −3.08 | 0.08 |
| V98 | 3.62 | 1.40 2.93 1.60 | 0.05 |

VASP's levels round the last filled one were these, in eV.

```
 k-point     1 :       0.2300   -0.2720    0.2500
  band No.  band energies     occupation
    474       2.0765      2.00000
    475       2.3134      2.00000
    476       2.3587      2.00000
    477       2.3924      2.00000
    478       2.4989      2.00000
    479       3.9964      1.87718
    480       4.0401      0.12282
    481       4.0871      0.00000
    482       4.1104      0.00000
    483       4.1418      0.00000
    484       4.1782      0.00000
    485       4.1803      0.00000
```

The mean potential at the atoms differs from the perfect cell's so that −0.199 eV is added to each, and the perfect cell's highest filled level, 2.193 eV, is taken away. The shares are from VASP's projections on the atoms.

| Band | Level (eV) | Filling | Atoms spanned | Largest shares |
|---|---|---|---|---|
| 478 | 0.11 | 1.00 | 6.6 | O70 23%, Ag102 22%, Ag100 18% |
| 479 | 1.60 | 0.94 | 19.5 | V86 13%, V78 9%, V94 9% |
| 480 | 1.65 | 0.06 | 13.9 | V84 20%, V96 9%, V88 8% |

The defect, or an ion beside it, has given up one or more of the electrons that its nominal charge would keep. The orbital that holds the electron, or part of it, spans 19.5 atoms and lies near the conduction band's edge, so the electron has gone to the band. From this start the defect doesn't localise that carrier, so this isn't counted as a charge state of its own. The carrier is taken as free, which leaves out any weaker binding.

##### Its transition levels

Its lowest states cross where E_F = (11.80 − (9.77))/1 = 2.03 eV, from −2 to −3.

#### The Tl-on-Ag antisite, on site Ag4

##### Charge +2, started with one Tl oxidised by two

VASP printed this energy after each step of the relaxation, in eV, and then these last iterations.

```
   1 F= -.18111267E+04 E0= -.18111267E+04  d E =-.752425E-08
   1 F= -.18182282E+04 E0= -.18182282E+04  d E =-.181823E+04
   2 F= -.18209160E+04 E0= -.18209160E+04  d E =-.182092E+04
   3 F= -.18215170E+04 E0= -.18215170E+04  d E =-.182152E+04
   4 F= -.18215684E+04 E0= -.18215684E+04  d E =-.182157E+04
   5 F= -.18216848E+04 E0= -.18216848E+04  d E =-.182168E+04
   6 F= -.18209328E+04 E0= -.18209327E+04  d E =-.182093E+04
   7 F= -.18220477E+04 E0= -.18220477E+04  d E =-.182205E+04
   8 F= -.18219122E+04 E0= -.18219122E+04  d E =-.182191E+04
   9 F= -.18222218E+04 E0= -.18222218E+04  d E =-.182222E+04
  10 F= -.18220786E+04 E0= -.18220785E+04  d E =-.182208E+04
  11 F= -.18222773E+04 E0= -.18222773E+04  d E =-.182228E+04
  12 F= -.18222518E+04 E0= -.18222517E+04  d E =-.182225E+04
  13 F= -.18222997E+04 E0= -.18222997E+04  d E =-.182230E+04
  14 F= -.18222917E+04 E0= -.18222916E+04  d E =-.182229E+04
  15 F= -.18223165E+04 E0= -.18223165E+04  d E =-.182232E+04
  16 F= -.18223226E+04 E0= -.18223226E+04  d E =-.182232E+04
  17 F= -.18224564E+04 E0= -.18224564E+04  d E =-.182246E+04
  18 F= -.18224733E+04 E0= -.18224733E+04  d E =-.182247E+04
  19 F= -.18226820E+04 E0= -.18226820E+04  d E =-.182268E+04
  20 F= -.18224262E+04 E0= -.18224262E+04  d E =-.182243E+04
  21 F= -.18227413E+04 E0= -.18227413E+04  d E =-.182274E+04
  22 F= -.18227069E+04 E0= -.18227069E+04  d E =-.182271E+04
  23 F= -.18228063E+04 E0= -.18228063E+04  d E =-.182281E+04
  24 F= -.18228271E+04 E0= -.18228271E+04  d E =-.182283E+04
  25 F= -.18228413E+04 E0= -.18228413E+04  d E =-.182284E+04
  26 F= -.18228408E+04 E0= -.18228408E+04  d E =-.182284E+04
  27 F= -.18228504E+04 E0= -.18228504E+04  d E =-.182285E+04
  28 F= -.18228506E+04 E0= -.18228506E+04  d E =-.182285E+04
  29 F= -.18228547E+04 E0= -.18228547E+04  d E =-.182285E+04
  30 F= -.18228539E+04 E0= -.18228539E+04  d E =-.182285E+04
  31 F= -.18228561E+04 E0= -.18228561E+04  d E =-.182286E+04
   1 F= -.18228559E+04 E0= -.18228559E+04  d E =-.159068E-44

       N       E                     dE             d eps       ncg     rms          rms(c)
...
DAV:   4    -0.182286006770E+04    0.12689E-01   -0.16922E-01  1368   0.109E+00    0.664E-01
DAV:   5    -0.182285672562E+04    0.33421E-02   -0.46903E-02  1360   0.577E-01    0.383E-01
DAV:   6    -0.182285672028E+04    0.53350E-05   -0.23585E-02  1320   0.297E-01    0.298E-01
DAV:   7    -0.182285612261E+04    0.59767E-03   -0.89291E-03  1344   0.216E-01    0.170E-01
DAV:   8    -0.182285602014E+04    0.10247E-03   -0.32575E-03  1168   0.121E-01    0.125E-01
DAV:   9    -0.182285593402E+04    0.86124E-04   -0.48942E-04   536   0.724E-02
   1 F= -.18228559E+04 E0= -.18228559E+04  d E =-.159068E-44

  free  energy   TOTEN  =     -1822.85593402 eV
  energy  without entropy=    -1822.85593402  energy(sigma->0) =    -1822.85593402
```

It started from the atoms of charge 0, with that cation's neighbours drawn in. In 33 steps F fell by 11.73 eV, E0 ended at −1822.8559 eV, and the largest force ended at 0.082 eV/Å. Its electrons are even in number, and this run had no unpaired spins. The relaxation and the second sampling of k took 101 min of wall time on 16 CPU cores.

Its atoms are O 1 to 72, K 73 to 76, V 77 to 100, Ag 101 to 107, Au 108 to 115 and Tl 116 to 120. These are the relaxed atoms nearest to the defect, and any others that moved far.

| Atom | From the defect (Å) | Offset x, y, z (Å) | Moved (Å) |
|---|---|---|---|
| Tl118 (the defect's) | 0.00 | 0.00 0.00 0.00 | 0.13 |
| O62 | 2.55 | 1.18 −1.83 1.33 | 0.35 |
| O16 | 2.58 | −0.94 1.77 −1.63 | 0.42 |
| O28 | 2.72 | −1.90 0.26 1.93 | 0.23 |
| O50 | 2.72 | 2.01 −0.49 −1.77 | 0.13 |
| Au108 | 2.90 | −1.21 −2.32 −1.25 | 0.12 |
| O72 | 3.13 | 1.96 0.46 2.40 | 0.22 |
| Au115 | 3.25 | −0.75 1.72 2.65 | 0.17 |
| Au114 | 3.30 | 0.19 3.19 −0.83 | 0.30 |
| O13 | 3.33 | −3.25 0.52 −0.52 | 0.12 |
| O60 | 3.36 | 2.78 1.78 −0.63 | 0.08 |
| V99 | 3.41 | 2.53 −1.05 2.03 | 0.20 |
| O56 | 3.48 | −2.08 −1.02 −2.60 | 0.13 |
| V95 | 3.55 | 3.35 0.30 −1.13 | 0.08 |
| O67 | 4.87 | 3.46 −3.12 1.42 | 0.36 |
| O68 | 6.30 | 5.92 −2.15 0.11 | 0.65 |
| Au112 | 7.81 | −1.55 7.55 −1.22 | 0.08 |
| O54 | 7.85 | −0.02 7.43 −2.54 | 0.60 |

VASP's levels round the last filled one were these, in eV.

```
 k-point     1 :       0.2300   -0.2720    0.2500
  band No.  band energies     occupation
    471       1.8092      2.00000
    472       1.8448      2.00000
    473       1.8826      2.00000
    474       1.9649      2.00000
    475       2.0048      2.00000
    476       2.2909      2.00000
    477       2.8707      0.00000
    478       3.7294      0.00000
    479       3.7561      0.00000
    480       3.8087      0.00000
    481       3.8393      0.00000
    482       3.8901      0.00000
```

The mean potential at the atoms differs from the perfect cell's so that −0.004 eV is added to each, and the perfect cell's highest filled level, 2.193 eV, is taken away. The shares are from VASP's projections on the atoms.

| Band | Level (eV) | Filling | Atoms spanned | Largest shares |
|---|---|---|---|---|
| 476 | 0.09 | 1.00 | 6.4 | Au108 37%, Tl118 8%, O32 4% |
| 477 | 0.67 | 0.00 | 8.3 | Au112 28%, V81 9%, V97 9% |

The orbital that holds the hole, or part of it, spans 8.3 atoms and lies near the valence band's edge, so the hole has gone to the band. From this start the defect doesn't localise that carrier, so this isn't counted as a charge state of its own. The carrier is taken as free, which leaves out any weaker binding.

##### Charge 0

VASP printed this energy after each step of the relaxation, in eV, and then these last iterations.

```
   1 F= -.18175809E+04 E0= -.18175809E+04  d E =-.137288E-22
   1 F= -.18175163E+04 E0= -.18175163E+04  d E =-.181752E+04
   2 F= -.18176885E+04 E0= -.18176885E+04  d E =-.181769E+04
   3 F= -.18176889E+04 E0= -.18176889E+04  d E =-.181769E+04
   4 F= -.18177083E+04 E0= -.18177083E+04  d E =-.181771E+04
   5 F= -.18177086E+04 E0= -.18177086E+04  d E =-.181771E+04
   6 F= -.18177133E+04 E0= -.18177133E+04  d E =-.181771E+04
   7 F= -.18177128E+04 E0= -.18177128E+04  d E =-.181771E+04
   8 F= -.18177145E+04 E0= -.18177145E+04  d E =-.181771E+04
   9 F= -.18177137E+04 E0= -.18177137E+04  d E =-.181771E+04
  10 F= -.18177150E+04 E0= -.18177150E+04  d E =-.181771E+04
   1 F= -.18177137E+04 E0= -.18177137E+04  d E =-.466995E-31
   1 F= -.18177150E+04 E0= -.18177150E+04  d E =-.108198E-31

       N       E                     dE             d eps       ncg     rms          rms(c)
...
DAV:   3    -0.181772286932E+04    0.15140E-01   -0.14894E-01  1416   0.988E-01    0.743E-01
DAV:   4    -0.181771626038E+04    0.66089E-02   -0.69385E-02  1392   0.709E-01    0.426E-01
DAV:   5    -0.181771521583E+04    0.10445E-02   -0.22063E-02  1384   0.362E-01    0.246E-01
DAV:   6    -0.181771531074E+04   -0.94901E-04   -0.10715E-02  1320   0.202E-01    0.203E-01
DAV:   7    -0.181771506958E+04    0.24116E-03   -0.30992E-03  1232   0.135E-01    0.102E-01
DAV:   8    -0.181771501249E+04    0.57090E-04   -0.10473E-03   752   0.741E-02
   1 F= -.18177150E+04 E0= -.18177150E+04  d E =-.108198E-31

  free  energy   TOTEN  =     -1817.71501249 eV
  energy  without entropy=    -1817.71501249  energy(sigma->0) =    -1817.71501249
```

At this charge every ion could keep its nominal one. It started from PET-MAD's structure, slightly shaken. In 13 steps F fell by 0.13 eV, E0 ended at −1817.7150 eV, and the largest force ended at 0.028 eV/Å. Its electrons are even in number, and this run had no unpaired spins. The relaxation and the second sampling of k took 43 min of wall time on 16 CPU cores.

Its atoms are O 1 to 72, K 73 to 76, V 77 to 100, Ag 101 to 107, Au 108 to 115 and Tl 116 to 120. These are the relaxed atoms nearest to the defect, and any others that moved far.

| Atom | From the defect (Å) | Offset x, y, z (Å) | Moved (Å) |
|---|---|---|---|
| Tl118 (the defect's) | 0.00 | 0.00 0.00 0.00 | 0.19 |
| O62 | 2.54 | 1.02 −1.84 1.43 | 0.20 |
| O16 | 2.58 | −0.89 1.72 −1.71 | 0.49 |
| O28 | 2.73 | −1.86 0.16 2.00 | 0.28 |
| O50 | 2.76 | 1.98 −0.55 −1.84 | 0.10 |
| Au108 | 2.90 | −1.18 −2.33 −1.25 | 0.06 |
| O72 | 3.15 | 1.88 0.44 2.48 | 0.15 |
| O13 | 3.20 | −3.13 0.46 −0.48 | 0.20 |
| Au115 | 3.24 | −0.72 1.65 2.69 | 0.21 |
| Au114 | 3.27 | 0.20 3.15 −0.85 | 0.34 |
| O60 | 3.32 | 2.76 1.71 −0.67 | 0.07 |
| V99 | 3.35 | 2.41 −1.09 2.06 | 0.08 |
| O56 | 3.43 | −2.00 −1.00 −2.60 | 0.04 |
| O69 | 3.46 | 3.35 −0.68 0.49 | 0.07 |

VASP's levels round the last filled one were these, in eV.

```
 k-point     1 :       0.2300   -0.2720    0.2500
  band No.  band energies     occupation
    472       1.8366      2.00000
    473       1.8774      2.00000
    474       1.9293      2.00000
    475       1.9569      2.00000
    476       2.2312      2.00000
    477       2.3142      2.00000
    478       3.8478      0.00000
    479       3.8627      0.00000
    480       3.9038      0.00000
    481       3.9154      0.00000
    482       3.9624      0.00000
    483       3.9818      0.00000
```

The mean potential at the atoms differs from the perfect cell's so that −0.060 eV is added to each, and the perfect cell's highest filled level, 2.193 eV, is taken away. The shares are from VASP's projections on the atoms.

| Band | Level (eV) | Filling | Atoms spanned | Largest shares |
|---|---|---|---|---|
| 477 | 0.06 | 1.00 | 11.5 | Au108 24%, Au112 13%, Tl118 8% |
| 478 | 1.59 | 0.00 | 12.6 | V98 24%, V90 8%, V82 6% |

E_defect − E_perfect = −1817.7150 − (−1785.1356) = −32.579 eV.

With the second sampling of k the same atoms gave this.

```
   1 F= -.18177079E+04 E0= -.18177079E+04  d E =-.450938E-25
```

There the difference is −1817.7079 − (−1785.1307) = −32.577 eV. The error bar is √(0.002² + 0.001²), which is rounded to 0.01 eV.

Against the pure elements, with E_F = 0, E_f = −32.579 − (−52.815) + (−21.035) = −0.80 ± 0.01 eV. It becomes −0.80 − (−1.46) + (−0.32) = 0.34 eV when fixed by the rival phases.

##### Its transition levels

Only charge 0 counts as a state of its own, so no level is found.

#### The Tl-on-Au antisite, on site Au3

##### Charge +2, started with one Tl oxidised by two

VASP printed this energy after each step of the relaxation, in eV, and then these last iterations.

```
   1 F= -.17816897E+04 E0= -.17816897E+04  d E =-.215175E-04
   1 F= -.17880228E+04 E0= -.17880216E+04  d E =-.178802E+04
   2 F= -.17919782E+04 E0= -.17919700E+04  d E =-.179198E+04
   3 F= -.17926334E+04 E0= -.17926247E+04  d E =-.179263E+04
   4 F= -.17932572E+04 E0= -.17932502E+04  d E =-.179326E+04
   5 F= -.17913950E+04 E0= -.17913932E+04  d E =-.179140E+04
   6 F= -.17935195E+04 E0= -.17935150E+04  d E =-.179352E+04
   7 F= -.17928098E+04 E0= -.17928084E+04  d E =-.179281E+04
   8 F= -.17937617E+04 E0= -.17937593E+04  d E =-.179376E+04
   9 F= -.17934823E+04 E0= -.17934822E+04  d E =-.179348E+04
  10 F= -.17939565E+04 E0= -.17939557E+04  d E =-.179396E+04
  11 F= -.17940790E+04 E0= -.17940789E+04  d E =-.179408E+04
  12 F= -.17940538E+04 E0= -.17940538E+04  d E =-.179405E+04
  13 F= -.17941469E+04 E0= -.17941468E+04  d E =-.179415E+04
  14 F= -.17941684E+04 E0= -.17941684E+04  d E =-.179417E+04
  15 F= -.17941964E+04 E0= -.17941964E+04  d E =-.179420E+04
  16 F= -.17942335E+04 E0= -.17942335E+04  d E =-.179423E+04
  17 F= -.17942285E+04 E0= -.17942285E+04  d E =-.179423E+04
  18 F= -.17941604E+04 E0= -.17941604E+04  d E =-.179416E+04
  19 F= -.17943208E+04 E0= -.17943208E+04  d E =-.179432E+04
  20 F= -.17943645E+04 E0= -.17943645E+04  d E =-.179436E+04
  21 F= -.17943978E+04 E0= -.17943978E+04  d E =-.179440E+04
  22 F= -.17944251E+04 E0= -.17944251E+04  d E =-.179443E+04
  23 F= -.17944437E+04 E0= -.17944437E+04  d E =-.179444E+04
  24 F= -.17944455E+04 E0= -.17944455E+04  d E =-.179445E+04
  25 F= -.17944557E+04 E0= -.17944557E+04  d E =-.179446E+04
  26 F= -.17944564E+04 E0= -.17944564E+04  d E =-.179446E+04
  27 F= -.17944625E+04 E0= -.17944625E+04  d E =-.179446E+04
  28 F= -.17944619E+04 E0= -.17944619E+04  d E =-.179446E+04
  29 F= -.17944647E+04 E0= -.17944647E+04  d E =-.179446E+04
  30 F= -.17944640E+04 E0= -.17944640E+04  d E =-.179446E+04
  31 F= -.17944659E+04 E0= -.17944659E+04  d E =-.179447E+04
   1 F= -.17944652E+04 E0= -.17944652E+04  d E =-.282743E-12

       N       E                     dE             d eps       ncg     rms          rms(c)
...
DAV:   4    -0.179447012599E+04    0.18221E-01   -0.17530E-01  1376   0.119E+00    0.756E-01
DAV:   5    -0.179446691304E+04    0.32130E-02   -0.76696E-02  1384   0.644E-01    0.476E-01
DAV:   6    -0.179446580903E+04    0.11040E-02   -0.25058E-02  1360   0.332E-01    0.300E-01
DAV:   7    -0.179446535654E+04    0.45249E-03   -0.90996E-03  1328   0.219E-01    0.191E-01
DAV:   8    -0.179446527566E+04    0.80886E-04   -0.35625E-03  1200   0.133E-01    0.151E-01
DAV:   9    -0.179446516994E+04    0.10572E-03   -0.55306E-04   552   0.764E-02
   1 F= -.17944652E+04 E0= -.17944652E+04  d E =-.282743E-12

  free  energy   TOTEN  =     -1794.46516994 eV
  energy  without entropy=    -1794.46516994  energy(sigma->0) =    -1794.46516994
```

It started from the atoms of charge 0, with that cation's neighbours drawn in. In 33 steps F fell by 12.78 eV, E0 ended at −1794.4652 eV, and the largest force ended at 0.067 eV/Å. Its electrons are even in number, and this run had no unpaired spins. The relaxation and the second sampling of k took 94 min of wall time on 16 CPU cores.

Its atoms are O 1 to 72, K 73 to 76, V 77 to 100, Ag 101 to 108, Au 109 to 115 and Tl 116 to 120. These are the relaxed atoms nearest to the defect, and any others that moved far.

| Atom | From the defect (Å) | Offset x, y, z (Å) | Moved (Å) |
|---|---|---|---|
| Tl118 (the defect's) | 0.00 | 0.00 0.00 0.00 | 1.75 |
| O23 | 2.67 | −2.38 −1.16 0.28 | 0.08 |
| O30 | 2.73 | −0.04 2.14 1.70 | 0.13 |
| O34 | 2.74 | 1.97 0.39 1.86 | 0.05 |
| O16 | 2.76 | −0.25 −2.73 0.32 | 0.10 |
| Au110 | 2.95 | 1.77 0.25 −2.35 | 0.15 |
| V84 | 3.28 | −1.87 −2.68 −0.15 | 0.09 |
| O47 | 3.30 | −1.54 0.12 −2.92 | 0.10 |
| O40 | 3.39 | 0.72 −1.31 −3.04 | 0.10 |
| V86 | 3.46 | 1.59 1.93 2.39 | 0.11 |
| O54 | 3.46 | 0.63 3.30 −0.83 | 0.63 |
| O58 | 3.54 | 2.76 1.72 −1.40 | 0.25 |
| O37 | 3.56 | −1.68 −2.42 −2.01 | 0.03 |
| Tl120 | 3.58 | −2.15 −0.24 2.86 | 0.39 |
| Au113 | 3.62 | −0.89 3.48 0.49 | 0.06 |
| O68 | 4.70 | −2.43 3.60 1.80 | 0.62 |

VASP's levels round the last filled one were these, in eV.

```
 k-point     1 :       0.2300   -0.2720    0.2500
  band No.  band energies     occupation
    471       1.7900      2.00000
    472       1.8280      2.00000
    473       1.8375      2.00000
    474       1.9343      2.00000
    475       1.9744      2.00000
    476       2.2672      2.00000
    477       2.8521      0.00000
    478       3.7141      0.00000
    479       3.7477      0.00000
    480       3.7784      0.00000
    481       3.8284      0.00000
    482       3.9020      0.00000
```

The mean potential at the atoms differs from the perfect cell's so that −0.011 eV is added to each, and the perfect cell's highest filled level, 2.193 eV, is taken away. The shares are from VASP's projections on the atoms.

| Band | Level (eV) | Filling | Atoms spanned | Largest shares |
|---|---|---|---|---|
| 476 | 0.06 | 1.00 | 4.3 | Au109 46%, Ag108 9%, O32 6% |
| 477 | 0.65 | 0.00 | 7.9 | Au113 29%, V97 11%, V94 10% |

The orbital that holds the hole, or part of it, spans 7.9 atoms and lies near the valence band's edge, so the hole has gone to the band. From this start the defect doesn't localise that carrier, so this isn't counted as a charge state of its own. The carrier is taken as free, which leaves out any weaker binding.

##### Charge 0

VASP printed this energy after each step of the relaxation, in eV, and then these last iterations.

```
   1 F= -.17893908E+04 E0= -.17893908E+04  d E =-.227731E-12
   1 F= -.17893303E+04 E0= -.17893303E+04  d E =-.178933E+04
   2 F= -.17894712E+04 E0= -.17894712E+04  d E =-.178947E+04
   3 F= -.17894795E+04 E0= -.17894795E+04  d E =-.178948E+04
   4 F= -.17894989E+04 E0= -.17894989E+04  d E =-.178950E+04
   5 F= -.17895003E+04 E0= -.17895003E+04  d E =-.178950E+04
   6 F= -.17895053E+04 E0= -.17895053E+04  d E =-.178951E+04
   7 F= -.17895051E+04 E0= -.17895051E+04  d E =-.178951E+04
   8 F= -.17895069E+04 E0= -.17895069E+04  d E =-.178951E+04
   9 F= -.17895060E+04 E0= -.17895060E+04  d E =-.178951E+04
  10 F= -.17895073E+04 E0= -.17895073E+04  d E =-.178951E+04
  11 F= -.17895078E+04 E0= -.17895078E+04  d E =-.178951E+04
  12 F= -.17895089E+04 E0= -.17895089E+04  d E =-.178951E+04
  13 F= -.17895077E+04 E0= -.17895077E+04  d E =-.178951E+04
   1 F= -.17895089E+04 E0= -.17895089E+04  d E =-.219292E-11

       N       E                     dE             d eps       ncg     rms          rms(c)
...
DAV:   3    -0.178952303529E+04    0.30100E-01   -0.24197E-01  1472   0.121E+00    0.954E-01
DAV:   4    -0.178950992411E+04    0.13111E-01   -0.11946E-01  1440   0.106E+00    0.595E-01
DAV:   5    -0.178951059988E+04   -0.67577E-03   -0.60418E-02  1408   0.582E-01    0.498E-01
DAV:   6    -0.178950935494E+04    0.12449E-02   -0.20869E-02  1336   0.290E-01    0.308E-01
DAV:   7    -0.178950899374E+04    0.36120E-03   -0.94238E-03  1376   0.211E-01    0.152E-01
DAV:   8    -0.178950889970E+04    0.94040E-04   -0.22705E-03  1136   0.118E-01
   1 F= -.17895089E+04 E0= -.17895089E+04  d E =-.219292E-11

  free  energy   TOTEN  =     -1789.50889970 eV
  energy  without entropy=    -1789.50889970  energy(sigma->0) =    -1789.50889970
```

At this charge every ion could keep its nominal one. It started from PET-MAD's structure, slightly shaken. In 15 steps F fell by 0.12 eV, E0 ended at −1789.5089 eV, and the largest force ended at 0.024 eV/Å. Its electrons are even in number, and this run had no unpaired spins. The relaxation and the second sampling of k took 80 min of wall time on 16 CPU cores.

Its atoms are O 1 to 72, K 73 to 76, V 77 to 100, Ag 101 to 108, Au 109 to 115 and Tl 116 to 120. These are the relaxed atoms nearest to the defect, and any others that moved far.

| Atom | From the defect (Å) | Offset x, y, z (Å) | Moved (Å) |
|---|---|---|---|
| Tl118 (the defect's) | 0.00 | 0.00 0.00 0.00 | 2.65 |
| O23 | 2.62 | −1.81 −1.76 0.68 | 0.12 |
| O47 | 2.71 | −1.05 −0.49 −2.45 | 0.07 |
| O30 | 2.76 | 0.49 1.60 2.19 | 0.02 |
| Au110 | 3.05 | 2.34 −0.44 −1.90 | 0.10 |
| Au113 | 3.12 | −0.39 2.95 0.92 | 0.08 |
| O54 | 3.22 | 1.49 2.68 −0.97 | 0.04 |
| O34 | 3.29 | 2.44 −0.25 2.20 | 0.03 |
| O16 | 3.41 | 0.34 −3.31 0.72 | 0.05 |
| O40 | 3.47 | 1.21 −1.90 −2.64 | 0.06 |
| O15 | 3.49 | −2.13 2.09 −1.80 | 0.07 |
| V84 | 3.53 | −1.27 −3.28 0.25 | 0.12 |
| O63 | 3.56 | −3.07 0.77 1.64 | 0.07 |
| V92 | 3.59 | −0.49 −1.95 −2.98 | 0.04 |

VASP's levels round the last filled one were these, in eV.

```
 k-point     1 :       0.2300   -0.2720    0.2500
  band No.  band energies     occupation
    472       1.8192      2.00000
    473       1.8602      2.00000
    474       1.8956      2.00000
    475       1.9182      2.00000
    476       2.1424      2.00000
    477       2.2400      2.00000
    478       3.8322      0.00000
    479       3.8745      0.00000
    480       3.9014      0.00000
    481       3.9594      0.00000
    482       3.9880      0.00000
    483       4.0007      0.00000
```

The mean potential at the atoms differs from the perfect cell's so that −0.066 eV is added to each, and the perfect cell's highest filled level, 2.193 eV, is taken away. The shares are from VASP's projections on the atoms.

| Band | Level (eV) | Filling | Atoms spanned | Largest shares |
|---|---|---|---|---|
| 477 | −0.02 | 1.00 | 4.9 | Au109 43%, Ag108 10%, O32 5% |
| 478 | 1.57 | 0.00 | 17.2 | V98 15%, V90 10%, V82 8% |

E_defect − E_perfect = −1789.5089 − (−1785.1356) = −4.373 eV.

With the second sampling of k the same atoms gave this.

```
   1 F= -.17895009E+04 E0= -.17895009E+04  d E =-.428397E-57
```

There the difference is −1789.5009 − (−1785.1307) = −4.370 eV. The error bar is √(0.003² + 0.002²), which is rounded to 0.01 eV.

Against the pure elements, with E_F = 0, E_f = −4.373 − (−52.815) + (−50.383) = −1.94 ± 0.01 eV. It becomes −1.94 − (−1.46) + (0.03) = −0.45 eV when fixed by the rival phases.

##### Its transition levels

Only charge 0 counts as a state of its own, so no level is found.

#### The V vacancy, on site V1

##### Charge −2

VASP printed this energy after each step of the relaxation, in eV, and then these last iterations.

```
   1 F= -.17508018E+04 E0= -.17508018E+04  d E =-.452186E-45  mag=    -2.9924
   1 F= -.17515808E+04 E0= -.17515808E+04  d E =-.175158E+04  mag=    -2.9995
   2 F= -.17525532E+04 E0= -.17525532E+04  d E =-.175255E+04  mag=    -3.0033
   3 F= -.17526669E+04 E0= -.17526669E+04  d E =-.175267E+04  mag=    -3.0001
   4 F= -.17529967E+04 E0= -.17529967E+04  d E =-.175300E+04  mag=    -2.9272
   5 F= -.17530030E+04 E0= -.17530030E+04  d E =-.175300E+04  mag=    -3.0132
   6 F= -.17530682E+04 E0= -.17530682E+04  d E =-.175307E+04  mag=    -2.8466
   7 F= -.17530241E+04 E0= -.17530241E+04  d E =-.175302E+04  mag=    -2.9202
   8 F= -.17531088E+04 E0= -.17531088E+04  d E =-.175311E+04  mag=    -2.9987
   9 F= -.17531192E+04 E0= -.17531192E+04  d E =-.175312E+04  mag=    -3.0014
  10 F= -.17531390E+04 E0= -.17531390E+04  d E =-.175314E+04  mag=    -3.0007
  11 F= -.17531379E+04 E0= -.17531379E+04  d E =-.175314E+04  mag=    -3.0009
  12 F= -.17531578E+04 E0= -.17531578E+04  d E =-.175316E+04  mag=    -2.9989
  13 F= -.17531654E+04 E0= -.17531654E+04  d E =-.175317E+04  mag=    -2.9997
  14 F= -.17531816E+04 E0= -.17531816E+04  d E =-.175318E+04  mag=    -2.9991
  15 F= -.17531816E+04 E0= -.17531816E+04  d E =-.175318E+04  mag=    -2.9997
  16 F= -.17531882E+04 E0= -.17531882E+04  d E =-.175319E+04  mag=    -2.9987
  17 F= -.17531892E+04 E0= -.17531892E+04  d E =-.175319E+04  mag=    -2.9995
  18 F= -.17531907E+04 E0= -.17531907E+04  d E =-.175319E+04  mag=    -3.0009
   1 F= -.17531904E+04 E0= -.17531904E+04  d E =-.183714E-13  mag=    -3.0000

       N       E                     dE             d eps       ncg     rms          rms(c)
...
DAV:   4    -0.175319716287E+04    0.39226E-01   -0.31904E-01  2712   0.160E+00    0.900E-01
DAV:   5    -0.175319363846E+04    0.35244E-02   -0.12432E-01  2712   0.841E-01    0.703E-01
DAV:   6    -0.175319133547E+04    0.23030E-02   -0.44043E-02  2704   0.441E-01    0.431E-01
DAV:   7    -0.175319069485E+04    0.64062E-03   -0.17285E-02  2728   0.285E-01    0.263E-01
DAV:   8    -0.175319045283E+04    0.24203E-03   -0.55673E-03  2664   0.175E-01    0.173E-01
DAV:   9    -0.175319035268E+04    0.10014E-03   -0.16384E-03  1864   0.107E-01
   1 F= -.17531904E+04 E0= -.17531904E+04  d E =-.183714E-13  mag=    -3.0000

  free  energy   TOTEN  =     -1753.19035268 eV
  energy  without entropy=    -1753.19035268  energy(sigma->0) =    -1753.19035268
```

It has 3 holes more than the nominal charges would give. It started from the perfect crystal's positions, with the bonds round one or two ions bent to hold the extra charge, slightly shaken. In 20 steps F fell by 2.39 eV, E0 ended at −1753.1904 eV, and the largest force ended at 0.054 eV/Å. The cell's moment is −3.00 μB. The relaxation and the second sampling of k took 180 min of wall time on 16 CPU cores.

Its atoms are O 1 to 72, K 73 to 76, V 77 to 99, Ag 100 to 107, Au 108 to 115 and Tl 116 to 119. These are the relaxed atoms nearest to the defect, and any others that moved far or hold much spin, with the moments that VASP found in their spheres.

| Atom | From the defect (Å) | Offset x, y, z (Å) | Moved (Å) | Moment (μB) |
|---|---|---|---|---|
| O44 | 1.81 | 1.32 1.06 0.63 | 0.34 | −0.78 |
| O43 | 1.96 | −1.07 −0.37 1.60 | 0.15 | −0.01 |
| O67 | 2.02 | −0.43 0.94 −1.73 | 0.20 | 0.00 |
| O39 | 2.08 | 0.89 −1.87 −0.20 | 0.63 | −0.96 |
| O45 | 2.54 | −1.11 2.20 0.61 | 0.22 | 0.00 |
| O41 | 2.76 | −2.66 −0.09 −0.73 | 0.43 | 0.00 |
| V97 | 3.21 | −2.13 0.27 −2.38 | 0.04 | 0.01 |
| V90 | 3.27 | −1.90 1.61 2.11 | 0.12 | 0.00 |
| Ag102 | 3.28 | −0.46 −2.92 −1.43 | 0.37 | −0.27 |
| V98 | 3.30 | −1.06 2.96 −1.02 | 0.14 | 0.00 |
| V91 | 3.31 | 0.98 2.81 1.43 | 0.15 | 0.06 |
| V89 | 3.31 | −3.04 −1.07 0.76 | 0.04 | 0.00 |
| O37 | 3.32 | 0.23 1.79 2.78 | 0.07 | −0.04 |
| O61 | 3.34 | 1.01 3.15 −0.44 | 0.10 | −0.06 |
| Tl118 | 4.02 | 1.96 −3.23 1.37 | 0.12 | −0.14 |

VASP's levels round the last filled one were these, in eV.

```
 spin component 1
 k-point     1 :       0.2300   -0.2720    0.2500
  band No.  band energies     occupation
    465       1.7315      1.00000
    466       1.7675      1.00000
    467       1.8568      1.00000
    468       1.9109      1.00000
    469       2.1079      1.00000
    470       2.1627      1.00000
    471       2.3973      0.00000
    472       2.8852      0.00000
    473       3.4825      0.00000
    474       3.6831      0.00000
    475       3.7282      0.00000
    476       3.7624      0.00000
 spin component 2
 k-point     1 :       0.2300   -0.2720    0.2500
  band No.  band energies     occupation
    468       1.6866      1.00000
    469       1.7510      1.00000
    470       1.7637      1.00000
    471       1.8211      1.00000
    472       2.1020      1.00000
    473       2.1572      1.00000
    474       3.6783      0.00000
    475       3.7164      0.00000
    476       3.7463      0.00000
    477       3.7793      0.00000
    478       3.8120      0.00000
    479       3.8207      0.00000
```

The mean potential at the atoms differs from the perfect cell's so that +0.071 eV is added to each, and the perfect cell's highest filled level, 2.193 eV, is taken away. The shares are from VASP's projections on the atoms.

| Spin | Band | Level (eV) | Filling | Atoms spanned | Largest shares |
|---|---|---|---|---|---|
| up | 470 | 0.04 | 1.00 | 7.4 | Au108 32%, Ag107 11%, Au112 11% |
| up | 471 | 0.27 | 0.00 | 6.1 | O39 29%, Ag102 25%, Tl118 11% |
| up | 472 | 0.76 | 0.00 | 2.9 | O39 57%, Ag102 10%, Tl118 8% |
| up | 473 | 1.36 | 0.00 | 6 | O44 34%, V91 14%, V84 13% |
| down | 473 | 0.03 | 1.00 | 7.3 | Au108 33%, Ag107 11%, Au112 11% |
| down | 474 | 1.56 | 0.00 | 12.9 | V86 20%, V95 11%, V78 9% |

VASP's potentials at the atoms were these, in eV.

```
       1 -76.3932       2 -76.2378       3 -76.3856       4 -76.8187       5 -76.4161
       6 -76.5476       7 -76.3493       8 -76.1159       9 -76.6616      10 -76.7776
      11 -76.6480      12 -76.5475      13 -76.3425      14 -76.2593      15 -76.6400
      16 -76.9405      17 -76.4103      18 -76.4146      19 -76.0502      20 -76.4724
      21 -76.6734      22 -76.7537      23 -76.6018      24 -76.5379      25 -76.3622
      26 -76.4078      27 -76.3521      28 -76.9333      29 -76.4429      30 -76.9314
      31 -76.4283      32 -76.0622      33 -76.6194      34 -77.0347      35 -76.6365
      36 -76.6714      37 -76.3069      38 -76.1057      39 -76.4936      40 -76.6692
      41 -76.2553      42 -76.3614      43 -75.6831      44 -75.1497      45 -76.3033
      46 -76.6709      47 -75.7960      48 -76.2443      49 -76.3615      50 -76.2138
      51 -76.1811      52 -77.0335      53 -76.3057      54 -76.4158      55 -76.1866
      56 -76.0595      57 -76.5040      58 -76.8312      59 -76.7635      60 -76.5621
      61 -76.2447      62 -76.2535      63 -76.0907      64 -76.7919      65 -76.1042
      66 -76.4641      67 -75.7783      68 -75.7971      69 -76.4285      70 -76.8149
      71 -76.5461      72 -76.3505      73 -12.7536      74 -12.7320      75 -12.7447
      76 -12.6985      77 -56.8009      78 -57.0575      79 -56.8969      80 -57.1422
      81 -57.0376      82 -56.8818      83 -56.8907      84 -57.0875      85 -56.6934
      86 -57.3113      87 -57.0435      88 -57.1887      89 -57.0549      90 -56.7862
      91 -56.7549      92 -56.5721      93 -56.8963      94 -56.8371      95 -57.2001
      96 -56.4334      97 -57.1484      98 -56.8766      99 -57.0467     100 -79.3392
     101 -79.4245     102 -80.4104     103 -79.9046     104 -79.4179     105 -79.2629
     106 -79.4177     107 -79.7587     108 -74.8333     109 -75.4190     110 -75.5526
     111 -75.5278     112 -75.0161     113 -75.5314     114 -75.5009     115 -75.5466
     116 -91.5917     117 -91.8056     118 -91.9570     119 -91.6257
```

The point-charge model gives +0.428 eV for the images. Beyond 5.82 Å the 59 far atoms' potentials differ from the model's by +0.073 V, with a scatter of 0.056 V. So E_corr = 0.428 − (−2)(0.073) = +0.575 eV.

E_defect − E_perfect = −1753.1904 − (−1785.1356) = 31.945 eV.

With the second sampling of k the same atoms gave this.

```
   1 F= -.17531944E+04 E0= -.17531944E+04  d E =-.193137E-16  mag=    -2.9975
```

There the difference is −1753.1944 − (−1785.1307) = 31.936 eV. The error bar is √(0.009² + 0.112² + 0.001²), which is rounded to 0.11 eV.

Against the pure elements, with E_F = 0, E_f = 31.945 + (0.575) + (−13.814) + (−2)(1.759) = 15.19 ± 0.11 eV. It becomes 15.19 + (−7.66) = 7.52 eV when fixed by the rival phases.

##### Charge −3

VASP printed this energy after each step of the relaxation, in eV, and then these last iterations.

```
   1 F= -.17467631E+04 E0= -.17467631E+04  d E =-.321235E-06  mag=     0.0002
   1 F= -.17492722E+04 E0= -.17492722E+04  d E =-.174927E+04  mag=    -0.0009
   2 F= -.17496558E+04 E0= -.17496558E+04  d E =-.174966E+04  mag=    -0.0003
   3 F= -.17498136E+04 E0= -.17498136E+04  d E =-.174981E+04  mag=    -0.0001
   4 F= -.17500003E+04 E0= -.17500003E+04  d E =-.175000E+04  mag=    -0.0001
   5 F= -.17501300E+04 E0= -.17501300E+04  d E =-.175013E+04  mag=     0.0001
   6 F= -.17501644E+04 E0= -.17501644E+04  d E =-.175016E+04  mag=     0.0000
   7 F= -.17499983E+04 E0= -.17499983E+04  d E =-.175000E+04  mag=    -0.0000
   8 F= -.17502431E+04 E0= -.17502431E+04  d E =-.175024E+04  mag=     0.0002
   9 F= -.17503095E+04 E0= -.17503095E+04  d E =-.175031E+04  mag=    -0.0000
  10 F= -.17503648E+04 E0= -.17503648E+04  d E =-.175036E+04  mag=    -0.0000
  11 F= -.17508176E+04 E0= -.17508176E+04  d E =-.175082E+04  mag=     0.0000
  12 F= -.17511792E+04 E0= -.17511792E+04  d E =-.175118E+04  mag=     0.0000
  13 F= -.17514884E+04 E0= -.17514884E+04  d E =-.175149E+04  mag=     0.0000
  14 F= -.17516086E+04 E0= -.17516086E+04  d E =-.175161E+04  mag=     0.0000
  15 F= -.17517344E+04 E0= -.17517344E+04  d E =-.175173E+04  mag=     0.0000
  16 F= -.17517742E+04 E0= -.17517742E+04  d E =-.175177E+04  mag=    -0.0000
  17 F= -.17518444E+04 E0= -.17518444E+04  d E =-.175184E+04  mag=    -0.0000
  18 F= -.17518628E+04 E0= -.17518628E+04  d E =-.175186E+04  mag=    -0.0000
  19 F= -.17518901E+04 E0= -.17518901E+04  d E =-.175189E+04  mag=     0.0000
  20 F= -.17518945E+04 E0= -.17518945E+04  d E =-.175189E+04  mag=     0.0000
  21 F= -.17519017E+04 E0= -.17519017E+04  d E =-.175190E+04  mag=     0.0000
  22 F= -.17519023E+04 E0= -.17519023E+04  d E =-.175190E+04  mag=     0.0000
  23 F= -.17519046E+04 E0= -.17519046E+04  d E =-.175190E+04  mag=     0.0000
   1 F= -.17519043E+04 E0= -.17519043E+04  d E =-.125051E-15  mag=     0.0000

       N       E                     dE             d eps       ncg     rms          rms(c)
...
DAV:   4    -0.175190967950E+04    0.30134E-01   -0.21236E-01  2848   0.140E+00    0.827E-01
DAV:   5    -0.175190942853E+04    0.25097E-03   -0.14805E-01  2704   0.788E-01    0.699E-01
DAV:   6    -0.175190620416E+04    0.32244E-02   -0.42890E-02  2640   0.423E-01    0.414E-01
DAV:   7    -0.175190477159E+04    0.14326E-02   -0.16354E-02  2656   0.269E-01    0.213E-01
DAV:   8    -0.175190447009E+04    0.30150E-03   -0.49902E-03  2704   0.166E-01    0.172E-01
DAV:   9    -0.175190431077E+04    0.15932E-03   -0.18958E-03  2112   0.108E-01
   1 F= -.17519043E+04 E0= -.17519043E+04  d E =-.125051E-15  mag=     0.0000

  free  energy   TOTEN  =     -1751.90431077 eV
  energy  without entropy=    -1751.90431077  energy(sigma->0) =    -1751.90431077
```

It has 2 holes more than the nominal charges would give. It started from the perfect crystal's positions, with the bonds round one or two ions bent to hold the extra charge, slightly shaken. In 25 steps F fell by 5.14 eV, E0 ended at −1751.9043 eV, and the largest force ended at 0.086 eV/Å. The cell's moment is 0.00 μB. The relaxation and the second sampling of k took 248 min of wall time on 16 CPU cores.

Its atoms are O 1 to 72, K 73 to 76, V 77 to 99, Ag 100 to 107, Au 108 to 115 and Tl 116 to 119. These are the relaxed atoms nearest to the defect, and any others that moved far or hold much spin, with the moments that VASP found in their spheres.

| Atom | From the defect (Å) | Offset x, y, z (Å) | Moved (Å) | Moment (μB) |
|---|---|---|---|---|
| Ag102 | 1.52 | −0.31 −1.37 −0.58 | 2.10 | 0.00 |
| O39 | 1.60 | 1.54 −0.40 0.19 | 1.69 | 0.00 |
| O44 | 1.81 | 1.42 0.92 0.65 | 0.23 | 0.00 |
| O43 | 1.97 | −1.12 −0.42 1.56 | 0.20 | 0.00 |
| O67 | 2.01 | −0.45 0.93 −1.72 | 0.21 | 0.00 |
| O45 | 2.45 | −1.05 2.14 0.58 | 0.17 | 0.00 |
| O41 | 2.87 | −2.77 −0.04 −0.75 | 0.56 | 0.00 |
| V91 | 3.11 | 1.00 2.63 1.33 | 0.32 | 0.00 |
| V90 | 3.25 | −1.88 1.60 2.11 | 0.11 | 0.00 |
| O37 | 3.27 | 0.14 1.72 2.78 | 0.15 | 0.00 |
| V97 | 3.27 | −2.19 0.29 −2.41 | 0.09 | 0.00 |
| V98 | 3.31 | −1.05 2.97 −1.03 | 0.10 | 0.00 |
| O61 | 3.39 | 1.00 3.21 −0.48 | 0.09 | 0.00 |
| V89 | 3.40 | −3.16 −1.02 0.76 | 0.17 | 0.00 |

These pairs are much closer than any of their kind in the perfect crystal: O–O at 1.40 Å.

VASP's levels round the last filled one were these, in eV. The second spin's were the same.

```
 spin component 1
 k-point     1 :       0.2300   -0.2720    0.2500
  band No.  band energies     occupation
    467       1.7746      1.00000
    468       1.8206      1.00000
    469       2.0729      1.00000
    470       2.1200      1.00000
    471       2.6915      1.00000
    472       2.7253      1.00000
    473       3.6701      0.00000
    474       3.7428      0.00000
    475       3.7779      0.00000
    476       3.7921      0.00000
    477       3.8270      0.00000
    478       3.8513      0.00000
```

The mean potential at the atoms differs from the perfect cell's so that +0.048 eV is added to each, and the perfect cell's highest filled level, 2.193 eV, is taken away. The shares are from VASP's projections on the atoms.

| Band | Level (eV) | Filling | Atoms spanned | Largest shares |
|---|---|---|---|---|
| 471 | 0.55 | 1.00 | 4.5 | O39 37%, O44 26%, Ag102 13% |
| 472 | 0.58 | 1.00 | 4.6 | O39 37%, O44 25%, Ag102 13% |
| 473 | 1.53 | 0.00 | 7.8 | V86 30%, V78 12%, V81 9% |

VASP's potentials at the atoms were these, in eV.

```
       1 -76.3363       2 -76.2213       3 -76.3590       4 -76.7769       5 -76.4340
       6 -76.5353       7 -76.3457       8 -76.0694       9 -76.6486      10 -76.7458
      11 -76.5685      12 -76.5423      13 -76.2956      14 -76.1516      15 -76.7045
      16 -76.9267      17 -76.4341      18 -76.3934      19 -76.0344      20 -76.5149
      21 -76.6653      22 -76.7288      23 -76.5164      24 -76.4728      25 -76.2954
      26 -76.3151      27 -76.2617      28 -76.8259      29 -76.4640      30 -76.9366
      31 -76.3922      32 -75.9831      33 -76.5510      34 -77.0230      35 -76.5485
      36 -76.5837      37 -76.1633      38 -76.1075      39 -76.2887      40 -76.4107
      41 -76.1895      42 -76.4189      43 -75.7795      44 -76.5974      45 -76.3442
      46 -76.5670      47 -75.5698      48 -76.3459      49 -76.3407      50 -76.2192
      51 -76.2528      52 -76.9798      53 -76.3051      54 -76.4447      55 -76.2083
      56 -76.1547      57 -76.4934      58 -76.7773      59 -76.7163      60 -76.5738
      61 -76.1719      62 -76.3083      63 -76.1549      64 -76.7592      65 -76.1198
      66 -76.5930      67 -75.8525      68 -75.8577      69 -76.4414      70 -76.7152
      71 -76.4570      72 -76.4260      73 -12.7811      74 -12.6744      75 -12.7532
      76 -12.7631      77 -56.7856      78 -56.9857      79 -56.8742      80 -57.0489
      81 -57.0816      82 -56.8508      83 -56.7877      84 -56.9937      85 -56.5812
      86 -57.3479      87 -56.9351      88 -57.0505      89 -57.0421      90 -56.8406
      91 -56.5984      92 -56.6470      93 -56.9146      94 -56.8460      95 -57.1479
      96 -56.4898      97 -57.1139      98 -56.9263      99 -56.9745     100 -79.3102
     101 -79.4431     102 -79.2629     103 -79.8732     104 -79.4237     105 -79.2801
     106 -79.4250     107 -79.8253     108 -74.9306     109 -75.4091     110 -75.3602
     111 -75.4437     112 -75.0484     113 -75.3144     114 -75.5681     115 -75.4670
     116 -91.5927     117 -91.7404     118 -91.7118     119 -91.7738
```

The point-charge model gives +0.963 eV for the images. Beyond 5.82 Å the 60 far atoms' potentials differ from the model's by +0.004 V, with a scatter of 0.058 V. So E_corr = 0.963 − (−3)(0.004) = +0.974 eV.

E_defect − E_perfect = −1751.9043 − (−1785.1356) = 33.231 eV.

With the second sampling of k the same atoms gave this.

```
   1 F= -.17519025E+04 E0= -.17519025E+04  d E =-.231130E-58  mag=    -0.0000
```

There the difference is −1751.9025 − (−1785.1307) = 33.228 eV. The error bar is √(0.003² + 0.174² + 0.003²), which is rounded to 0.18 eV.

Against the pure elements, with E_F = 0, E_f = 33.231 + (0.974) + (−13.814) + (−3)(1.759) = 15.11 ± 0.18 eV. It becomes 15.11 + (−7.66) = 7.45 eV when fixed by the rival phases.

##### Charge −4

VASP printed this energy after each step of the relaxation, in eV, and then these last iterations.

```
   1 F= -.17442621E+04 E0= -.17442608E+04  d E =-.262368E-02  mag=     3.0000
   1 F= -.17464528E+04 E0= -.17464523E+04  d E =-.174645E+04  mag=     3.0000
   2 F= -.17469194E+04 E0= -.17469191E+04  d E =-.174692E+04  mag=     3.0000
   3 F= -.17473571E+04 E0= -.17473571E+04  d E =-.174736E+04  mag=     1.0000
   4 F= -.17445737E+04 E0= -.17445737E+04  d E =-.174457E+04  mag=     1.0000
   5 F= -.17476467E+04 E0= -.17476467E+04  d E =-.174765E+04  mag=     1.0000
   6 F= -.17479396E+04 E0= -.17479396E+04  d E =-.174794E+04  mag=     1.0000
   7 F= -.17481052E+04 E0= -.17481052E+04  d E =-.174811E+04  mag=     1.0000
   8 F= -.17482675E+04 E0= -.17482675E+04  d E =-.174827E+04  mag=     1.0000
   9 F= -.17482934E+04 E0= -.17482934E+04  d E =-.174829E+04  mag=     1.0000
  10 F= -.17483371E+04 E0= -.17483371E+04  d E =-.174834E+04  mag=     1.0000
  11 F= -.17483442E+04 E0= -.17483442E+04  d E =-.174834E+04  mag=     1.0000
  12 F= -.17483484E+04 E0= -.17483484E+04  d E =-.174835E+04  mag=     1.0000
  13 F= -.17483508E+04 E0= -.17483508E+04  d E =-.174835E+04  mag=     1.0000
  14 F= -.17483236E+04 E0= -.17483236E+04  d E =-.174832E+04  mag=     1.0000
  15 F= -.17483699E+04 E0= -.17483699E+04  d E =-.174837E+04  mag=     1.0000
  16 F= -.17483378E+04 E0= -.17483378E+04  d E =-.174834E+04  mag=     1.0000
  17 F= -.17483784E+04 E0= -.17483784E+04  d E =-.174838E+04  mag=     1.0000
  18 F= -.17483677E+04 E0= -.17483677E+04  d E =-.174837E+04  mag=     1.0000
  19 F= -.17483708E+04 E0= -.17483708E+04  d E =-.174837E+04  mag=     1.0000
  20 F= -.17483536E+04 E0= -.17483536E+04  d E =-.174835E+04  mag=     1.0000
  21 F= -.17483735E+04 E0= -.17483735E+04  d E =-.174837E+04  mag=     1.0000
  22 F= -.17483449E+04 E0= -.17483449E+04  d E =-.174834E+04  mag=     1.0000
  23 F= -.17483797E+04 E0= -.17483797E+04  d E =-.174838E+04  mag=     1.0000
  24 F= -.17483706E+04 E0= -.17483706E+04  d E =-.174837E+04  mag=     1.0000
   1 F= -.17483714E+04 E0= -.17483714E+04  d E =-.128545E-18  mag=     1.0000

       N       E                     dE             d eps       ncg     rms          rms(c)
DAV:   1    -0.174837137410E+04   -0.17484E+04   -0.85921E-05  1056   0.168E-02    0.194E-02
DAV:   2    -0.174837137680E+04   -0.26978E-05   -0.27616E-05  1024   0.129E-02    0.118E-02
DAV:   3    -0.174837137847E+04   -0.16713E-05   -0.12194E-05   976   0.599E-03
   1 F= -.17483714E+04 E0= -.17483714E+04  d E =-.128545E-18  mag=     1.0000

  free  energy   TOTEN  =     -1748.37137847 eV
  energy  without entropy=    -1748.37137847  energy(sigma->0) =    -1748.37137847
```

It has 1 hole more than the nominal charges would give. It started from the perfect crystal's positions, with the bonds round one or two ions bent to hold the extra charge, slightly shaken. In 26 steps F fell by 4.11 eV, E0 ended at −1748.3714 eV, and the largest force ended at 0.219 eV/Å. The cell's moment is 1.00 μB. The relaxation and the second sampling of k took 228 min of wall time on 16 CPU cores.

Its atoms are O 1 to 72, K 73 to 76, V 77 to 99, Ag 100 to 107, Au 108 to 115 and Tl 116 to 119. These are the relaxed atoms nearest to the defect, and any others that moved far or hold much spin, with the moments that VASP found in their spheres.

| Atom | From the defect (Å) | Offset x, y, z (Å) | Moved (Å) | Moment (μB) |
|---|---|---|---|---|
| O44 | 1.93 | 1.38 1.15 0.68 | 0.45 | 0.01 |
| O43 | 1.96 | −1.08 −0.37 1.59 | 0.16 | 0.00 |
| O67 | 2.02 | −0.42 0.97 −1.72 | 0.19 | 0.00 |
| O39 | 2.10 | 1.03 −1.76 −0.50 | 0.60 | 0.74 |
| O45 | 2.53 | −1.10 2.20 0.61 | 0.22 | 0.00 |
| O41 | 2.75 | −2.65 −0.10 −0.74 | 0.43 | 0.00 |
| V91 | 3.19 | 1.09 2.65 1.40 | 0.34 | 0.00 |
| V97 | 3.22 | −2.13 0.30 −2.40 | 0.03 | 0.00 |
| V90 | 3.27 | −1.88 1.63 2.13 | 0.09 | 0.00 |
| Ag102 | 3.30 | −0.60 −2.94 −1.37 | 0.30 | 0.04 |
| V89 | 3.31 | −3.06 −1.04 0.75 | 0.06 | 0.00 |
| V98 | 3.33 | −1.05 3.00 −0.99 | 0.09 | 0.00 |
| O37 | 3.39 | 0.16 1.84 2.84 | 0.10 | 0.00 |
| V96 | 3.42 | 0.71 1.20 −3.12 | 0.11 | 0.00 |
| Tl116 | 6.55 | 1.58 6.21 1.37 | 0.38 | 0.00 |

VASP's levels round the last filled one were these, in eV.

```
 spin component 1
 k-point     1 :       0.2300   -0.2720    0.2500
  band No.  band energies     occupation
    468       1.9428      1.00000
    469       1.9876      1.00000
    470       2.0515      1.00000
    471       2.1017      1.00000
    472       2.1363      1.00000
    473       2.3449      1.00000
    474       3.6398      0.00000
    475       3.7183      0.00000
    476       3.7566      0.00000
    477       3.7675      0.00000
    478       3.8102      0.00000
    479       3.8347      0.00000
 spin component 2
 k-point     1 :       0.2300   -0.2720    0.2500
  band No.  band energies     occupation
    467       2.0109      1.00000
    468       2.0970      1.00000
    469       2.1326      1.00000
    470       2.2368      1.00000
    471       2.2793      1.00000
    472       2.3607      1.00000
    473       3.6065      0.00000
    474       3.6398      0.00000
    475       3.7176      0.00000
    476       3.7570      0.00000
    477       3.7752      0.00000
    478       3.8188      0.00000
```

The mean potential at the atoms differs from the perfect cell's so that +0.036 eV is added to each, and the perfect cell's highest filled level, 2.193 eV, is taken away. The shares are from VASP's projections on the atoms.

| Spin | Band | Level (eV) | Filling | Atoms spanned | Largest shares |
|---|---|---|---|---|---|
| up | 473 | 0.19 | 1.00 | 5.1 | Ag105 34%, O47 26%, O44 11% |
| up | 474 | 1.48 | 0.00 | 8.5 | V86 27%, V78 13%, V81 12% |
| down | 471 | 0.12 | 1.00 | 6.7 | Ag102 28%, O39 25%, Ag105 6% |
| down | 472 | 0.20 | 1.00 | 7.2 | Ag105 27%, O47 21%, O44 9% |
| down | 473 | 1.45 | 0.00 | 4.2 | O39 47%, Ag102 6%, V82 5% |
| down | 474 | 1.48 | 0.00 | 8.4 | V86 28%, V78 12%, V81 12% |

VASP's potentials at the atoms were these, in eV.

```
       1 -76.4026       2 -76.3056       3 -76.4549       4 -76.8064       5 -76.4878
       6 -76.6201       7 -76.4527       8 -76.1920       9 -76.7469      10 -76.8277
      11 -76.5944      12 -76.6173      13 -76.3243      14 -76.2829      15 -76.7454
      16 -76.9183      17 -76.4778      18 -76.3899      19 -76.0915      20 -76.5456
      21 -76.7200      22 -76.7717      23 -76.4716      24 -76.5811      25 -76.3483
      26 -76.4706      27 -76.4142      28 -76.8875      29 -76.5133      30 -76.9878
      31 -76.5082      32 -76.1021      33 -76.6972      34 -77.0834      35 -76.5963
      36 -76.7616      37 -76.1616      38 -76.0464      39 -75.2962      40 -76.3700
      41 -76.2397      42 -76.3447      43 -75.7157      44 -74.6703      45 -76.2846
      46 -76.7165      47 -74.5238      48 -76.2972      49 -76.3254      50 -76.2440
      51 -76.1930      52 -77.0439      53 -76.3430      54 -76.4536      55 -76.2619
      56 -76.0869      57 -76.5149      58 -76.8564      59 -76.7459      60 -76.5870
      61 -76.1265      62 -76.1991      63 -76.1133      64 -76.7673      65 -76.1689
      66 -76.4608      67 -75.7807      68 -75.8095      69 -76.4369      70 -76.7977
      71 -76.3500      72 -76.3805      73 -12.8133      74 -12.6834      75 -12.8516
      76 -12.8352      77 -56.8640      78 -57.1045      79 -56.9497      80 -57.0294
      81 -57.0884      82 -56.7886      83 -56.9095      84 -56.9525      85 -56.7327
      86 -57.3494      87 -57.0848      88 -57.0885      89 -57.0362      90 -56.7862
      91 -56.2065      92 -56.5758      93 -56.9120      94 -56.8557      95 -57.1903
      96 -56.4519      97 -57.1085      98 -56.8759      99 -56.9360     100 -79.3546
     101 -79.5125     102 -79.3466     103 -79.9846     104 -79.5220     105 -79.1669
     106 -79.5037     107 -79.8141     108 -74.8969     109 -75.4362     110 -75.5696
     111 -75.6184     112 -75.1090     113 -75.3160     114 -75.5108     115 -75.5041
     116 -91.3901     117 -91.8511     118 -91.4383     119 -91.4173
```

The point-charge model gives +1.712 eV for the images. Beyond 5.82 Å the 59 far atoms' potentials differ from the model's by +0.020 V, with a scatter of 0.071 V. So E_corr = 1.712 − (−4)(0.020) = +1.794 eV.

E_defect − E_perfect = −1748.3714 − (−1785.1356) = 36.764 eV.

With the second sampling of k the same atoms gave this.

```
   1 F= -.17483691E+04 E0= -.17483691E+04  d E =-.997362E-14  mag=     1.0000
```

There the difference is −1748.3691 − (−1785.1307) = 36.762 eV. The error bar is √(0.003² + 0.286² + 0.014²), which is rounded to 0.29 eV.

Against the pure elements, with E_F = 0, E_f = 36.764 + (1.794) + (−13.814) + (−4)(1.759) = 17.71 ± 0.29 eV. It becomes 17.71 + (−7.66) = 10.04 eV when fixed by the rival phases.

##### Charge −5

VASP printed this energy after each step of the relaxation, in eV, and then these last iterations.

```
   1 F= -.17394723E+04 E0= -.17394627E+04  d E =-.191400E-01
   1 F= -.17423846E+04 E0= -.17423779E+04  d E =-.174238E+04
   2 F= -.17440346E+04 E0= -.17440346E+04  d E =-.174403E+04
   3 F= -.17437510E+04 E0= -.17437510E+04  d E =-.174375E+04
   4 F= -.17445612E+04 E0= -.17445612E+04  d E =-.174456E+04
   5 F= -.17448556E+04 E0= -.17448556E+04  d E =-.174486E+04
   6 F= -.17448354E+04 E0= -.17448354E+04  d E =-.174484E+04
   7 F= -.17451083E+04 E0= -.17451083E+04  d E =-.174511E+04
   8 F= -.17449573E+04 E0= -.17449573E+04  d E =-.174496E+04
   9 F= -.17451961E+04 E0= -.17451961E+04  d E =-.174520E+04
  10 F= -.17451857E+04 E0= -.17451857E+04  d E =-.174519E+04
  11 F= -.17452422E+04 E0= -.17452422E+04  d E =-.174524E+04
  12 F= -.17452302E+04 E0= -.17452302E+04  d E =-.174523E+04
  13 F= -.17452691E+04 E0= -.17452691E+04  d E =-.174527E+04
  14 F= -.17452737E+04 E0= -.17452737E+04  d E =-.174527E+04
  15 F= -.17452942E+04 E0= -.17452942E+04  d E =-.174529E+04
  16 F= -.17453315E+04 E0= -.17453315E+04  d E =-.174533E+04
  17 F= -.17453482E+04 E0= -.17453482E+04  d E =-.174535E+04
  18 F= -.17453719E+04 E0= -.17453719E+04  d E =-.174537E+04
  19 F= -.17453842E+04 E0= -.17453842E+04  d E =-.174538E+04
  20 F= -.17454043E+04 E0= -.17454043E+04  d E =-.174540E+04
  21 F= -.17454067E+04 E0= -.17454067E+04  d E =-.174541E+04
  22 F= -.17454196E+04 E0= -.17454196E+04  d E =-.174542E+04
  23 F= -.17454236E+04 E0= -.17454236E+04  d E =-.174542E+04
  24 F= -.17454296E+04 E0= -.17454296E+04  d E =-.174543E+04
  25 F= -.17454302E+04 E0= -.17454302E+04  d E =-.174543E+04
  26 F= -.17454335E+04 E0= -.17454335E+04  d E =-.174543E+04
  27 F= -.17454343E+04 E0= -.17454343E+04  d E =-.174543E+04
  28 F= -.17454360E+04 E0= -.17454360E+04  d E =-.174544E+04
   1 F= -.17454357E+04 E0= -.17454357E+04  d E =-.546622E-18

       N       E                     dE             d eps       ncg     rms          rms(c)
...
DAV:   4    -0.174544232021E+04    0.38062E-01   -0.29102E-01  1400   0.165E+00    0.920E-01
DAV:   5    -0.174544057032E+04    0.17499E-02   -0.14497E-01  1352   0.839E-01    0.798E-01
DAV:   6    -0.174543724893E+04    0.33214E-02   -0.51467E-02  1360   0.493E-01    0.481E-01
DAV:   7    -0.174543634461E+04    0.90432E-03   -0.21573E-02  1344   0.314E-01    0.286E-01
DAV:   8    -0.174543585485E+04    0.48977E-03   -0.68572E-03  1304   0.187E-01    0.183E-01
DAV:   9    -0.174543574031E+04    0.11454E-03   -0.23142E-03  1128   0.112E-01
   1 F= -.17454357E+04 E0= -.17454357E+04  d E =-.546622E-18

  free  energy   TOTEN  =     -1745.43574031 eV
  energy  without entropy=    -1745.43574031  energy(sigma->0) =    -1745.43574031
```

At this charge every ion could keep its nominal one. It started from the perfect crystal's positions, slightly shaken. In 30 steps F fell by 5.96 eV, E0 ended at −1745.4357 eV, and the largest force ended at 0.060 eV/Å. Its electrons are even in number, and this run had no unpaired spins. The relaxation and the second sampling of k took 46 min of wall time on 16 CPU cores.

Its atoms are O 1 to 72, K 73 to 76, V 77 to 99, Ag 100 to 107, Au 108 to 115 and Tl 116 to 119. These are the relaxed atoms nearest to the defect, and any others that moved far.

| Atom | From the defect (Å) | Offset x, y, z (Å) | Moved (Å) |
|---|---|---|---|
| O44 | 1.92 | 1.33 1.23 0.63 | 0.54 |
| O43 | 1.94 | −1.10 −0.37 1.55 | 0.18 |
| O67 | 2.01 | −0.46 0.99 −1.69 | 0.22 |
| Ag102 | 2.21 | −0.43 −2.10 −0.54 | 1.50 |
| O39 | 2.33 | 1.57 −1.70 −0.26 | 1.12 |
| O45 | 2.60 | −1.18 2.24 0.59 | 0.32 |
| O41 | 2.84 | −2.74 −0.02 −0.74 | 0.54 |
| V91 | 3.21 | 1.06 2.68 1.42 | 0.27 |
| V97 | 3.25 | −2.16 0.32 −2.41 | 0.09 |
| V90 | 3.29 | −1.91 1.64 2.12 | 0.09 |
| O37 | 3.36 | 0.10 1.83 2.81 | 0.16 |
| V89 | 3.36 | −3.13 −0.98 0.75 | 0.17 |
| V98 | 3.37 | −1.09 3.03 −1.01 | 0.11 |
| V96 | 3.39 | 0.69 1.22 −3.08 | 0.16 |
| Tl116 | 6.55 | 1.58 6.21 1.33 | 0.36 |

VASP's levels round the last filled one were these, in eV.

```
 k-point     1 :       0.2300   -0.2720    0.2500
  band No.  band energies     occupation
    468       2.0640      2.00000
    469       2.0927      2.00000
    470       2.2729      2.00000
    471       2.5900      2.00000
    472       2.6969      2.00000
    473       2.8646      2.00000
    474       3.6274      0.00000
    475       3.6598      0.00000
    476       3.7330      0.00000
    477       3.7555      0.00000
    478       3.7969      0.00000
    479       3.8553      0.00000
```

The mean potential at the atoms differs from the perfect cell's so that +0.027 eV is added to each, and the perfect cell's highest filled level, 2.193 eV, is taken away. The shares are from VASP's projections on the atoms.

| Band | Level (eV) | Filling | Atoms spanned | Largest shares |
|---|---|---|---|---|
| 470 | 0.11 | 1.00 | 5.4 | Ag105 34%, O47 24%, O44 10% |
| 471 | 0.42 | 1.00 | 3 | Ag102 51%, O39 28% |
| 472 | 0.53 | 1.00 | 3.6 | O39 49%, Ag102 14%, Tl119 10% |
| 473 | 0.70 | 1.00 | 6.3 | O39 33%, Tl118 15%, Au113 10% |
| 474 | 1.46 | 0.00 | 10.3 | V86 23%, V81 12%, V93 11% |
| 475 | 1.49 | 0.00 | 13 | V89 19%, V81 11%, V86 9% |

VASP's potentials at the atoms were these, in eV.

```
       1 -76.3894       2 -76.3150       3 -76.5172       4 -76.7222       5 -76.5049
       6 -76.5755       7 -76.4682       8 -76.2165       9 -76.7493      10 -76.8233
      11 -76.4793      12 -76.6418      13 -76.3223      14 -76.2649      15 -76.7802
      16 -76.9126      17 -76.5094      18 -76.3429      19 -76.0691      20 -76.5871
      21 -76.7566      22 -76.7405      23 -76.4237      24 -76.5739      25 -76.3235
      26 -76.4398      27 -76.4148      28 -76.8025      29 -76.5239      30 -76.9528
      31 -76.4944      32 -76.1296      33 -76.6427      34 -77.0272      35 -76.4749
      36 -76.7329      37 -76.1978      38 -76.1178      39 -74.1589      40 -76.4430
      41 -76.2660      42 -76.4881      43 -75.7268      44 -74.7269      45 -76.3522
      46 -76.7987      47 -74.5884      48 -76.3796      49 -76.3330      50 -76.2740
      51 -76.1903      52 -77.0536      53 -76.3790      54 -76.5075      55 -76.2905
      56 -76.1154      57 -76.5304      58 -76.8268      59 -76.7714      60 -76.6282
      61 -76.1372      62 -76.2662      63 -76.1252      64 -76.7779      65 -76.1908
      66 -76.5218      67 -75.8118      68 -75.8055      69 -76.4664      70 -76.7571
      71 -76.3180      72 -76.4360      73 -12.9107      74 -12.7687      75 -12.9312
      76 -12.9355      77 -56.9213      78 -57.0362      79 -56.9398      80 -56.8699
      81 -57.1383      82 -56.6876      83 -56.8933      84 -56.8528      85 -56.7432
      86 -57.2883      87 -57.0647      88 -56.9264      89 -57.1241      90 -56.8623
      91 -56.1795      92 -56.5557      93 -56.9776      94 -56.8920      95 -57.2186
      96 -56.4658      97 -57.1049      98 -56.9275      99 -56.9514     100 -79.3469
     101 -79.5386     102 -79.0328     103 -80.0238     104 -79.5731     105 -79.1987
     106 -79.5330     107 -79.8675     108 -74.9480     109 -75.4925     110 -75.5072
     111 -75.5995     112 -75.1442     113 -75.1922     114 -75.4223     115 -75.5529
     116 -91.4596     117 -91.8943     118 -91.1585     119 -91.1249
```

The point-charge model gives +2.675 eV for the images. Beyond 5.82 Å the 60 far atoms' potentials differ from the model's by −0.020 V, with a scatter of 0.097 V. So E_corr = 2.675 − (−5)(−0.020) = +2.575 eV.

E_defect − E_perfect = −1745.4357 − (−1785.1356) = 39.700 eV.

With the second sampling of k the same atoms gave this.

```
   1 F= -.17454371E+04 E0= -.17454371E+04  d E =-.134611E-14
```

There the difference is −1745.4371 − (−1785.1307) = 39.694 eV. The error bar is √(0.006² + 0.484² + 0.002²), which is rounded to 0.49 eV.

Against the pure elements, with E_F = 0, E_f = 39.700 + (2.575) + (−13.814) + (−5)(1.759) = 19.67 ± 0.49 eV. It becomes 19.67 + (−7.66) = 12.00 eV when fixed by the rival phases.

##### Its transition levels

Its lowest states cross where E_F = (19.67 − (15.11))/2 = 2.28 eV, from −3 to −5.

#### The V interstitial, from void 8

##### Charge +5

VASP printed this energy after each step of the relaxation, in eV, and then these last iterations.

```
   1 F= -.18158509E+04 E0= -.18158507E+04  d E =-.328021E-03
   1 F= -.18160493E+04 E0= -.18160493E+04  d E =-.181605E+04
   2 F= -.18171924E+04 E0= -.18171924E+04  d E =-.181719E+04
   3 F= -.18172672E+04 E0= -.18172672E+04  d E =-.181727E+04
   4 F= -.18175323E+04 E0= -.18175323E+04  d E =-.181753E+04
   5 F= -.18175379E+04 E0= -.18175379E+04  d E =-.181754E+04
   6 F= -.18176001E+04 E0= -.18176001E+04  d E =-.181760E+04
   7 F= -.18176011E+04 E0= -.18176011E+04  d E =-.181760E+04
   8 F= -.18176170E+04 E0= -.18176170E+04  d E =-.181762E+04
   9 F= -.18176163E+04 E0= -.18176163E+04  d E =-.181762E+04
  10 F= -.18176216E+04 E0= -.18176216E+04  d E =-.181762E+04
  11 F= -.18176216E+04 E0= -.18176216E+04  d E =-.181762E+04
  12 F= -.18176240E+04 E0= -.18176240E+04  d E =-.181762E+04
  13 F= -.18176234E+04 E0= -.18176234E+04  d E =-.181762E+04
  14 F= -.18176251E+04 E0= -.18176251E+04  d E =-.181763E+04
  15 F= -.18176254E+04 E0= -.18176254E+04  d E =-.181763E+04
  16 F= -.18176263E+04 E0= -.18176263E+04  d E =-.181763E+04
  17 F= -.18176236E+04 E0= -.18176236E+04  d E =-.181762E+04
   1 F= -.18176267E+04 E0= -.18176267E+04  d E =-.129967E-18

       N       E                     dE             d eps       ncg     rms          rms(c)
...
DAV:   4    -0.181763043954E+04    0.15971E-01   -0.18263E-01  1472   0.133E+00    0.815E-01
DAV:   5    -0.181762876949E+04    0.16701E-02   -0.76300E-02  1392   0.703E-01    0.586E-01
DAV:   6    -0.181762739380E+04    0.13757E-02   -0.26778E-02  1352   0.348E-01    0.375E-01
DAV:   7    -0.181762680482E+04    0.58899E-03   -0.13181E-02  1400   0.240E-01    0.206E-01
DAV:   8    -0.181762679242E+04    0.12395E-04   -0.39191E-03  1256   0.152E-01    0.161E-01
DAV:   9    -0.181762671177E+04    0.80651E-04   -0.16088E-03   992   0.101E-01
   1 F= -.18176267E+04 E0= -.18176267E+04  d E =-.129967E-18

  free  energy   TOTEN  =     -1817.62671177 eV
  energy  without entropy=    -1817.62671177  energy(sigma->0) =    -1817.62671177
```

At this charge every ion could keep its nominal one. It started from PET-MAD's structure, slightly shaken. In 19 steps F fell by 1.78 eV, E0 ended at −1817.6267 eV, and the largest force ended at 0.027 eV/Å. Its electrons are even in number, and this run had no unpaired spins. The relaxation and the second sampling of k took 83 min of wall time on 16 CPU cores.

Its atoms are O 1 to 72, K 73 to 76, V 77 to 101, Ag 102 to 109, Au 110 to 117 and Tl 118 to 121. These are the relaxed atoms nearest to the defect, and any others that moved far.

| Atom | From the defect (Å) | Offset x, y, z (Å) | Moved (Å) |
|---|---|---|---|
| V101 (the defect's) | 0.00 | 0.00 0.00 0.00 |  |
| O11 | 1.68 | 1.16 −0.18 −1.21 | 0.52 |
| O59 | 1.72 | 0.51 −1.21 1.10 | 0.48 |
| O12 | 1.79 | −1.27 −1.00 −0.77 | 0.50 |
| O27 | 2.11 | −0.86 0.95 1.68 | 0.72 |
| O51 | 2.14 | −0.27 1.98 −0.76 | 0.63 |
| Ag103 | 2.96 | −1.79 0.80 −2.22 | 0.59 |
| O1 | 3.06 | 1.20 −2.69 −0.82 | 0.21 |
| Ag106 | 3.08 | −2.77 −0.54 1.23 | 0.67 |
| V79 | 3.30 | −1.09 −2.75 −1.45 | 0.08 |
| O58 | 3.40 | −3.15 1.25 −0.26 | 0.20 |
| V96 | 3.46 | 0.99 −3.17 0.95 | 0.35 |
| V80 | 3.54 | 1.87 −1.92 −2.31 | 0.42 |
| O21 | 3.63 | −0.97 −3.49 0.20 | 0.22 |
| V85 | 3.73 | −1.40 2.37 2.52 | 0.36 |
| O56 | 4.29 | 0.92 4.19 0.16 | 0.37 |
| O32 | 4.43 | −0.09 2.95 3.30 | 0.46 |
| O2 | 4.45 | −2.59 −3.06 −1.92 | 0.53 |
| O7 | 4.99 | −0.25 −4.57 −1.98 | 0.33 |
| O43 | 5.05 | −0.51 4.55 −2.14 | 0.39 |
| O31 | 5.23 | −2.38 2.08 4.17 | 0.33 |
| O3 | 5.99 | −1.83 −0.07 5.70 | 0.32 |

VASP's levels round the last filled one were these, in eV.

```
 k-point     1 :       0.2300   -0.2720    0.2500
  band No.  band energies     occupation
    474       1.9404      2.00000
    475       1.9766      2.00000
    476       2.0559      2.00000
    477       2.1172      2.00000
    478       2.3188      2.00000
    479       2.4438      2.00000
    480       3.0967      0.00000
    481       3.2868      0.00000
    482       3.3360      0.00000
    483       3.4518      0.00000
    484       3.5704      0.00000
    485       3.6178      0.00000
```

The mean potential at the atoms differs from the perfect cell's so that +0.004 eV is added to each, and the perfect cell's highest filled level, 2.193 eV, is taken away. The shares are from VASP's projections on the atoms.

| Band | Level (eV) | Filling | Atoms spanned | Largest shares |
|---|---|---|---|---|
| 478 | 0.13 | 1.00 | 5.1 | Au110 42%, Ag109 12%, V85 5% |
| 479 | 0.26 | 1.00 | 4.6 | Au114 45%, O68 8%, V97 4% |
| 480 | 0.91 | 0.00 | 6.1 | V96 28%, V80 23%, V77 14% |
| 481 | 1.10 | 0.00 | 5.6 | V101 33%, V96 23%, V79 7% |
| 482 | 1.15 | 0.00 | 3.4 | V79 52%, V96 11%, V101 6% |
| 483 | 1.26 | 0.00 | 6.9 | V101 27%, V96 19%, V80 16% |
| 484 | 1.38 | 0.00 | 5.9 | V80 38%, V101 9%, V96 7% |
| 485 | 1.43 | 0.00 | 10.3 | V101 24%, V96 11%, V80 9% |

VASP's potentials at the atoms were these, in eV.

```
       1 -76.4514       2 -76.9526       3 -76.9080       4 -77.3073       5 -76.4384
       6 -76.3887       7 -76.7024       8 -76.6327       9 -76.7448      10 -76.8497
      11 -76.6962      12 -77.2700      13 -76.1932      14 -76.0271      15 -76.8672
      16 -76.6466      17 -76.5000      18 -76.2757      19 -76.3696      20 -76.9067
      21 -76.7300      22 -76.6664      23 -76.3778      24 -76.3422      25 -76.4580
      26 -76.2288      27 -76.4539      28 -76.5799      29 -76.3070      30 -76.6953
      31 -76.4546      32 -76.2613      33 -76.4642      34 -76.7456      35 -76.4878
      36 -76.6692      37 -76.1327      38 -75.8697      39 -76.0492      40 -76.4095
      41 -76.0333      42 -76.2408      43 -76.0676      44 -75.7120      45 -76.2402
      46 -76.4299      47 -76.2315      48 -76.2950      49 -76.5744      50 -76.0265
      51 -76.5400      52 -77.5027      53 -76.0980      54 -76.3886      55 -76.4316
      56 -76.5899      57 -76.3398      58 -76.5648      59 -76.7002      60 -76.4011
      61 -76.1257      62 -76.0330      63 -76.1165      64 -76.5478      65 -76.1343
      66 -76.6121      67 -76.1358      68 -75.8632      69 -76.3396      70 -76.6497
      71 -76.3368      72 -76.2901      73 -12.1388      74 -12.0015      75 -12.2378
      76 -12.5153      77 -57.2670      78 -56.7861      79 -57.4180      80 -57.5450
      81 -57.1712      82 -56.6906      83 -56.6796      84 -56.6963      85 -56.8699
      86 -57.0393      87 -56.8089      88 -56.7841      89 -56.4447      90 -56.8123
      91 -56.5318      92 -56.6837      93 -57.1265      94 -56.7846      95 -56.6397
      96 -57.5834      97 -56.4622      98 -56.9784      99 -56.6362     100 -56.8537
     101 -57.5206     102 -78.9348     103 -79.5840     104 -79.0134     105 -79.6314
     106 -79.5387     107 -79.0231     108 -79.1053     109 -79.3429     110 -74.7779
     111 -75.2269     112 -75.3147     113 -75.3457     114 -74.7686     115 -75.1415
     116 -75.1398     117 -75.0455     118 -91.1417     119 -91.4640     120 -91.3438
     121 -91.0008
```

The point-charge model gives +2.675 eV for the images. Beyond 5.82 Å the 64 far atoms' potentials differ from the model's by +0.062 V, with a scatter of 0.192 V. So E_corr = 2.675 − (+5)(0.062) = +2.364 eV.

E_defect − E_perfect = −1817.6267 − (−1785.1356) = −32.491 eV.

With the second sampling of k the same atoms gave this.

```
   1 F= -.18176328E+04 E0= -.18176328E+04  d E =-.290390E-33
```

There the difference is −1817.6328 − (−1785.1307) = −32.502 eV. The error bar is √(0.011² + 0.961² + 0.001²), which is rounded to 0.96 eV.

Against the pure elements, with E_F = 0, E_f = −32.491 + (2.364) − (−13.814) + (+5)(1.759) = −7.52 ± 0.96 eV. It becomes −7.52 − (−7.66) = 0.15 eV when fixed by the rival phases.

##### Charge +4

VASP printed this energy after each step of the relaxation, in eV, and then these last iterations.

```
   1 F= -.18133527E+04 E0= -.18133527E+04  d E =-.210097E-07  mag=     1.0260
   1 F= -.18132756E+04 E0= -.18132756E+04  d E =-.181328E+04  mag=     0.9986
   2 F= -.18142927E+04 E0= -.18142927E+04  d E =-.181429E+04  mag=     1.0002
   3 F= -.18143333E+04 E0= -.18143333E+04  d E =-.181433E+04  mag=     0.9998
   4 F= -.18145410E+04 E0= -.18145410E+04  d E =-.181454E+04  mag=     0.9996
   5 F= -.18145538E+04 E0= -.18145538E+04  d E =-.181455E+04  mag=     1.0006
   6 F= -.18146105E+04 E0= -.18146105E+04  d E =-.181461E+04  mag=     1.0001
   7 F= -.18146134E+04 E0= -.18146134E+04  d E =-.181461E+04  mag=     1.0003
   8 F= -.18146380E+04 E0= -.18146380E+04  d E =-.181464E+04  mag=     1.0001
   9 F= -.18146365E+04 E0= -.18146365E+04  d E =-.181464E+04  mag=     0.9999
  10 F= -.18146453E+04 E0= -.18146453E+04  d E =-.181465E+04  mag=     0.9997
  11 F= -.18146449E+04 E0= -.18146449E+04  d E =-.181464E+04  mag=     1.0003
  12 F= -.18146474E+04 E0= -.18146474E+04  d E =-.181465E+04  mag=     1.0000
  13 F= -.18146465E+04 E0= -.18146465E+04  d E =-.181465E+04  mag=     1.0001
  14 F= -.18146480E+04 E0= -.18146480E+04  d E =-.181465E+04  mag=     1.0000
   1 F= -.18146464E+04 E0= -.18146464E+04  d E =-.146179E-31  mag=     1.0000

       N       E                     dE             d eps       ncg     rms          rms(c)
...
DAV:   7    -0.181464742350E+04    0.43150E-02   -0.42717E-02  2656   0.360E-01    0.308E-01
DAV:   8    -0.181464686472E+04    0.55877E-03   -0.10676E-02  2680   0.259E-01    0.277E-01
DAV:   9    -0.181464660141E+04    0.26332E-03   -0.43809E-03  2488   0.159E-01    0.165E-01
DAV:  10    -0.181464631916E+04    0.28225E-03   -0.18725E-03  2024   0.129E-01    0.110E-01
DAV:  11    -0.181464656761E+04   -0.24845E-03   -0.38291E-03  2400   0.116E-01    0.190E-01
DAV:  12    -0.181464643747E+04    0.13014E-03   -0.57822E-04  1144   0.665E-02
   1 F= -.18146464E+04 E0= -.18146464E+04  d E =-.146179E-31  mag=     1.0000

  free  energy   TOTEN  =     -1814.64643747 eV
  energy  without entropy=    -1814.64643747  energy(sigma->0) =    -1814.64643747
```

It has 1 electron more than the nominal charges would give. It started from PET-MAD's structure, with the bonds round one or two ions bent to hold the extra charge, slightly shaken. In 16 steps F fell by 1.29 eV, E0 ended at −1814.6464 eV, and the largest force ended at 0.094 eV/Å. The cell's moment is 1.00 μB. The relaxation and the second sampling of k took 88 min of wall time on 16 CPU cores.

Its atoms are O 1 to 72, K 73 to 76, V 77 to 101, Ag 102 to 109, Au 110 to 117 and Tl 118 to 121. These are the relaxed atoms nearest to the defect, and any others that moved far or hold much spin, with the moments that VASP found in their spheres.

| Atom | From the defect (Å) | Offset x, y, z (Å) | Moved (Å) | Moment (μB) |
|---|---|---|---|---|
| V101 (the defect's) | 0.00 | 0.00 0.00 0.00 |  | 0.86 |
| O12 | 1.74 | −1.13 −1.08 −0.76 | 0.51 | −0.06 |
| O11 | 1.87 | 1.32 −0.31 −1.29 | 0.46 | −0.03 |
| O59 | 1.88 | 0.65 −1.34 1.16 | 0.43 | −0.02 |
| O51 | 2.01 | −0.12 1.86 −0.75 | 0.65 | −0.02 |
| O27 | 2.01 | −0.75 0.83 1.68 | 0.72 | −0.01 |
| Ag103 | 2.88 | −1.64 0.70 −2.26 | 0.60 | −0.01 |
| Ag106 | 3.01 | −2.67 −0.66 1.22 | 0.72 | 0.00 |
| O58 | 3.22 | −2.99 1.15 −0.28 | 0.19 | 0.00 |
| O1 | 3.22 | 1.30 −2.83 −0.84 | 0.17 | 0.00 |
| V96 | 3.37 | 1.08 −3.04 0.98 | 0.15 | 0.07 |
| V80 | 3.38 | 1.94 −1.73 −2.17 | 0.15 | 0.10 |
| V79 | 3.40 | −0.93 −2.91 −1.47 | 0.03 | 0.01 |
| V93 | 3.63 | −0.39 3.57 −0.54 | 0.26 | 0.04 |
| V85 | 3.63 | −1.28 2.27 2.52 | 0.35 | 0.02 |
| O56 | 4.22 | 1.09 4.07 0.15 | 0.39 | 0.00 |
| O32 | 4.35 | 0.05 2.81 3.31 | 0.49 | 0.00 |
| O2 | 4.44 | −2.46 −3.17 −1.91 | 0.52 | 0.00 |
| O43 | 4.93 | −0.33 4.43 −2.14 | 0.42 | 0.00 |
| O31 | 5.11 | −2.28 1.97 4.13 | 0.34 | 0.00 |
| O7 | 5.12 | −0.16 −4.70 −2.01 | 0.31 | 0.00 |
| O34 | 5.16 | −4.07 −0.06 3.16 | 0.31 | 0.00 |
| O3 | 5.93 | −1.62 −0.15 5.70 | 0.32 | 0.00 |

VASP's levels round the last filled one were these, in eV.

```
 spin component 1
 k-point     1 :       0.2300   -0.2720    0.2500
  band No.  band energies     occupation
    475       1.9625      1.00000
    476       2.0150      1.00000
    477       2.0915      1.00000
    478       2.2555      1.00000
    479       2.4000      1.00000
    480       2.4378      1.00000
    481       3.1624      0.00000
    482       3.1854      0.00000
    483       3.4716      0.00000
    484       3.5209      0.00000
    485       3.6085      0.00000
    486       3.8066      0.00000
 spin component 2
 k-point     1 :       0.2300   -0.2720    0.2500
  band No.  band energies     occupation
    474       1.9236      1.00000
    475       1.9627      1.00000
    476       2.0149      1.00000
    477       2.0919      1.00000
    478       2.2550      1.00000
    479       2.4371      1.00000
    480       3.3063      0.00000
    481       3.4731      0.00000
    482       3.5582      0.00000
    483       3.6524      0.00000
    484       3.6972      0.00000
    485       3.7415      0.00000
```

The mean potential at the atoms differs from the perfect cell's so that −0.026 eV is added to each, and the perfect cell's highest filled level, 2.193 eV, is taken away. The shares are from VASP's projections on the atoms.

| Spin | Band | Level (eV) | Filling | Atoms spanned | Largest shares |
|---|---|---|---|---|---|
| up | 479 | 0.18 | 1.00 | 3.1 | V101 56%, V80 6%, V96 4% |
| up | 480 | 0.22 | 1.00 | 4.3 | Au114 47%, O68 7%, V97 4% |
| up | 481 | 0.94 | 0.00 | 4.2 | V101 46%, V79 11%, V96 9% |
| up | 482 | 0.97 | 0.00 | 4.2 | V79 36%, V101 32%, V80 3% |
| up | 483 | 1.25 | 0.00 | 5.9 | V96 36%, V101 13%, V80 13% |
| up | 484 | 1.30 | 0.00 | 7.3 | V80 25%, V96 19%, V79 16% |
| up | 485 | 1.39 | 0.00 | 8.8 | V80 25%, V101 13%, V93 12% |
| down | 479 | 0.22 | 1.00 | 4.1 | Au114 48%, O68 7%, V97 5% |
| down | 480 | 1.09 | 0.00 | 2.4 | V79 64%, V101 8%, O21 4% |
| down | 481 | 1.25 | 0.00 | 5.4 | V96 34%, V101 23%, V80 13% |
| down | 482 | 1.34 | 0.00 | 7.4 | V80 28%, V96 15%, V101 13% |
| down | 483 | 1.43 | 0.00 | 6.8 | V96 28%, V80 19%, V101 13% |
| down | 484 | 1.48 | 0.00 | 8.3 | V96 24%, V80 19%, V101 13% |

VASP's potentials at the atoms were these, in eV.

```
       1 -76.2406       2 -76.9515       3 -76.5009       4 -77.0669       5 -76.1982
       6 -76.2923       7 -76.6687       8 -76.0766       9 -76.6829      10 -76.7951
      11 -76.5776      12 -77.3826      13 -76.1880      14 -76.0389      15 -76.6240
      16 -76.7078      17 -76.2745      18 -76.2189      19 -76.3809      20 -76.4627
      21 -76.6847      22 -76.6278      23 -76.4162      24 -76.3548      25 -76.3072
      26 -76.2142      27 -76.5494      28 -76.5949      29 -76.2231      30 -76.6307
      31 -76.3109      32 -76.3286      33 -76.4654      34 -76.7607      35 -76.4950
      36 -76.6892      37 -76.1322      38 -75.9050      39 -76.1046      40 -76.4239
      41 -76.0602      42 -76.2855      43 -76.1680      44 -75.7648      45 -76.2774
      46 -76.4508      47 -76.2276      48 -76.3349      49 -76.2519      50 -75.9755
      51 -76.6903      52 -77.1976      53 -76.1460      54 -76.3883      55 -76.2987
      56 -76.6900      57 -76.4052      58 -76.5355      59 -76.6172      60 -76.4110
      61 -76.0453      62 -76.0352      63 -76.0687      64 -76.5466      65 -76.1048
      66 -76.6262      67 -76.1398      68 -75.8091      69 -76.3266      70 -76.6769
      71 -76.2832      72 -76.3066      73 -12.1807      74 -12.0954      75 -12.2740
      76 -12.4174      77 -56.8201      78 -56.7434      79 -57.4573      80 -57.3728
      81 -56.9323      82 -56.6854      83 -56.6767      84 -56.7456      85 -56.9160
      86 -57.0334      87 -56.8056      88 -56.7905      89 -56.5064      90 -56.8344
      91 -56.5592      92 -56.6985      93 -57.2486      94 -56.7582      95 -56.6457
      96 -57.4015      97 -56.4104      98 -57.0037      99 -56.6614     100 -56.8317
     101 -56.8923     102 -78.9831     103 -79.6987     104 -79.0649     105 -79.5492
     106 -79.6078     107 -79.0177     108 -79.0596     109 -79.4108     110 -74.8575
     111 -75.2517     112 -75.2379     113 -75.3733     114 -74.6603     115 -75.0897
     116 -75.2187     117 -75.0999     118 -91.1109     119 -91.4866     120 -91.4300
     121 -91.0882
```

The point-charge model gives +1.712 eV for the images. Beyond 5.82 Å the 63 far atoms' potentials differ from the model's by +0.004 V, with a scatter of 0.115 V. So E_corr = 1.712 − (+4)(0.004) = +1.695 eV.

E_defect − E_perfect = −1814.6464 − (−1785.1356) = −29.511 eV.

With the second sampling of k the same atoms gave this.

```
   1 F= -.18146492E+04 E0= -.18146492E+04  d E =-.219013E-40  mag=     1.0000
```

There the difference is −1814.6492 − (−1785.1307) = −29.519 eV. The error bar is √(0.008² + 0.459² + 0.003²), which is rounded to 0.46 eV.

Against the pure elements, with E_F = 0, E_f = −29.511 + (1.695) − (−13.814) + (+4)(1.759) = −6.97 ± 0.46 eV. It becomes −6.97 − (−7.66) = 0.70 eV when fixed by the rival phases.

##### Charge +3

VASP printed this energy after each step of the relaxation, in eV, and then these last iterations.

```
   1 F= -.18098805E+04 E0= -.18098805E+04  d E =-.154690E-12  mag=     1.9994
   1 F= -.18096598E+04 E0= -.18096598E+04  d E =-.180966E+04  mag=     1.9927
   2 F= -.18110571E+04 E0= -.18110571E+04  d E =-.181106E+04  mag=     2.0001
   3 F= -.18110931E+04 E0= -.18110931E+04  d E =-.181109E+04  mag=     1.9998
   4 F= -.18115600E+04 E0= -.18115600E+04  d E =-.181156E+04  mag=     2.0008
   5 F= -.18115362E+04 E0= -.18115362E+04  d E =-.181154E+04  mag=     1.9993
   6 F= -.18116601E+04 E0= -.18116601E+04  d E =-.181166E+04  mag=     1.9998
   7 F= -.18116656E+04 E0= -.18116656E+04  d E =-.181167E+04  mag=     2.0000
   8 F= -.18116936E+04 E0= -.18116936E+04  d E =-.181169E+04  mag=     1.9990
   9 F= -.18116947E+04 E0= -.18116947E+04  d E =-.181169E+04  mag=     1.9988
  10 F= -.18117100E+04 E0= -.18117100E+04  d E =-.181171E+04  mag=     1.9989
  11 F= -.18117082E+04 E0= -.18117082E+04  d E =-.181171E+04  mag=     1.9988
  12 F= -.18117157E+04 E0= -.18117157E+04  d E =-.181172E+04  mag=     2.0000
  13 F= -.18117148E+04 E0= -.18117148E+04  d E =-.181171E+04  mag=     2.0000
  14 F= -.18117178E+04 E0= -.18117178E+04  d E =-.181172E+04  mag=     2.0000
  15 F= -.18117179E+04 E0= -.18117179E+04  d E =-.181172E+04  mag=     1.9999
  16 F= -.18117192E+04 E0= -.18117192E+04  d E =-.181172E+04  mag=     2.0003
   1 F= -.18117185E+04 E0= -.18117185E+04  d E =-.303343E-11  mag=     2.0000

       N       E                     dE             d eps       ncg     rms          rms(c)
...
DAV:   4    -0.181172739115E+04    0.18010E-01   -0.22453E-01  2888   0.119E+00    0.118E+00
DAV:   5    -0.181172041540E+04    0.69758E-02   -0.11266E-01  2768   0.736E-01    0.580E-01
DAV:   6    -0.181171914117E+04    0.12742E-02   -0.37678E-02  2728   0.421E-01    0.365E-01
DAV:   7    -0.181171857632E+04    0.56485E-03   -0.12694E-02  2696   0.241E-01    0.188E-01
DAV:   8    -0.181171859118E+04   -0.14864E-04   -0.41776E-03  2504   0.130E-01    0.138E-01
DAV:   9    -0.181171854254E+04    0.48644E-04   -0.12163E-03  1632   0.879E-02
   1 F= -.18117185E+04 E0= -.18117185E+04  d E =-.303343E-11  mag=     2.0000

  free  energy   TOTEN  =     -1811.71854254 eV
  energy  without entropy=    -1811.71854254  energy(sigma->0) =    -1811.71854254
```

It has 2 electrons more than the nominal charges would give. It started from PET-MAD's structure, with the bonds round one or two ions bent to hold the extra charge, slightly shaken. In 18 steps F fell by 1.84 eV, E0 ended at −1811.7185 eV, and the largest force ended at 0.052 eV/Å. The cell's moment is 2.00 μB. The relaxation and the second sampling of k took 162 min of wall time on 16 CPU cores.

Its atoms are O 1 to 72, K 73 to 76, V 77 to 101, Ag 102 to 109, Au 110 to 117 and Tl 118 to 121. These are the relaxed atoms nearest to the defect, and any others that moved far or hold much spin, with the moments that VASP found in their spheres.

| Atom | From the defect (Å) | Offset x, y, z (Å) | Moved (Å) | Moment (μB) |
|---|---|---|---|---|
| V101 (the defect's) | 0.00 | 0.00 0.00 0.00 |  | 1.52 |
| O59 | 1.82 | 0.55 −1.43 0.99 | 0.44 | −0.10 |
| O12 | 1.94 | −1.25 −1.18 −0.92 | 0.49 | −0.02 |
| O11 | 1.95 | 1.18 −0.36 −1.51 | 0.40 | −0.05 |
| O27 | 2.00 | −0.91 0.80 1.60 | 0.64 | −0.02 |
| O51 | 2.09 | −0.23 1.85 −0.93 | 0.59 | −0.02 |
| Ag103 | 2.99 | −1.71 0.60 −2.37 | 0.53 | 0.00 |
| Ag106 | 3.04 | −2.77 −0.73 1.02 | 0.69 | 0.00 |
| O1 | 3.27 | 1.19 −2.88 −1.00 | 0.19 | −0.01 |
| O58 | 3.33 | −3.11 1.11 −0.44 | 0.17 | 0.00 |
| V79 | 3.41 | −1.08 −2.83 −1.57 | 0.15 | 0.09 |
| V80 | 3.42 | 1.79 −1.78 −2.30 | 0.14 | 0.12 |
| V96 | 3.42 | 0.97 −3.17 0.83 | 0.22 | 0.29 |
| V85 | 3.60 | −1.42 2.26 2.41 | 0.30 | 0.04 |
| O56 | 4.18 | 0.96 4.06 0.01 | 0.35 | 0.00 |
| O32 | 4.25 | −0.08 2.80 3.19 | 0.45 | 0.00 |
| O2 | 4.60 | −2.58 −3.21 −2.06 | 0.53 | −0.01 |
| O43 | 5.01 | −0.48 4.43 −2.28 | 0.37 | 0.00 |
| O31 | 5.07 | −2.43 1.96 3.99 | 0.30 | 0.00 |

VASP's levels round the last filled one were these, in eV.

```
 spin component 1
 k-point     1 :       0.2300   -0.2720    0.2500
  band No.  band energies     occupation
    476       2.0116      1.00000
    477       2.0704      1.00000
    478       2.1983      1.00000
    479       2.4154      1.00000
    480       2.5138      1.00000
    481       2.7065      1.00000
    482       3.2590      0.00000
    483       3.5022      0.00000
    484       3.6483      0.00000
    485       3.8090      0.00000
    486       3.8591      0.00000
    487       3.8784      0.00000
 spin component 2
 k-point     1 :       0.2300   -0.2720    0.2500
  band No.  band energies     occupation
    474       1.9471      1.00000
    475       1.9640      1.00000
    476       2.0155      1.00000
    477       2.0746      1.00000
    478       2.2028      1.00000
    479       2.4184      1.00000
    480       3.6806      0.00000
    481       3.7698      0.00000
    482       3.8028      0.00000
    483       3.8571      0.00000
    484       3.8961      0.00000
    485       3.9233      0.00000
```

The mean potential at the atoms differs from the perfect cell's so that −0.057 eV is added to each, and the perfect cell's highest filled level, 2.193 eV, is taken away. The shares are from VASP's projections on the atoms.

| Spin | Band | Level (eV) | Filling | Atoms spanned | Largest shares |
|---|---|---|---|---|---|
| up | 479 | 0.17 | 1.00 | 4.1 | Au114 48%, O68 7%, Ag105 5% |
| up | 480 | 0.26 | 1.00 | 2.2 | V101 66%, V80 7%, V79 3% |
| up | 481 | 0.46 | 1.00 | 3.2 | V101 53%, V96 16%, V79 3% |
| up | 482 | 1.01 | 0.00 | 4.3 | V101 40%, V96 26%, V85 6% |
| up | 483 | 1.25 | 0.00 | 4.6 | V96 43%, V101 14%, O59 6% |
| up | 484 | 1.40 | 0.00 | 8.7 | V80 25%, V96 19%, V101 9% |
| down | 479 | 0.17 | 1.00 | 4.1 | Au114 48%, O68 7%, Ag105 5% |
| down | 480 | 1.43 | 0.00 | 7.1 | V96 32%, V101 11%, V81 10% |

VASP's potentials at the atoms were these, in eV.

```
       1 -76.1539       2 -76.4593       3 -76.3118       4 -76.7282       5 -76.1391
       6 -76.2541       7 -76.3768       8 -75.9492       9 -76.4221      10 -76.7666
      11 -76.4397      12 -76.6097      13 -76.1791      14 -76.0288      15 -76.6015
      16 -76.7358      17 -76.2786      18 -76.2370      19 -76.3460      20 -76.4934
      21 -76.4152      22 -76.6787      23 -76.4509      24 -76.3451      25 -76.1844
      26 -76.1676      27 -76.5030      28 -76.5989      29 -76.1884      30 -76.6246
      31 -76.2658      32 -76.2485      33 -76.4125      34 -76.7587      35 -76.4669
      36 -76.5934      37 -76.1647      38 -75.9283      39 -76.1115      40 -76.4695
      41 -76.0898      42 -76.3023      43 -76.1352      44 -75.7921      45 -76.3050
      46 -76.4825      47 -76.2821      48 -76.3476      49 -76.3805      50 -76.0069
      51 -76.6109      52 -76.9871      53 -76.1558      54 -76.3867      55 -76.2575
      56 -76.5992      57 -76.4192      58 -76.5446      59 -76.5688      60 -76.3659
      61 -76.1358      62 -76.0796      63 -76.0983      64 -76.5838      65 -76.1344
      66 -76.6489      67 -76.1751      68 -75.8493      69 -76.3177      70 -76.7122
      71 -76.3452      72 -76.3556      73 -12.2081      74 -12.1335      75 -12.2819
      76 -12.3851      77 -56.6982      78 -56.7423      79 -56.9672      80 -57.1656
      81 -56.9687      82 -56.6941      83 -56.6733      84 -56.7884      85 -56.8881
      86 -57.0346      87 -56.7518      88 -56.8013      89 -56.5199      90 -56.8576
      91 -56.5836      92 -56.7315      93 -57.1974      94 -56.7522      95 -56.6292
      96 -57.1919      97 -56.4406      98 -57.0341      99 -56.7001     100 -56.8798
     101 -55.7626     102 -79.0297     103 -79.5112     104 -79.0789     105 -79.5545
     106 -79.5239     107 -79.0656     108 -79.0702     109 -79.4576     110 -74.9075
     111 -75.2579     112 -75.2163     113 -75.3850     114 -74.6718     115 -75.0641
     116 -75.2616     117 -75.1420     118 -91.1873     119 -91.5683     120 -91.4778
     121 -91.1801
```

The point-charge model gives +0.963 eV for the images. Beyond 5.82 Å the 63 far atoms' potentials differ from the model's by −0.017 V, with a scatter of 0.094 V. So E_corr = 0.963 − (+3)(−0.017) = +1.015 eV.

E_defect − E_perfect = −1811.7185 − (−1785.1356) = −26.583 eV.

With the second sampling of k the same atoms gave this.

```
   1 F= -.18117171E+04 E0= -.18117171E+04  d E =-.654402E-38  mag=     2.0000
```

There the difference is −1811.7171 − (−1785.1307) = −26.586 eV. The error bar is √(0.003² + 0.281² + 0.002²), which is rounded to 0.28 eV.

Against the pure elements, with E_F = 0, E_f = −26.583 + (1.015) − (−13.814) + (+3)(1.759) = −6.48 ± 0.28 eV. It becomes −6.48 − (−7.66) = 1.19 eV when fixed by the rival phases.

##### Its transition levels

Its lowest states cross where E_F = (−6.48 − (−7.52))/2 = 0.52 eV, from +5 to +3.

#### The V-on-K antisite, on site K2

##### Charge +3

VASP printed this energy after each step of the relaxation, in eV, and then these last iterations.

```
   1 F= -.17948818E+04 E0= -.17948818E+04  d E =-.285302E-06  mag=     3.0020
   1 F= -.17944925E+04 E0= -.17944874E+04  d E =-.179449E+04  mag=     0.0234
   1 F= -.17986772E+04 E0= -.17986743E+04  d E =-.571523E-02  mag=     2.8088
   1 F= -.17992264E+04 E0= -.17992263E+04  d E =-.257061E-03  mag=     1.0019
   1 F= -.17992486E+04 E0= -.17992430E+04  d E =-.111700E-01  mag=     1.8115
   1 F= -.17999380E+04 E0= -.17999380E+04  d E =-.708601E-34  mag=     2.9988
   1 F= -.18001164E+04 E0= -.18001164E+04  d E =-.235154E-46  mag=     3.0130
   1 F= -.18003495E+04 E0= -.18003495E+04  d E =-.311113E-24  mag=     3.0000
   1 F= -.18002359E+04 E0= -.18002359E+04  d E =-.138498E-44  mag=     2.9925
   1 F= -.18006453E+04 E0= -.18006453E+04  d E =-.581987E-13  mag=     2.9980
   1 F= -.18008086E+04 E0= -.18008086E+04  d E =-.918477E-43  mag=     2.9993
   1 F= -.18007112E+04 E0= -.18007112E+04  d E =-.223513E-08  mag=     3.0000
   1 F= -.18009081E+04 E0= -.18009081E+04  d E =-.220366E-22  mag=     2.9903
   1 F= -.18009217E+04 E0= -.18009217E+04  d E =-.214730E-11  mag=     3.0000
   1 F= -.18009951E+04 E0= -.18009951E+04  d E =-.251059E-14  mag=     2.9878
   1 F= -.18009759E+04 E0= -.18009759E+04  d E =-.197074E-16  mag=     3.0022
   1 F= -.18010096E+04 E0= -.18010096E+04  d E =-.460604E-13  mag=     3.0000
   1 F= -.18009769E+04 E0= -.18009769E+04  d E =-.142205E-17  mag=     2.9745
   1 F= -.18010378E+04 E0= -.18010378E+04  d E =-.192414E-20  mag=     2.9977
   1 F= -.18010392E+04 E0= -.18010392E+04  d E =-.707080E-21  mag=     2.9994
   1 F= -.18010506E+04 E0= -.18010506E+04  d E =-.638258E-16  mag=     3.0008
   1 F= -.18010473E+04 E0= -.18010473E+04  d E =-.540464E-25  mag=     3.0000
   1 F= -.18010569E+04 E0= -.18010569E+04  d E =-.304934E-18  mag=     3.0000
   1 F= -.18010519E+04 E0= -.18010519E+04  d E =-.570170E-12  mag=     3.0000
   1 F= -.18010601E+04 E0= -.18010601E+04  d E =-.956314E-14  mag=     3.0000

       N       E                     dE             d eps       ncg     rms          rms(c)
...
DAV:   4    -0.180106888951E+04    0.25979E-01   -0.37809E-01  2928   0.155E+00    0.104E+00
DAV:   5    -0.180106174317E+04    0.71463E-02   -0.10461E-01  2888   0.761E-01    0.538E-01
DAV:   6    -0.180106154018E+04    0.20299E-03   -0.50451E-02  2736   0.440E-01    0.441E-01
DAV:   7    -0.180106032609E+04    0.12141E-02   -0.17941E-02  2712   0.310E-01    0.248E-01
DAV:   8    -0.180106015666E+04    0.16943E-03   -0.52785E-03  2624   0.161E-01    0.180E-01
DAV:   9    -0.180106010452E+04    0.52139E-04   -0.17278E-03  2008   0.100E-01
   1 F= -.18010601E+04 E0= -.18010601E+04  d E =-.956314E-14  mag=     3.0000

  free  energy   TOTEN  =     -1801.06010452 eV
  energy  without entropy=    -1801.06010452  energy(sigma->0) =    -1801.06010452
```

It has 1 electron more than the nominal charges would give. It started from the perfect crystal's positions, with the bonds round one or two ions bent to hold the extra charge, slightly shaken. In 25 steps F fell by 6.18 eV, E0 ended at −1801.0601 eV, and the largest force ended at 0.121 eV/Å. The cell's moment is 3.00 μB. The relaxation and the second sampling of k took 350 min of wall time on 16 CPU cores.

Its atoms are O 1 to 72, K 73 to 75, V 76 to 100, Ag 101 to 108, Au 109 to 116 and Tl 117 to 120. These are the relaxed atoms nearest to the defect, and any others that moved far or hold much spin, with the moments that VASP found in their spheres.

| Atom | From the defect (Å) | Offset x, y, z (Å) | Moved (Å) | Moment (μB) |
|---|---|---|---|---|
| V88 (the defect's) | 0.00 | 0.00 0.00 0.00 | 0.83 | 1.70 |
| O54 | 1.87 | −0.17 −1.86 −0.02 | 1.15 | −0.06 |
| O38 | 1.95 | 1.60 0.34 −1.07 | 0.65 | −0.06 |
| O14 | 2.00 | 1.15 −0.62 1.51 | 0.44 | −0.02 |
| O52 | 2.06 | −1.38 0.61 1.41 | 0.65 | −0.02 |
| O4 | 2.12 | −0.76 1.67 −1.07 | 0.66 | −0.02 |
| V94 | 3.06 | 1.24 −2.70 0.74 | 0.47 | 0.09 |
| O53 | 3.28 | 2.31 −2.22 −0.70 | 0.05 | 0.00 |
| Au111 | 3.31 | −0.54 2.21 2.41 | 0.34 | 0.00 |
| O8 | 3.37 | −2.07 −0.22 −2.65 | 0.18 | 0.00 |
| Au114 | 3.40 | 0.16 3.37 −0.42 | 0.37 | 0.00 |
| O1 | 3.40 | −3.25 0.88 −0.50 | 0.21 | 0.00 |
| O42 | 3.43 | 0.60 −1.86 −2.81 | 0.13 | 0.00 |
| O20 | 3.47 | −2.98 −1.62 0.69 | 0.13 | 0.00 |
| V82 | 3.50 | 2.62 −0.10 2.32 | 0.33 | 0.07 |
| V91 | 3.51 | 3.23 1.00 −0.95 | 0.13 | 0.11 |
| O24 | 3.86 | 2.22 1.42 2.82 | 0.42 | 0.00 |
| O29 | 4.27 | 1.27 −3.18 2.55 | 0.33 | 0.00 |
| Tl117 | 4.40 | −1.55 −3.69 −1.82 | 0.35 | 0.00 |
| O58 | 4.41 | 1.03 −4.29 0.22 | 0.93 | −0.01 |
| O59 | 4.58 | −3.62 2.17 1.78 | 0.40 | 0.00 |
| O11 | 4.63 | −2.86 3.41 −1.28 | 0.36 | −0.01 |
| O25 | 4.78 | −2.15 2.31 −3.59 | 0.34 | 0.00 |
| O22 | 5.18 | 1.14 5.05 0.12 | 0.30 | −0.01 |
| Au110 | 6.00 | 0.37 −5.96 −0.57 | 0.33 | 0.00 |
| Au109 | 7.44 | 6.54 −2.88 2.07 | 0.07 | 0.42 |

VASP's levels round the last filled one were these, in eV.

```
 spin component 1
 k-point     1 :       0.2300   -0.2720    0.2500
  band No.  band energies     occupation
    473       1.9457      1.00000
    474       2.0386      1.00000
    475       2.0632      1.00000
    476       2.2629      1.00000
    477       2.5536      1.00000
    478       2.6383      1.00000
    479       3.4165      0.00000
    480       3.6869      0.00000
    481       3.7277      0.00000
    482       3.7655      0.00000
    483       3.8121      0.00000
    484       3.8569      0.00000
 spin component 2
 k-point     1 :       0.2300   -0.2720    0.2500
  band No.  band energies     occupation
    470       1.7635      1.00000
    471       1.8119      1.00000
    472       1.8661      1.00000
    473       1.9547      1.00000
    474       2.0437      1.00000
    475       2.0762      1.00000
    476       2.9174      0.00000
    477       3.6691      0.00000
    478       3.7074      0.00000
    479       3.7942      0.00000
    480       3.8538      0.00000
    481       3.8915      0.00000
```

The mean potential at the atoms differs from the perfect cell's so that +0.005 eV is added to each, and the perfect cell's highest filled level, 2.193 eV, is taken away. The shares are from VASP's projections on the atoms.

| Spin | Band | Level (eV) | Filling | Atoms spanned | Largest shares |
|---|---|---|---|---|---|
| up | 477 | 0.37 | 1.00 | 2 | V88 69%, V91 7%, V82 4% |
| up | 478 | 0.45 | 1.00 | 1.8 | V88 73%, V94 6%, O54 3% |
| up | 479 | 1.23 | 0.00 | 5.3 | V94 30%, V88 29%, V91 6% |
| down | 475 | −0.11 | 1.00 | 7.2 | Au113 34%, Ag104 9%, O68 6% |
| down | 476 | 0.73 | 0.00 | 5.7 | Au109 37%, V84 9%, V81 9% |
| down | 477 | 1.48 | 0.00 | 5.8 | V94 38%, V85 9%, V90 8% |

But the nominal charges don't describe this state. The lowest empty orbital is led by Au109, where an electron's potential energy has changed by −1.5 eV, so that ion has been oxidised.

VASP's potentials at the atoms were these, in eV.

```
       1 -76.1898       2 -76.0244       3 -76.2234       4 -76.7493       5 -76.1024
       6 -76.2923       7 -76.1666       8 -75.9033       9 -76.5891      10 -76.5521
      11 -76.4725      12 -76.5289      13 -76.1960      14 -76.5395      15 -76.4828
      16 -76.6989      17 -76.1571      18 -76.6003      19 -76.5250      20 -76.3665
      21 -76.5462      22 -76.8233      23 -76.4235      24 -76.8331      25 -76.1379
      26 -76.2901      27 -76.5069      28 -76.6939      29 -76.1419      30 -76.7708
      31 -76.3542      32 -76.3444      33 -76.6566      34 -76.7380      35 -76.4909
      36 -76.4520      37 -76.1111      38 -76.3045      39 -76.1166      40 -76.5073
      41 -76.2853      42 -76.3681      43 -76.4005      44 -75.8937      45 -76.3143
      46 -76.9484      47 -76.1428      48 -76.7579      49 -76.0934      50 -76.0516
      51 -76.5969      52 -76.9178      53 -76.4595      54 -76.3788      55 -76.2024
      56 -76.4150      57 -76.5114      58 -77.1460      59 -76.5450      60 -76.2841
      61 -76.0692      62 -76.0173      63 -76.1405      64 -76.5581      65 -76.3419
      66 -76.7469      67 -76.3099      68 -75.8370      69 -76.3258      70 -76.8583
      71 -76.2720      72 -76.3718      73 -12.2226      74 -12.3743      75 -12.5452
      76 -56.6425      77 -56.8880      78 -56.7775      79 -57.0548      80 -56.8411
      81 -57.1146      82 -57.0000      83 -56.8163      84 -56.8833      85 -57.0881
      86 -56.7894      87 -56.8930      88 -55.4186      89 -56.5409      90 -56.8094
      91 -56.9838      92 -56.6622      93 -56.9421      94 -57.3191      95 -56.6344
      96 -57.1380      97 -56.4514      98 -57.1836      99 -56.7034     100 -56.8399
     101 -79.2414     102 -79.3862     103 -79.1782     104 -79.5902     105 -79.3737
     106 -79.1639     107 -79.1197     108 -79.5045     109 -76.3369     110 -75.3912
     111 -75.2877     112 -75.2928     113 -74.8003     114 -75.2094     115 -75.2117
     116 -75.1954     117 -91.2680     118 -91.3547     119 -91.3341     120 -91.2367
```

Au109, 7.4 Å away, lies 1.6 V from the far atoms' median, and its moment has gone from 0.00 to 0.42 μB, so it holds a carrier. So the alignment leaves out O18, O32, Au109, O56 and O66.

The point-charge model gives +0.963 eV for the images. Beyond 5.82 Å the 53 remaining far atoms' potentials differ from the model's by +0.029 V, with a scatter of 0.127 V. So E_corr = 0.963 − (+3)(0.029) = +0.875 eV.

E_defect − E_perfect = −1801.0601 − (−1785.1356) = −15.924 eV.

With the second sampling of k the same atoms gave this.

```
   1 F= -.18010587E+04 E0= -.18010587E+04  d E =-.468877E-22  mag=     3.0000
```

There the difference is −1801.0587 − (−1785.1307) = −15.928 eV. The error bar is √(0.004² + 0.380² + 0.009²), which is rounded to 0.38 eV.

Against the pure elements, with E_F = 0, E_f = −15.924 + (0.875) + (−5.710) − (−13.814) + (+3)(1.759) = −1.67 ± 0.38 eV. It becomes −1.67 + (−3.69) − (−7.66) = 2.31 eV when fixed by the rival phases.

##### Charge +2

VASP printed this energy after each step of the relaxation, in eV, and then these last iterations.

```
   1 F= -.17918610E+04 E0= -.17918589E+04  d E =-.427017E-02  mag=     2.0000
   1 F= -.17955250E+04 E0= -.17955236E+04  d E =-.179553E+04  mag=     2.0000
   2 F= -.17964662E+04 E0= -.17964636E+04  d E =-.179647E+04  mag=     2.0000
   3 F= -.17964615E+04 E0= -.17964615E+04  d E =-.179646E+04  mag=     2.0000
   4 F= -.17968554E+04 E0= -.17968554E+04  d E =-.179686E+04  mag=     2.0000
   5 F= -.17973985E+04 E0= -.17973985E+04  d E =-.179740E+04  mag=     2.0000
   6 F= -.17978078E+04 E0= -.17978078E+04  d E =-.179781E+04  mag=     2.0000
   7 F= -.17973403E+04 E0= -.17973403E+04  d E =-.179734E+04  mag=     2.0000
   8 F= -.17980851E+04 E0= -.17980851E+04  d E =-.179809E+04  mag=     2.0000
   9 F= -.17977807E+04 E0= -.17977807E+04  d E =-.179778E+04  mag=     2.0000
  10 F= -.17981740E+04 E0= -.17981740E+04  d E =-.179817E+04  mag=     2.0000
  11 F= -.17981859E+04 E0= -.17981859E+04  d E =-.179819E+04  mag=     2.0000
  12 F= -.17980689E+04 E0= -.17980689E+04  d E =-.179807E+04  mag=     2.0000
  13 F= -.17982270E+04 E0= -.17982270E+04  d E =-.179823E+04  mag=     2.0000
  14 F= -.17982583E+04 E0= -.17982583E+04  d E =-.179826E+04  mag=     2.0000
  15 F= -.17982848E+04 E0= -.17982848E+04  d E =-.179828E+04  mag=     2.0000
  16 F= -.17982962E+04 E0= -.17982962E+04  d E =-.179830E+04  mag=     2.0000
  17 F= -.17982955E+04 E0= -.17982955E+04  d E =-.179830E+04  mag=     2.0000
  18 F= -.17982968E+04 E0= -.17982968E+04  d E =-.179830E+04  mag=     2.0000
  19 F= -.17982950E+04 E0= -.17982950E+04  d E =-.179830E+04  mag=     2.0000
  20 F= -.17982891E+04 E0= -.17982891E+04  d E =-.179829E+04  mag=     2.0000
  21 F= -.17982513E+04 E0= -.17982513E+04  d E =-.179825E+04  mag=     2.0000
  22 F= -.17983088E+04 E0= -.17983088E+04  d E =-.179831E+04  mag=     2.0000
  23 F= -.17982820E+04 E0= -.17982820E+04  d E =-.179828E+04  mag=     2.0000
  24 F= -.17983211E+04 E0= -.17983211E+04  d E =-.179832E+04  mag=     2.0000
  25 F= -.17983152E+04 E0= -.17983152E+04  d E =-.179832E+04  mag=     2.0000
  26 F= -.17982995E+04 E0= -.17982995E+04  d E =-.179830E+04  mag=     2.0000
  27 F= -.17983113E+04 E0= -.17983113E+04  d E =-.179831E+04  mag=     2.0000
  28 F= -.17981945E+04 E0= -.17981945E+04  d E =-.179819E+04  mag=     2.0000
  29 F= -.17983217E+04 E0= -.17983217E+04  d E =-.179832E+04  mag=     2.0000
  30 F= -.17983186E+04 E0= -.17983186E+04  d E =-.179832E+04  mag=     2.0000
  31 F= -.17983302E+04 E0= -.17983302E+04  d E =-.179833E+04  mag=     2.0000
  32 F= -.17982125E+04 E0= -.17982125E+04  d E =-.179821E+04  mag=     2.0000
  33 F= -.17983421E+04 E0= -.17983421E+04  d E =-.179834E+04  mag=     2.0000
  34 F= -.17983403E+04 E0= -.17983403E+04  d E =-.179834E+04  mag=     2.0000
  35 F= -.17983744E+04 E0= -.17983744E+04  d E =-.179837E+04  mag=     2.0000
  36 F= -.17983251E+04 E0= -.17983251E+04  d E =-.179833E+04  mag=     2.0000
  37 F= -.17983959E+04 E0= -.17983959E+04  d E =-.179840E+04  mag=     2.0000
  38 F= -.17983586E+04 E0= -.17983586E+04  d E =-.179836E+04  mag=     2.0000
  39 F= -.17984123E+04 E0= -.17984123E+04  d E =-.179841E+04  mag=     2.0000
  40 F= -.17984055E+04 E0= -.17984055E+04  d E =-.179841E+04  mag=     2.0000
  41 F= -.17984210E+04 E0= -.17984210E+04  d E =-.179842E+04  mag=     2.0000
  42 F= -.17984202E+04 E0= -.17984202E+04  d E =-.179842E+04  mag=     2.0000
  43 F= -.17984256E+04 E0= -.17984256E+04  d E =-.179843E+04  mag=     2.0000
  44 F= -.17984157E+04 E0= -.17984157E+04  d E =-.179842E+04  mag=     2.0000
  45 F= -.17984332E+04 E0= -.17984332E+04  d E =-.179843E+04  mag=     2.0000
  46 F= -.17983551E+04 E0= -.17983551E+04  d E =-.179836E+04  mag=     2.0000
  47 F= -.17984384E+04 E0= -.17984384E+04  d E =-.179844E+04  mag=     2.0000
  48 F= -.17984340E+04 E0= -.17984340E+04  d E =-.179843E+04  mag=     2.0000
  49 F= -.17984201E+04 E0= -.17984201E+04  d E =-.179842E+04  mag=     2.0000
  50 F= -.17984051E+04 E0= -.17984051E+04  d E =-.179841E+04  mag=     2.0000
  51 F= -.17984194E+04 E0= -.17984194E+04  d E =-.179842E+04  mag=     2.0000
  52 F= -.17982375E+04 E0= -.17982375E+04  d E =-.179824E+04  mag=     2.0000
   1 F= -.17984201E+04 E0= -.17984201E+04  d E =-.576233E-40  mag=     2.0000
   1 F= -.17984397E+04 E0= -.17984397E+04  d E =-.174179E-48  mag=     2.0000

       N       E                     dE             d eps       ncg     rms          rms(c)
DAV:   1    -0.179843970310E+04   -0.17984E+04   -0.99063E-04  1104   0.616E-02    0.923E-02
DAV:   2    -0.179843971285E+04   -0.97485E-05   -0.20093E-04  1104   0.374E-02    0.495E-02
DAV:   3    -0.179843971871E+04   -0.58599E-05   -0.88362E-05  1056   0.194E-02
   1 F= -.17984397E+04 E0= -.17984397E+04  d E =-.174179E-48  mag=     2.0000

  free  energy   TOTEN  =     -1798.43971871 eV
  energy  without entropy=    -1798.43971871  energy(sigma->0) =    -1798.43971871
```

It has 2 electrons more than the nominal charges would give. It started from the perfect crystal's positions, with the bonds round one or two ions bent to hold the extra charge, slightly shaken. In 55 steps F fell by 6.58 eV, E0 ended at −1798.4397 eV, and the largest force ended at 0.081 eV/Å. The cell's moment is 2.00 μB. The relaxation and the second sampling of k took 151 min of wall time on 16 CPU cores.

Its atoms are O 1 to 72, K 73 to 75, V 76 to 100, Ag 101 to 108, Au 109 to 116 and Tl 117 to 120. These are the relaxed atoms nearest to the defect, and any others that moved far or hold much spin, with the moments that VASP found in their spheres.

| Atom | From the defect (Å) | Offset x, y, z (Å) | Moved (Å) | Moment (μB) |
|---|---|---|---|---|
| V88 (the defect's) | 0.00 | 0.00 0.00 0.00 | 0.76 | 1.75 |
| O14 | 1.95 | 0.89 −0.02 1.73 | 0.70 | −0.05 |
| O38 | 1.98 | 1.65 0.76 −0.79 | 0.35 | −0.02 |
| O42 | 2.00 | 0.31 −1.08 −1.65 | 0.63 | −0.03 |
| O4 | 2.09 | −0.85 1.85 −0.47 | 0.88 | −0.03 |
| O54 | 2.14 | −0.24 −2.00 0.71 | 0.60 | −0.02 |
| O53 | 2.84 | 2.21 −1.79 −0.07 | 0.11 | 0.01 |
| O8 | 3.02 | −2.20 0.22 −2.06 | 0.15 | 0.00 |
| V90 | 3.05 | 2.01 −1.31 −1.88 | 0.13 | 0.04 |
| V94 | 3.17 | 1.24 −2.62 1.28 | 0.14 | 0.02 |
| O52 | 3.24 | −1.83 1.16 2.41 | 0.09 | 0.00 |
| K75 | 3.46 | 0.21 1.33 −3.19 | 0.06 | 0.00 |
| O20 | 3.50 | −3.07 −1.13 1.24 | 0.02 | 0.00 |
| V91 | 3.54 | 3.19 1.47 −0.44 | 0.17 | 0.06 |
| Au114 | 3.60 | 0.08 3.59 0.12 | 0.51 | 0.00 |
| V79 | 3.62 | −2.54 2.29 −1.19 | 0.33 | 0.05 |
| O41 | 4.13 | 2.42 −0.37 −3.32 | 0.34 | 0.00 |
| O24 | 4.25 | 1.95 1.77 3.34 | 0.31 | −0.01 |
| O11 | 4.79 | −2.88 3.77 −0.61 | 0.51 | −0.01 |

VASP's levels round the last filled one were these, in eV.

```
 spin component 1
 k-point     1 :       0.2300   -0.2720    0.2500
  band No.  band energies     occupation
    473       1.9475      1.00000
    474       2.0056      1.00000
    475       2.1703      1.00000
    476       2.2346      1.00000
    477       2.2702      1.00000
    478       2.3645      1.00000
    479       3.5013      0.00000
    480       3.7025      0.00000
    481       3.7292      0.00000
    482       3.8386      0.00000
    483       3.8624      0.00000
    484       3.8900      0.00000
 spin component 2
 k-point     1 :       0.2300   -0.2720    0.2500
  band No.  band energies     occupation
    471       1.8537      1.00000
    472       1.8973      1.00000
    473       1.9580      1.00000
    474       2.0108      1.00000
    475       2.1758      1.00000
    476       2.2683      1.00000
    477       3.6910      0.00000
    478       3.7885      0.00000
    479       3.7939      0.00000
    480       3.8574      0.00000
    481       3.8926      0.00000
    482       3.9138      0.00000
```

The mean potential at the atoms differs from the perfect cell's so that −0.024 eV is added to each, and the perfect cell's highest filled level, 2.193 eV, is taken away. The shares are from VASP's projections on the atoms.

| Spin | Band | Level (eV) | Filling | Atoms spanned | Largest shares |
|---|---|---|---|---|---|
| up | 478 | 0.15 | 1.00 | 2.1 | V88 68%, V79 3%, O38 3% |
| up | 479 | 1.28 | 0.00 | 6 | V88 32%, V79 17%, V90 15% |
| up | 480 | 1.48 | 0.00 | 11.9 | V79 16%, V94 13%, V90 13% |
| down | 476 | 0.05 | 1.00 | 5.1 | Au109 42%, Ag108 8%, O32 5% |
| down | 477 | 1.47 | 0.00 | 3.8 | V79 49%, V96 6%, V90 6% |

VASP's potentials at the atoms were these, in eV.

```
       1 -76.2022       2 -75.9954       3 -76.2411       4 -76.7194       5 -76.1415
       6 -76.3017       7 -76.1757       8 -76.0152       9 -76.5757      10 -76.5180
      11 -76.5341      12 -76.4387      13 -76.1861      14 -76.4365      15 -76.4341
      16 -76.7308      17 -76.1792      18 -76.2921      19 -76.4876      20 -76.2816
      21 -76.4141      22 -76.6140      23 -76.4174      24 -76.8317      25 -76.0701
      26 -76.3532      27 -76.2701      28 -76.7047      29 -76.2499      30 -76.7182
      31 -76.3672      32 -76.0254      33 -76.4931      34 -76.7915      35 -76.3170
      36 -76.5214      37 -76.1998      38 -76.3558      39 -76.1315      40 -76.5569
      41 -76.3122      42 -76.4234      43 -76.5805      44 -76.0667      45 -76.4662
      46 -77.0144      47 -76.2764      48 -76.6630      49 -76.1252      50 -75.9673
      51 -76.6846      52 -76.7387      53 -76.3902      54 -76.4381      55 -76.0875
      56 -76.4265      57 -76.4629      58 -77.0764      59 -76.3640      60 -76.2891
      61 -76.1013      62 -76.1273      63 -76.1399      64 -76.5923      65 -76.2210
      66 -76.7740      67 -76.3352      68 -75.8329      69 -76.3760      70 -76.7537
      71 -76.3161      72 -76.4319      73 -12.2935      74 -12.3153      75 -12.5481
      76 -56.6771      77 -56.8556      78 -56.7359      79 -57.2034      80 -56.8265
      81 -56.7389      82 -57.0321      83 -56.8515      84 -56.6073      85 -57.0698
      86 -56.8863      87 -56.8663      88 -55.6781      89 -56.5832      90 -57.1980
      91 -56.8796      92 -56.7252      93 -56.9973      94 -56.9919      95 -56.5734
      96 -56.8789      97 -56.4602      98 -57.1327      99 -56.7369     100 -56.8263
     101 -79.2010     102 -79.3938     103 -79.2421     104 -79.6412     105 -79.1820
     106 -79.1084     107 -79.1308     108 -79.4819     109 -74.7889     110 -75.2228
     111 -75.2671     112 -75.3634     113 -74.7543     114 -74.9860     115 -75.1694
     116 -75.2324     117 -91.3716     118 -91.4865     119 -91.3024     120 -91.2929
```

The point-charge model gives +0.428 eV for the images. Beyond 5.82 Å the 56 far atoms' potentials differ from the model's by −0.021 V, with a scatter of 0.068 V. So E_corr = 0.428 − (+2)(−0.021) = +0.471 eV.

E_defect − E_perfect = −1798.4397 − (−1785.1356) = −13.304 eV.

With the second sampling of k the same atoms gave this.

```
   1 F= -.17984343E+04 E0= -.17984343E+04  d E =-.976343E-20  mag=     2.0000
```

There the difference is −1798.4343 − (−1785.1307) = −13.304 eV. The error bar is √(0.000² + 0.137² + 0.006²), which is rounded to 0.14 eV.

Against the pure elements, with E_F = 0, E_f = −13.304 + (0.471) + (−5.710) − (−13.814) + (+2)(1.759) = −1.21 ± 0.14 eV. It becomes −1.21 + (−3.69) − (−7.66) = 2.77 eV when fixed by the rival phases.

##### Charge +1

VASP printed this energy after each step of the relaxation, in eV, and then these last iterations.

```
   1 F= -.17889319E+04 E0= -.17889319E+04  d E =-.823441E-04  mag=     3.0023
   1 F= -.17931030E+04 E0= -.17931030E+04  d E =-.179310E+04  mag=     2.9919
   2 F= -.17938800E+04 E0= -.17938800E+04  d E =-.179388E+04  mag=     2.9998
   1 F= -.17940773E+04 E0= -.17940773E+04  d E =-.253990E-13  mag=     3.0000
   1 F= -.17944439E+04 E0= -.17944439E+04  d E =-.923171E-12  mag=     2.9969
   1 F= -.17943482E+04 E0= -.17943482E+04  d E =-.129577E-11  mag=     3.0006
   1 F= -.17945550E+04 E0= -.17945550E+04  d E =-.326321E-11  mag=     3.0002
   1 F= -.17946932E+04 E0= -.17946932E+04  d E =-.479288E-24  mag=     2.9996
   1 F= -.17947416E+04 E0= -.17947416E+04  d E =-.283389E-20  mag=     2.9996
   1 F= -.17948418E+04 E0= -.17948418E+04  d E =-.373187E-21  mag=     3.0000
   1 F= -.17947158E+04 E0= -.17947158E+04  d E =-.123665E-44  mag=     2.9985
   1 F= -.17949366E+04 E0= -.17949366E+04  d E =-.253764E-40  mag=     3.0012
   1 F= -.17950564E+04 E0= -.17950564E+04  d E =-.333629E-15  mag=     3.0006
   1 F= -.17950820E+04 E0= -.17950820E+04  d E =-.910557E-13  mag=     3.0052
   1 F= -.17951456E+04 E0= -.17951456E+04  d E =-.400194E-14  mag=     3.0000
   1 F= -.17951396E+04 E0= -.17951396E+04  d E =-.358162E-11  mag=     3.0000
   1 F= -.17951929E+04 E0= -.17951929E+04  d E =-.149835E-49  mag=     2.9993
   1 F= -.17951849E+04 E0= -.17951849E+04  d E =-.593506E-12  mag=     3.0000
   1 F= -.17952226E+04 E0= -.17952226E+04  d E =-.231077E-24  mag=     3.0000
   1 F= -.17952435E+04 E0= -.17952435E+04  d E =-.222883E-11  mag=     3.0000
   1 F= -.17952501E+04 E0= -.17952501E+04  d E =-.419456E-28  mag=     2.9985
   1 F= -.17953086E+04 E0= -.17953086E+04  d E =-.120327E-12  mag=     3.0000
   1 F= -.17953150E+04 E0= -.17953150E+04  d E =-.153728E-16  mag=     3.0000
   1 F= -.17953465E+04 E0= -.17953465E+04  d E =-.129582E-29  mag=     2.9998
   1 F= -.17953393E+04 E0= -.17953393E+04  d E =-.623260E-33  mag=     3.0000
   1 F= -.17953676E+04 E0= -.17953676E+04  d E =-.963277E-13  mag=     3.0000
   1 F= -.17953649E+04 E0= -.17953649E+04  d E =-.163279E-23  mag=     3.0000
   1 F= -.17953741E+04 E0= -.17953741E+04  d E =-.203649E-17  mag=     3.0000

       N       E                     dE             d eps       ncg     rms          rms(c)
...
DAV:   6    -0.179537945253E+04    0.64659E-02   -0.12593E-01  2744   0.802E-01    0.849E-01
DAV:   7    -0.179537626037E+04    0.31922E-02   -0.72275E-02  2752   0.584E-01    0.498E-01
DAV:   8    -0.179537490163E+04    0.13587E-02   -0.22290E-02  2808   0.329E-01    0.307E-01
DAV:   9    -0.179537436689E+04    0.53475E-03   -0.80756E-03  2784   0.215E-01    0.245E-01
DAV:  10    -0.179537427056E+04    0.96325E-04   -0.44472E-03  2528   0.150E-01    0.159E-01
DAV:  11    -0.179537409121E+04    0.17935E-03   -0.17763E-03  2120   0.103E-01
   1 F= -.17953741E+04 E0= -.17953741E+04  d E =-.203649E-17  mag=     3.0000

  free  energy   TOTEN  =     -1795.37409121 eV
  energy  without entropy=    -1795.37409121  energy(sigma->0) =    -1795.37409121
```

It has 3 electrons more than the nominal charges would give. It started from the perfect crystal's positions, with the bonds round one or two ions bent to hold the extra charge, slightly shaken. In 28 steps F fell by 6.44 eV, E0 ended at −1795.3741 eV, and the largest force ended at 0.048 eV/Å. The cell's moment is 3.00 μB. The relaxation and the second sampling of k took 231 min of wall time on 16 CPU cores.

Its atoms are O 1 to 72, K 73 to 75, V 76 to 100, Ag 101 to 108, Au 109 to 116 and Tl 117 to 120. These are the relaxed atoms nearest to the defect, and any others that moved far or hold much spin, with the moments that VASP found in their spheres.

| Atom | From the defect (Å) | Offset x, y, z (Å) | Moved (Å) | Moment (μB) |
|---|---|---|---|---|
| V88 (the defect's) | 0.00 | 0.00 0.00 0.00 | 1.38 | 1.76 |
| O14 | 1.89 | 1.74 0.31 0.66 | 0.40 | −0.06 |
| O20 | 1.90 | −1.84 −0.46 −0.08 | 0.21 | −0.07 |
| O54 | 1.91 | 0.68 −1.68 −0.61 | 0.31 | −0.06 |
| O52 | 2.04 | −0.71 1.72 0.84 | 0.37 | −0.02 |
| Au113 | 2.60 | −1.29 −1.67 1.52 | 0.28 | 0.03 |
| Ag104 | 2.93 | 0.07 0.62 2.86 | 0.46 | 0.02 |
| V94 | 3.10 | 2.27 −2.10 −0.07 | 0.06 | 0.15 |
| V96 | 3.20 | −2.55 1.83 0.60 | 0.06 | 0.07 |
| O1 | 3.40 | −2.41 2.06 −1.23 | 0.07 | 0.00 |
| O29 | 3.60 | 2.06 −2.39 1.73 | 0.15 | 0.00 |
| V82 | 3.65 | 3.26 0.82 1.41 | 0.12 | 0.16 |
| O53 | 3.65 | 3.14 −1.19 −1.43 | 0.05 | 0.00 |
| Au111 | 3.72 | 0.24 3.31 1.68 | 0.26 | 0.00 |
| V80 | 3.80 | −3.52 −1.15 −0.86 | 0.04 | 0.83 |

These pairs are much closer than any of their kind in the perfect crystal: V–Au at 2.60 Å.

VASP's levels round the last filled one were these, in eV.

```
 spin component 1
 k-point     1 :       0.2300   -0.2720    0.2500
  band No.  band energies     occupation
    474       1.9148      1.00000
    475       1.9521      1.00000
    476       2.2689      1.00000
    477       2.3707      1.00000
    478       2.4758      1.00000
    479       3.0123      1.00000
    480       3.5122      0.00000
    481       3.6854      0.00000
    482       3.7073      0.00000
    483       3.8495      0.00000
    484       3.8796      0.00000
    485       3.9235      0.00000
 spin component 2
 k-point     1 :       0.2300   -0.2720    0.2500
  band No.  band energies     occupation
    471       1.8041      1.00000
    472       1.8313      1.00000
    473       1.8888      1.00000
    474       1.9233      1.00000
    475       1.9554      1.00000
    476       2.2709      1.00000
    477       3.7146      0.00000
    478       3.8118      0.00000
    479       3.8645      0.00000
    480       3.9193      0.00000
    481       3.9373      0.00000
    482       3.9779      0.00000
```

The mean potential at the atoms differs from the perfect cell's so that −0.046 eV is added to each, and the perfect cell's highest filled level, 2.193 eV, is taken away. The shares are from VASP's projections on the atoms.

| Spin | Band | Level (eV) | Filling | Atoms spanned | Largest shares |
|---|---|---|---|---|---|
| up | 477 | 0.13 | 1.00 | 2.2 | V88 67%, V82 6%, Ag104 4% |
| up | 478 | 0.24 | 1.00 | 2.1 | V88 68%, V94 7%, V96 4% |
| up | 479 | 0.77 | 1.00 | 2.3 | V80 64%, V88 11%, Au113 4% |
| up | 480 | 1.27 | 0.00 | 4.2 | V88 43%, V82 16%, V96 14% |
| up | 481 | 1.45 | 0.00 | 7.7 | V96 23%, V88 21%, V94 15% |
| up | 482 | 1.47 | 0.00 | 11.4 | V96 17%, V88 13%, V85 12% |
| down | 476 | 0.03 | 1.00 | 4.3 | Au109 46%, Ag108 9%, O32 6% |
| down | 477 | 1.48 | 0.00 | 3.6 | V96 52%, V88 4%, V85 4% |

VASP's potentials at the atoms were these, in eV.

```
       1 -76.1700       2 -75.9680       3 -76.0161       4 -76.4959       5 -76.1716
       6 -76.2563       7 -76.0164       8 -75.8531       9 -76.3958      10 -76.5352
      11 -76.2113      12 -76.3707      13 -76.2040      14 -76.5908      15 -76.3463
      16 -76.7760      17 -76.2895      18 -76.2763      19 -76.4440      20 -76.7352
      21 -76.6496      22 -76.6477      23 -76.4727      24 -76.8303      25 -76.0881
      26 -76.1637      27 -76.2215      28 -76.6788      29 -76.2301      30 -76.7159
      31 -76.3398      32 -75.9855      33 -76.4452      34 -76.8078      35 -76.3025
      36 -76.5010      37 -76.1513      38 -75.9879      39 -76.0952      40 -76.5115
      41 -76.1477      42 -76.3734      43 -76.2619      44 -75.8780      45 -76.4064
      46 -76.4527      47 -76.3388      48 -76.3094      49 -76.1753      50 -76.1436
      51 -76.5216      52 -77.1293      53 -76.2682      54 -76.7100      55 -76.0427
      56 -76.3189      57 -76.4874      58 -77.2037      59 -76.6635      60 -76.3672
      61 -76.0967      62 -76.1304      63 -76.1841      64 -76.6975      65 -76.1980
      66 -76.7410      67 -76.2527      68 -75.9136      69 -76.4755      70 -76.7483
      71 -76.4204      72 -76.4207      73 -12.3209      74 -12.3735      75 -12.3396
      76 -56.4637      77 -56.8339      78 -56.6971      79 -56.7193      80 -55.8871
      81 -56.7035      82 -57.0148      83 -56.9048      84 -56.5443      85 -57.1619
      86 -56.8321      87 -56.8228      88 -55.5208      89 -56.5355      90 -56.8300
      91 -56.6193      92 -56.7833      93 -56.8688      94 -57.1054      95 -56.7018
      96 -57.1291      97 -56.5117      98 -57.0912      99 -56.7376     100 -56.9255
     101 -79.1631     102 -79.2159     103 -79.1992     104 -79.9198     105 -79.2458
     106 -79.1125     107 -79.1604     108 -79.5441     109 -74.7471     110 -75.2404
     111 -75.3233     112 -75.4054     113 -75.4447     114 -75.0776     115 -75.2641
     116 -75.2267     117 -91.3599     118 -91.3904     119 -91.3308     120 -91.3523
```

The point-charge model gives +0.107 eV for the images. Beyond 5.82 Å the 53 far atoms' potentials differ from the model's by −0.046 V, with a scatter of 0.045 V. So E_corr = 0.107 − (+1)(−0.046) = +0.153 eV.

E_defect − E_perfect = −1795.3741 − (−1785.1356) = −10.238 eV.

With the second sampling of k the same atoms gave this.

```
   1 F= -.17953659E+04 E0= -.17953659E+04  d E =-.975592E-12  mag=     3.0000
```

There the difference is −1795.3659 − (−1785.1307) = −10.235 eV. The error bar is √(0.003² + 0.045² + 0.002²), which is rounded to 0.05 eV.

Against the pure elements, with E_F = 0, E_f = −10.238 + (0.153) + (−5.710) − (−13.814) + (+1)(1.759) = −0.22 ± 0.05 eV. It becomes −0.22 + (−3.69) − (−7.66) = 3.75 eV when fixed by the rival phases.

##### Charge 0

VASP printed this energy after each step of the relaxation, in eV, and then these last iterations.

```
   1 F= -.17891411E+04 E0= -.17891381E+04  d E =-.603362E-02  mag=     1.9993
   1 F= -.17899082E+04 E0= -.17899082E+04  d E =-.178991E+04  mag=     2.0001
   2 F= -.17910210E+04 E0= -.17910210E+04  d E =-.179102E+04  mag=     2.0011
   3 F= -.17910424E+04 E0= -.17910424E+04  d E =-.179104E+04  mag=     1.9996
   4 F= -.17917634E+04 E0= -.17917634E+04  d E =-.179176E+04  mag=     2.0006
   5 F= -.17917100E+04 E0= -.17917100E+04  d E =-.179171E+04  mag=     2.0000
   6 F= -.17918336E+04 E0= -.17918336E+04  d E =-.179183E+04  mag=     2.0003
   7 F= -.17918259E+04 E0= -.17918259E+04  d E =-.179183E+04  mag=     1.9998
   8 F= -.17918520E+04 E0= -.17918520E+04  d E =-.179185E+04  mag=     1.9996
   9 F= -.17918473E+04 E0= -.17918473E+04  d E =-.179185E+04  mag=     1.9996
  10 F= -.17918596E+04 E0= -.17918596E+04  d E =-.179186E+04  mag=     2.0003
  11 F= -.17918586E+04 E0= -.17918586E+04  d E =-.179186E+04  mag=     2.0010
  12 F= -.17918662E+04 E0= -.17918662E+04  d E =-.179187E+04  mag=     2.0006
  13 F= -.17918668E+04 E0= -.17918668E+04  d E =-.179187E+04  mag=     1.9998
  14 F= -.17918695E+04 E0= -.17918695E+04  d E =-.179187E+04  mag=     1.9998
  15 F= -.17918698E+04 E0= -.17918698E+04  d E =-.179187E+04  mag=     1.9997
  16 F= -.17918710E+04 E0= -.17918710E+04  d E =-.179187E+04  mag=     2.0000
  17 F= -.17918697E+04 E0= -.17918697E+04  d E =-.179187E+04  mag=     2.0003
  18 F= -.17918717E+04 E0= -.17918717E+04  d E =-.179187E+04  mag=     1.9998
   1 F= -.17918703E+04 E0= -.17918703E+04  d E =-.859045E-12  mag=     2.0000

       N       E                     dE             d eps       ncg     rms          rms(c)
...
DAV:   6    -0.179187378995E+04    0.69056E-02   -0.14889E-01  2744   0.782E-01    0.719E-01
DAV:   7    -0.179187152205E+04    0.22679E-02   -0.54084E-02  2648   0.506E-01    0.479E-01
DAV:   8    -0.179187084710E+04    0.67495E-03   -0.20753E-02  2704   0.311E-01    0.261E-01
DAV:   9    -0.179187055621E+04    0.29089E-03   -0.62471E-03  2648   0.174E-01    0.213E-01
DAV:  10    -0.179187038080E+04    0.17541E-03   -0.37560E-03  2408   0.126E-01    0.147E-01
DAV:  11    -0.179187032117E+04    0.59633E-04   -0.74326E-04  1168   0.890E-02
   1 F= -.17918703E+04 E0= -.17918703E+04  d E =-.859045E-12  mag=     2.0000

  free  energy   TOTEN  =     -1791.87032117 eV
  energy  without entropy=    -1791.87032117  energy(sigma->0) =    -1791.87032117
```

It has 4 electrons more than the nominal charges would give. It started from PET-MAD's structure, with the bonds round one or two ions bent to hold the extra charge, slightly shaken. In 20 steps F fell by 2.73 eV, E0 ended at −1791.8703 eV, and the largest force ended at 0.067 eV/Å. The cell's moment is 2.00 μB. The relaxation and the second sampling of k took 145 min of wall time on 16 CPU cores.

Its atoms are O 1 to 72, K 73 to 75, V 76 to 100, Ag 101 to 108, Au 109 to 116 and Tl 117 to 120. These are the relaxed atoms nearest to the defect, and any others that moved far or hold much spin, with the moments that VASP found in their spheres.

| Atom | From the defect (Å) | Offset x, y, z (Å) | Moved (Å) | Moment (μB) |
|---|---|---|---|---|
| V88 (the defect's) | 0.00 | 0.00 0.00 0.00 | 1.60 | 0.92 |
| O54 | 1.80 | 0.59 −1.58 −0.64 | 0.35 | −0.11 |
| O14 | 1.83 | 1.72 0.37 0.53 | 0.41 | −0.10 |
| O20 | 1.89 | −1.82 −0.18 −0.50 | 0.38 | −0.05 |
| O52 | 2.07 | −0.64 1.88 0.58 | 0.42 | −0.02 |
| Au113 | 2.45 | −1.04 −1.19 1.88 | 0.94 | 0.00 |
| Ag104 | 3.00 | 0.34 0.97 2.82 | 0.74 | 0.00 |
| V94 | 3.05 | 2.30 −2.00 −0.21 | 0.05 | 0.63 |
| V96 | 3.20 | −2.47 1.99 0.42 | 0.06 | 0.05 |
| O29 | 3.60 | 2.13 −2.41 1.61 | 0.11 | −0.01 |
| O1 | 3.60 | −2.41 2.29 −1.40 | 0.16 | 0.00 |
| V80 | 3.61 | −3.32 −0.98 −1.01 | 0.10 | 0.14 |
| V82 | 3.64 | 3.31 0.91 1.22 | 0.12 | 0.51 |
| O53 | 3.67 | 3.12 −1.05 −1.62 | 0.13 | −0.01 |
| Au111 | 3.76 | 0.32 3.46 1.43 | 0.32 | −0.01 |
| O30 | 4.33 | −0.33 −3.34 2.74 | 0.47 | −0.01 |

These pairs are much closer than any of their kind in the perfect crystal: V–Au at 2.45 Å.

VASP's levels round the last filled one were these, in eV.

```
 spin component 1
 k-point     1 :       0.2300   -0.2720    0.2500
  band No.  band energies     occupation
    474       1.9037      1.00000
    475       1.9525      1.00000
    476       2.2434      1.00000
    477       2.7700      1.00000
    478       2.9285      1.00000
    479       3.0460      1.00000
    480       3.6220      0.00000
    481       3.7345      0.00000
    482       3.8036      0.00000
    483       3.8719      0.00000
    484       3.9379      0.00000
    485       3.9559      0.00000
 spin component 2
 k-point     1 :       0.2300   -0.2720    0.2500
  band No.  band energies     occupation
    472       1.8088      1.00000
    473       1.8482      1.00000
    474       1.9124      1.00000
    475       1.9564      1.00000
    476       2.2445      1.00000
    477       2.9011      1.00000
    478       3.7697      0.00000
    479       3.8740      0.00000
    480       3.9388      0.00000
    481       3.9597      0.00000
    482       3.9928      0.00000
    483       4.0079      0.00000
```

The mean potential at the atoms differs from the perfect cell's so that −0.057 eV is added to each, and the perfect cell's highest filled level, 2.193 eV, is taken away. The shares are from VASP's projections on the atoms.

| Spin | Band | Level (eV) | Filling | Atoms spanned | Largest shares |
|---|---|---|---|---|---|
| up | 477 | 0.52 | 1.00 | 4.7 | V88 33%, Au113 31%, Ag104 7% |
| up | 478 | 0.68 | 1.00 | 5.2 | V88 35%, V94 19%, V82 17% |
| up | 479 | 0.80 | 1.00 | 5.2 | V88 29%, V94 26%, V82 18% |
| up | 480 | 1.37 | 0.00 | 5.8 | V96 37%, V88 14%, V94 8% |
| up | 481 | 1.48 | 0.00 | 8.2 | V80 23%, V88 18%, V82 16% |
| down | 477 | 0.65 | 1.00 | 4.8 | Au113 36%, V88 25%, Ag104 8% |
| down | 478 | 1.52 | 0.00 | 3 | V96 57%, V100 6%, V79 5% |

E_defect − E_perfect = −1791.8703 − (−1785.1356) = −6.735 eV.

With the second sampling of k the same atoms gave this.

```
   1 F= -.17918600E+04 E0= -.17918600E+04  d E =-.320182E-11  mag=     2.0000
```

There the difference is −1791.8601 − (−1785.1307) = −6.729 eV. The error bar is √(0.005² + 0.003²), which is rounded to 0.01 eV.

Against the pure elements, with E_F = 0, E_f = −6.735 + (−5.710) − (−13.814) = 1.37 ± 0.01 eV. It becomes 1.37 + (−3.69) − (−7.66) = 5.35 eV when fixed by the rival phases.

##### Its transition levels

Its lowest states cross where E_F = (−1.21 − (−1.67))/1 = 0.46 eV, from +3 to +2, E_F = (−0.22 − (−1.21))/1 = 0.99 eV, from +2 to +1 and E_F = (1.37 − (−0.22))/1 = 1.59 eV, from +1 to 0. This leaves out charge +4, for which no run reached a usable energy, and which could add a level or replace one.

#### The V-on-Tl antisite, on site Tl1

##### Charge +3

VASP printed this energy after each step of the relaxation, in eV, and then these last iterations.

```
   1 F= -.17494551E+04 E0= -.17494493E+04  d E =-.114601E-01  mag=     3.7531
   1 F= -.17515610E+04 E0= -.17515597E+04  d E =-.265006E-02  mag=     4.8502
   1 F= -.17527111E+04 E0= -.17527111E+04  d E =-.388550E-11  mag=     0.9973
   1 F= -.17531693E+04 E0= -.17531693E+04  d E =-.438215E-09  mag=     0.9995
   1 F= -.17534391E+04 E0= -.17534391E+04  d E =-.630786E-16  mag=     1.0000
   1 F= -.17532249E+04 E0= -.17532249E+04  d E =-.196044E-21  mag=     1.0043
   1 F= -.17537274E+04 E0= -.17537274E+04  d E =-.857823E-27  mag=     0.9975
   1 F= -.17539581E+04 E0= -.17539581E+04  d E =-.700126E-25  mag=     0.9991
   1 F= -.17537142E+04 E0= -.17537142E+04  d E =-.718770E-30  mag=    -1.0033
   1 F= -.17536613E+04 E0= -.17536613E+04  d E =-.555150E-53  mag=    -1.0005
   1 F= -.17541816E+04 E0= -.17541816E+04  d E =-.117408E-19  mag=     3.0000
   1 F= -.17541814E+04 E0= -.17541814E+04  d E =-.852712E-15  mag=     2.9967
   1 F= -.17542538E+04 E0= -.17542538E+04  d E =-.175425E+04  mag=     3.0090
   2 F= -.17544159E+04 E0= -.17544159E+04  d E =-.175442E+04  mag=     2.9964
   3 F= -.17545250E+04 E0= -.17545250E+04  d E =-.175452E+04  mag=     3.0000
   4 F= -.17546038E+04 E0= -.17546038E+04  d E =-.175460E+04  mag=     2.9998
   5 F= -.17546378E+04 E0= -.17546378E+04  d E =-.175464E+04  mag=     2.9998
   6 F= -.17546701E+04 E0= -.17546701E+04  d E =-.175467E+04  mag=     2.9999
   7 F= -.17546686E+04 E0= -.17546686E+04  d E =-.175467E+04  mag=     2.9999
   8 F= -.17546954E+04 E0= -.17546954E+04  d E =-.175470E+04  mag=     3.0003
   9 F= -.17547030E+04 E0= -.17547030E+04  d E =-.175470E+04  mag=     3.0001
  10 F= -.17547132E+04 E0= -.17547132E+04  d E =-.175471E+04  mag=     3.0000
  11 F= -.17547170E+04 E0= -.17547170E+04  d E =-.175472E+04  mag=     3.0001
  12 F= -.17547218E+04 E0= -.17547218E+04  d E =-.175472E+04  mag=     3.0001
  13 F= -.17547239E+04 E0= -.17547239E+04  d E =-.175472E+04  mag=     3.0002
  14 F= -.17547272E+04 E0= -.17547272E+04  d E =-.175473E+04  mag=     3.0000
  15 F= -.17547301E+04 E0= -.17547301E+04  d E =-.175473E+04  mag=     3.0000
  16 F= -.17547333E+04 E0= -.17547333E+04  d E =-.175473E+04  mag=     3.0001
  17 F= -.17547387E+04 E0= -.17547387E+04  d E =-.175474E+04  mag=     3.0000
  18 F= -.17547354E+04 E0= -.17547354E+04  d E =-.175474E+04  mag=     3.0000
  19 F= -.17547487E+04 E0= -.17547487E+04  d E =-.175475E+04  mag=     3.0000
  20 F= -.17547595E+04 E0= -.17547595E+04  d E =-.175476E+04  mag=     3.0000
  21 F= -.17547705E+04 E0= -.17547705E+04  d E =-.175477E+04  mag=     3.0000
  22 F= -.17547817E+04 E0= -.17547817E+04  d E =-.175478E+04  mag=     3.0000
  23 F= -.17547924E+04 E0= -.17547924E+04  d E =-.175479E+04  mag=     3.0000
  24 F= -.17547679E+04 E0= -.17547679E+04  d E =-.175477E+04  mag=     3.0000
  25 F= -.17548181E+04 E0= -.17548181E+04  d E =-.175482E+04  mag=     2.9999
  26 F= -.17548624E+04 E0= -.17548624E+04  d E =-.175486E+04  mag=     3.0000
  27 F= -.17548564E+04 E0= -.17548564E+04  d E =-.175486E+04  mag=     3.0001
  28 F= -.17549092E+04 E0= -.17549092E+04  d E =-.175491E+04  mag=     2.9993
  29 F= -.17549228E+04 E0= -.17549227E+04  d E =-.175492E+04  mag=     2.9347
  30 F= -.17549885E+04 E0= -.17549879E+04  d E =-.175499E+04  mag=     2.9415
  31 F= -.17550120E+04 E0= -.17550109E+04  d E =-.175501E+04  mag=     2.9202
  32 F= -.17550288E+04 E0= -.17550266E+04  d E =-.175503E+04  mag=     2.8340
  33 F= -.17550688E+04 E0= -.17550649E+04  d E =-.175507E+04  mag=     2.5690
  34 F= -.17551317E+04 E0= -.17551261E+04  d E =-.175513E+04  mag=     2.0401
  35 F= -.17552739E+04 E0= -.17552739E+04  d E =-.175527E+04  mag=     1.2755
  36 F= -.17551506E+04 E0= -.17551506E+04  d E =-.175515E+04  mag=     0.9283
  37 F= -.17554807E+04 E0= -.17554807E+04  d E =-.175548E+04  mag=     1.1342
  38 F= -.17555004E+04 E0= -.17555004E+04  d E =-.175550E+04  mag=     0.9999
  39 F= -.17556325E+04 E0= -.17556325E+04  d E =-.175563E+04  mag=     0.9999
  40 F= -.17556273E+04 E0= -.17556273E+04  d E =-.175563E+04  mag=     1.0001
  41 F= -.17556767E+04 E0= -.17556767E+04  d E =-.175568E+04  mag=     0.9995
  42 F= -.17556356E+04 E0= -.17556356E+04  d E =-.175564E+04  mag=     0.9997
  43 F= -.17556918E+04 E0= -.17556918E+04  d E =-.175569E+04  mag=     0.9999
  44 F= -.17556995E+04 E0= -.17556995E+04  d E =-.175570E+04  mag=     0.9990
  45 F= -.17557061E+04 E0= -.17557061E+04  d E =-.175571E+04  mag=     0.9988
  46 F= -.17557094E+04 E0= -.17557094E+04  d E =-.175571E+04  mag=     1.0003
  47 F= -.17557143E+04 E0= -.17557143E+04  d E =-.175571E+04  mag=     1.0001
  48 F= -.17557169E+04 E0= -.17557169E+04  d E =-.175572E+04  mag=     1.0002
  49 F= -.17557206E+04 E0= -.17557206E+04  d E =-.175572E+04  mag=     1.0001
  50 F= -.17557218E+04 E0= -.17557218E+04  d E =-.175572E+04  mag=     1.0001
   1 F= -.17557231E+04 E0= -.17557231E+04  d E =-.138381E-15  mag=     1.0000

       N       E                     dE             d eps       ncg     rms          rms(c)
...
DAV:   4    -0.175573060891E+04    0.19047E-01   -0.21724E-01  2856   0.123E+00    0.957E-01
DAV:   5    -0.175572478907E+04    0.58198E-02   -0.83299E-02  2704   0.703E-01    0.484E-01
DAV:   6    -0.175572362577E+04    0.11633E-02   -0.26836E-02  2688   0.372E-01    0.332E-01
DAV:   7    -0.175572326762E+04    0.35814E-03   -0.10634E-02  2688   0.222E-01    0.191E-01
DAV:   8    -0.175572323695E+04    0.30672E-04   -0.33865E-03  2440   0.130E-01    0.148E-01
DAV:   9    -0.175572314638E+04    0.90575E-04   -0.10107E-03  1456   0.869E-02
   1 F= -.17557231E+04 E0= -.17557231E+04  d E =-.138381E-15  mag=     1.0000

  free  energy   TOTEN  =     -1755.72314638 eV
  energy  without entropy=    -1755.72314638  energy(sigma->0) =    -1755.72314638
```

It has 1 electron more than the nominal charges would give. It started from the perfect crystal's positions, with the bonds round one or two ions bent to hold the extra charge, slightly shaken. In 63 steps F fell by 6.27 eV, E0 ended at −1755.7232 eV, and the largest force ended at 0.114 eV/Å. The cell's moment is 1.00 μB. The last 52 of those steps, a run of their own, and the second sampling of k took 358 min of wall time on 16 CPU cores.

Its atoms are O 1 to 72, K 73 to 76, V 77 to 101, Ag 102 to 109, Au 110 to 117 and Tl 118 to 120. These are the relaxed atoms nearest to the defect, and any others that moved far or hold much spin, with the moments that VASP found in their spheres.

| Atom | From the defect (Å) | Offset x, y, z (Å) | Moved (Å) | Moment (μB) |
|---|---|---|---|---|
| V101 (the defect's) | 0.00 | 0.00 0.00 0.00 | 2.05 | 0.78 |
| O11 | 1.62 | 0.23 −1.53 0.47 | 2.24 | −0.09 |
| O18 | 1.86 | 1.71 0.71 −0.01 | 0.24 | −0.07 |
| O51 | 1.91 | −1.72 0.08 −0.83 | 0.22 | −0.02 |
| O56 | 2.11 | −0.76 1.83 0.72 | 0.45 | 0.01 |
| Au110 | 2.54 | −0.14 0.84 2.40 | 0.40 | 0.00 |
| V93 | 2.83 | −2.35 1.58 −0.16 | 0.08 | 0.09 |
| V82 | 3.45 | 3.33 0.63 0.64 | 0.05 | 0.27 |
| Au115 | 3.62 | 2.58 −2.46 −0.65 | 0.09 | −0.01 |
| O19 | 3.70 | −3.19 1.17 1.47 | 0.16 | 0.00 |
| O66 | 3.75 | 0.75 −0.47 3.64 | 0.35 | 0.00 |
| O43 | 3.76 | −2.20 2.59 −1.60 | 0.23 | 0.00 |
| K74 | 3.76 | 1.40 3.46 −0.50 | 0.06 | 0.00 |
| O22 | 3.85 | 3.72 −0.99 0.13 | 0.10 | −0.02 |
| V80 | 4.87 | −0.02 −4.44 −2.01 | 0.63 | 0.00 |

These pairs are much closer than any of their kind in the perfect crystal: Au–V at 2.54 Å.

VASP's levels round the last filled one were these, in eV.

```
 spin component 1
 k-point     1 :       0.2300   -0.2720    0.2500
  band No.  band energies     occupation
    469       1.6910      1.00000
    470       1.7134      1.00000
    471       1.8160      1.00000
    472       1.8981      1.00000
    473       2.1071      1.00000
    474       2.3895      1.00000
    475       3.0844      0.00000
    476       3.1948      0.00000
    477       3.3127      0.00000
    478       3.3931      0.00000
    479       3.5386      0.00000
    480       3.5941      0.00000
 spin component 2
 k-point     1 :       0.2300   -0.2720    0.2500
  band No.  band energies     occupation
    468       1.6844      1.00000
    469       1.6909      1.00000
    470       1.7155      1.00000
    471       1.8157      1.00000
    472       1.9006      1.00000
    473       2.1074      1.00000
    474       3.1705      0.00000
    475       3.2087      0.00000
    476       3.3906      0.00000
    477       3.4977      0.00000
    478       3.5790      0.00000
    479       3.6138      0.00000
```

The mean potential at the atoms differs from the perfect cell's so that +0.179 eV is added to each, and the perfect cell's highest filled level, 2.193 eV, is taken away. The shares are from VASP's projections on the atoms.

| Spin | Band | Level (eV) | Filling | Atoms spanned | Largest shares |
|---|---|---|---|---|---|
| up | 474 | 0.38 | 1.00 | 2.9 | V101 55%, V82 17%, V93 6% |
| up | 475 | 1.07 | 0.00 | 3.7 | V93 49%, V101 13%, V98 6% |
| up | 476 | 1.18 | 0.00 | 3.3 | V77 53%, V80 12%, V81 5% |
| up | 477 | 1.30 | 0.00 | 3.8 | V93 48%, V101 15%, V82 9% |
| up | 478 | 1.38 | 0.00 | 3.6 | V93 51%, V82 10%, V85 6% |
| down | 473 | 0.09 | 1.00 | 4.7 | Au114 44%, Ag105 6%, O68 6% |
| down | 474 | 1.16 | 0.00 | 5.9 | V93 34%, V77 19%, V101 7% |
| down | 475 | 1.19 | 0.00 | 5.5 | V77 36%, V93 20%, V80 8% |
| down | 476 | 1.38 | 0.00 | 3.6 | V93 51%, V101 12%, V82 7% |
| down | 477 | 1.48 | 0.00 | 3.4 | V93 52%, V85 9%, V101 5% |

VASP's potentials at the atoms were these, in eV.

```
       1 -76.5930       2 -76.1428       3 -77.0782       4 -77.3049       5 -76.6736
       6 -76.5678       7 -76.7161       8 -77.0260       9 -76.7126      10 -76.6562
      11 -76.6015      12 -76.5285      13 -76.3230      14 -76.2036      15 -76.6584
      16 -76.9291      17 -76.5384      18 -76.8329      19 -76.4106      20 -76.5467
      21 -76.6391      22 -77.0419      23 -76.6306      24 -76.6001      25 -76.5985
      26 -76.3991      27 -76.5288      28 -76.7840      29 -76.5961      30 -76.9857
      31 -76.6537      32 -76.2104      33 -76.6588      34 -76.9756      35 -76.5332
      36 -76.6755      37 -76.2995      38 -76.1904      39 -76.3232      40 -76.6637
      41 -76.4319      42 -76.6410      43 -76.8911      44 -76.0084      45 -76.5448
      46 -76.7104      47 -76.4113      48 -76.6104      49 -76.3138      50 -76.1729
      51 -77.2973      52 -76.9375      53 -76.7676      54 -76.5577      55 -76.5178
      56 -77.1581      57 -76.7318      58 -76.8261      59 -76.7090      60 -76.5803
      61 -76.2059      62 -76.2701      63 -76.2306      64 -76.7124      65 -76.4051
      66 -76.9444      67 -76.5716      68 -76.0518      69 -76.5089      70 -77.0529
      71 -76.4526      72 -76.5850      73 -12.4089      74 -12.5265      75 -12.6583
      76 -12.7347      77 -57.4930      78 -56.9764      79 -56.8362      80 -57.4941
      81 -57.0552      82 -57.3269      83 -56.8490      84 -56.9656      85 -56.8910
      86 -57.2597      87 -56.9717      88 -56.9924      89 -56.7273      90 -57.0541
      91 -56.8790      92 -56.9043      93 -57.8615      94 -56.9811      95 -56.8695
      96 -57.0839      97 -56.5642      98 -57.4008      99 -56.9254     100 -56.9222
     101 -56.3196     102 -79.2644     103 -79.5286     104 -79.2202     105 -79.7113
     106 -79.2432     107 -79.2954     108 -79.3775     109 -79.7748     110 -75.9646
     111 -75.2087     112 -75.3365     113 -75.3687     114 -74.9261     115 -75.2153
     116 -75.2523     117 -75.2359     118 -91.4592     119 -91.4071     120 -91.1896
```

The point-charge model gives +0.963 eV for the images. Beyond 5.82 Å the 55 far atoms' potentials differ from the model's by +0.256 V, with a scatter of 0.210 V. So E_corr = 0.963 − (+3)(0.256) = +0.195 eV.

E_defect − E_perfect = −1755.7232 − (−1785.1356) = 29.412 eV.

With the second sampling of k the same atoms gave this.

```
   1 F= -.17557235E+04 E0= -.17557235E+04  d E =-.680778E-16  mag=     1.0000
```

There the difference is −1755.7235 − (−1785.1307) = 29.407 eV. The error bar is √(0.005² + 0.630² + 0.006²), which is rounded to 0.63 eV.

Against the pure elements, with E_F = 0, E_f = 29.412 + (0.195) + (−52.815) − (−13.814) + (+3)(1.759) = −4.12 ± 0.63 eV. It becomes −4.12 + (−1.46) − (−7.66) = 2.08 eV when fixed by the rival phases.

##### Charge +2

VASP printed this energy after each step of the relaxation, in eV, and then these last iterations.

```
   1 F= -.17472359E+04 E0= -.17472337E+04  d E =-.431621E-02  mag=     2.0000
   1 F= -.17498495E+04 E0= -.17498478E+04  d E =-.174985E+04  mag=     2.0000
   2 F= -.17497268E+04 E0= -.17497222E+04  d E =-.174973E+04  mag=     2.0000
   3 F= -.17502359E+04 E0= -.17502341E+04  d E =-.175024E+04  mag=     2.0000
   4 F= -.17506415E+04 E0= -.17506387E+04  d E =-.175064E+04  mag=     2.0000
   5 F= -.17509476E+04 E0= -.17509434E+04  d E =-.175095E+04  mag=     2.0000
   6 F= -.17511444E+04 E0= -.17511411E+04  d E =-.175114E+04  mag=     2.0000
   7 F= -.17512316E+04 E0= -.17512298E+04  d E =-.175123E+04  mag=     2.0000
   8 F= -.17512738E+04 E0= -.17512738E+04  d E =-.175127E+04  mag=     2.0000
   9 F= -.17513288E+04 E0= -.17513288E+04  d E =-.175133E+04  mag=     2.0000
  10 F= -.17518879E+04 E0= -.17518879E+04  d E =-.175189E+04  mag=     2.0000
  11 F= -.17520136E+04 E0= -.17520136E+04  d E =-.175201E+04  mag=     2.0000
  12 F= -.17521738E+04 E0= -.17521738E+04  d E =-.175217E+04  mag=     2.0000
  13 F= -.17522116E+04 E0= -.17522116E+04  d E =-.175221E+04  mag=     2.0000
  14 F= -.17522542E+04 E0= -.17522542E+04  d E =-.175225E+04  mag=     2.0000
  15 F= -.17522337E+04 E0= -.17522337E+04  d E =-.175223E+04  mag=     2.0000
  16 F= -.17522978E+04 E0= -.17522978E+04  d E =-.175230E+04  mag=     2.0000
  17 F= -.17521643E+04 E0= -.17521643E+04  d E =-.175216E+04  mag=     2.0000
  18 F= -.17523198E+04 E0= -.17523198E+04  d E =-.175232E+04  mag=     2.0000
  19 F= -.17522533E+04 E0= -.17522533E+04  d E =-.175225E+04  mag=     2.0000
  20 F= -.17523283E+04 E0= -.17523283E+04  d E =-.175233E+04  mag=     2.0000
  21 F= -.17523188E+04 E0= -.17523188E+04  d E =-.175232E+04  mag=     2.0000
  22 F= -.17523271E+04 E0= -.17523271E+04  d E =-.175233E+04  mag=     2.0000
  23 F= -.17523070E+04 E0= -.17523070E+04  d E =-.175231E+04  mag=     2.0000
  24 F= -.17523383E+04 E0= -.17523383E+04  d E =-.175234E+04  mag=     2.0000
  25 F= -.17523345E+04 E0= -.17523345E+04  d E =-.175233E+04  mag=     2.0000
  26 F= -.17523216E+04 E0= -.17523216E+04  d E =-.175232E+04  mag=     2.0000
  27 F= -.17521947E+04 E0= -.17521947E+04  d E =-.175219E+04  mag=     2.0000
  28 F= -.17523241E+04 E0= -.17523241E+04  d E =-.175232E+04  mag=     2.0000
  29 F= -.17523127E+04 E0= -.17523127E+04  d E =-.175231E+04  mag=     2.0000
  30 F= -.17523122E+04 E0= -.17523122E+04  d E =-.175231E+04  mag=     2.0000
   1 F= -.17523134E+04 E0= -.17523134E+04  d E =-.115298E-39  mag=     2.0000
   1 F= -.17523394E+04 E0= -.17523394E+04  d E =-.407467E-39  mag=     2.0000

       N       E                     dE             d eps       ncg     rms          rms(c)
DAV:   1    -0.175233933201E+04   -0.17523E+04   -0.13423E-03  1104   0.687E-02    0.957E-02
DAV:   2    -0.175233935320E+04   -0.21191E-04   -0.24386E-04  1072   0.423E-02    0.536E-02
DAV:   3    -0.175233936120E+04   -0.80009E-05   -0.10244E-04  1064   0.214E-02
   1 F= -.17523394E+04 E0= -.17523394E+04  d E =-.407467E-39  mag=     2.0000

  free  energy   TOTEN  =     -1752.33936120 eV
  energy  without entropy=    -1752.33936120  energy(sigma->0) =    -1752.33936120
```

It has 2 electrons more than the nominal charges would give. It started from the perfect crystal's positions, with the bonds round one or two ions bent to hold the extra charge, slightly shaken. In 33 steps F fell by 5.10 eV, E0 ended at −1752.3394 eV, and the largest force ended at 0.201 eV/Å. The cell's moment is 2.00 μB. The relaxation and the second sampling of k took 402 min of wall time on 16 CPU cores.

Its atoms are O 1 to 72, K 73 to 76, V 77 to 101, Ag 102 to 109, Au 110 to 117 and Tl 118 to 120. These are the relaxed atoms nearest to the defect, and any others that moved far or hold much spin, with the moments that VASP found in their spheres.

| Atom | From the defect (Å) | Offset x, y, z (Å) | Moved (Å) | Moment (μB) |
|---|---|---|---|---|
| V101 (the defect's) | 0.00 | 0.00 0.00 0.00 | 1.72 | 1.69 |
| O11 | 1.81 | −0.49 −1.59 −0.72 | 0.53 | −0.07 |
| O51 | 1.88 | −1.67 0.81 −0.29 | 0.35 | −0.06 |
| O18 | 1.89 | 1.49 1.12 0.32 | 0.44 | −0.09 |
| Au110 | 2.87 | −0.27 1.49 2.44 | 0.17 | −0.02 |
| Au115 | 3.14 | 2.57 −1.79 −0.27 | 0.15 | 0.00 |
| O56 | 3.23 | −0.97 2.87 1.10 | 0.13 | −0.01 |
| V93 | 3.33 | −2.38 2.32 0.26 | 0.11 | 0.12 |
| V82 | 3.54 | 3.16 1.26 0.96 | 0.10 | 0.18 |
| V80 | 3.55 | −0.18 −3.25 −1.42 | 0.17 | 0.07 |
| Ag103 | 3.66 | −3.34 −0.83 −1.25 | 0.10 | 0.00 |
| O4 | 3.72 | 1.46 −3.28 −0.99 | 0.20 | −0.01 |
| O22 | 3.74 | 3.70 −0.31 0.45 | 0.07 | −0.02 |
| O66 | 3.77 | 0.59 0.19 3.72 | 0.17 | 0.00 |

VASP's levels round the last filled one were these, in eV.

```
 spin component 1
 k-point     1 :       0.2300   -0.2720    0.2500
  band No.  band energies     occupation
    470       1.7440      1.00000
    471       1.7710      1.00000
    472       1.8543      1.00000
    473       1.8887      1.00000
    474       2.1042      1.00000
    475       2.1359      1.00000
    476       2.8321      0.00000
    477       3.0552      0.00000
    478       3.0720      0.00000
    479       3.3000      0.00000
    480       3.4388      0.00000
    481       3.5449      0.00000
 spin component 2
 k-point     1 :       0.2300   -0.2720    0.2500
  band No.  band energies     occupation
    468       1.6962      1.00000
    469       1.7204      1.00000
    470       1.7508      1.00000
    471       1.7936      1.00000
    472       1.8787      1.00000
    473       2.1092      1.00000
    474       3.0765      0.00000
    475       3.2581      0.00000
    476       3.3622      0.00000
    477       3.4707      0.00000
    478       3.5358      0.00000
    479       3.6249      0.00000
```

The mean potential at the atoms differs from the perfect cell's so that +0.133 eV is added to each, and the perfect cell's highest filled level, 2.193 eV, is taken away. The shares are from VASP's projections on the atoms.

| Spin | Band | Level (eV) | Filling | Atoms spanned | Largest shares |
|---|---|---|---|---|---|
| up | 475 | 0.08 | 1.00 | 4.1 | V101 47%, V82 10%, Au114 7% |
| up | 476 | 0.77 | 0.00 | 4.1 | V80 38%, V101 28%, V93 15% |
| up | 477 | 1.00 | 0.00 | 5.8 | V101 30%, V80 25%, V93 9% |
| up | 478 | 1.01 | 0.00 | 3.3 | V82 52%, V101 13%, V80 9% |
| up | 479 | 1.24 | 0.00 | 6.1 | V93 31%, V80 22%, V82 9% |
| up | 480 | 1.38 | 0.00 | 7 | V82 33%, V93 10%, V80 9% |
| up | 481 | 1.49 | 0.00 | 7.6 | V93 22%, V82 21%, V98 17% |
| down | 473 | 0.05 | 1.00 | 4.9 | Au114 43%, Ag105 8%, O68 6% |
| down | 474 | 1.02 | 0.00 | 3 | V80 55%, V82 9%, V93 8% |
| down | 475 | 1.20 | 0.00 | 6.1 | V93 31%, V82 22%, V80 9% |
| down | 476 | 1.30 | 0.00 | 4.3 | V80 45%, V82 12%, V101 10% |
| down | 477 | 1.41 | 0.00 | 6.8 | V82 29%, V93 18%, V80 15% |
| down | 478 | 1.48 | 0.00 | 7.2 | V82 29%, V98 18%, V93 13% |

VASP's potentials at the atoms were these, in eV.

```
       1 -76.4717       2 -76.0570       3 -76.4769       4 -77.3193       5 -76.3145
       6 -76.4371       7 -76.4340       8 -76.1548       9 -76.4811      10 -76.6355
      11 -76.7918      12 -76.3820      13 -76.2872      14 -76.1629      15 -76.6001
      16 -76.8796      17 -76.4219      18 -76.9109      19 -76.4266      20 -76.5183
      21 -76.5866      22 -77.2814      23 -76.6003      24 -76.5791      25 -76.5948
      26 -76.3643      27 -76.4086      28 -76.7458      29 -76.4030      30 -76.8484
      31 -76.4850      32 -76.1059      33 -76.5701      34 -76.8845      35 -76.5068
      36 -76.5792      37 -76.2860      38 -76.1844      39 -76.2744      40 -76.6730
      41 -76.3565      42 -76.5747      43 -76.5491      44 -76.0349      45 -76.5211
      46 -76.6775      47 -76.4271      48 -76.5829      49 -76.3329      50 -76.1891
      51 -77.2183      52 -76.9669      53 -76.4308      54 -76.4327      55 -76.4392
      56 -77.0166      57 -76.6840      58 -76.7316      59 -76.7022      60 -76.5955
      61 -76.2234      62 -76.2988      63 -76.2467      64 -76.7567      65 -76.4319
      66 -76.9910      67 -76.4997      68 -76.0493      69 -76.4910      70 -77.0462
      71 -76.4623      72 -76.5979      73 -12.4502      74 -12.5785      75 -12.6298
      76 -12.5871      77 -56.9102      78 -56.9288      79 -56.7367      80 -57.8269
      81 -57.0128      82 -57.6158      83 -56.8153      84 -56.9716      85 -56.7858
      86 -57.1656      87 -56.9021      88 -56.9791      89 -56.7009      90 -57.0478
      91 -56.8850      92 -56.9105      93 -57.7042      94 -56.8957      95 -56.9087
      96 -57.1015      97 -56.5808      98 -57.4313      99 -56.9496     100 -56.9520
     101 -56.1200     102 -79.3586     103 -79.3880     104 -79.2449     105 -79.7518
     106 -79.2307     107 -79.3749     108 -79.2522     109 -79.7536     110 -75.7513
     111 -75.1606     112 -75.4597     113 -75.3975     114 -74.8823     115 -75.7143
     116 -75.1918     117 -75.2383     118 -91.4728     119 -91.4717     120 -91.2765
```

The point-charge model gives +0.428 eV for the images. Beyond 5.82 Å the 54 far atoms' potentials differ from the model's by +0.140 V, with a scatter of 0.070 V. So E_corr = 0.428 − (+2)(0.140) = +0.148 eV.

E_defect − E_perfect = −1752.3394 − (−1785.1356) = 32.796 eV.

With the second sampling of k the same atoms gave this.

```
   1 F= -.17523363E+04 E0= -.17523363E+04  d E =-.222989E-11  mag=     2.0000
```

There the difference is −1752.3363 − (−1785.1307) = 32.794 eV. The error bar is √(0.002² + 0.140² + 0.006²), which is rounded to 0.14 eV.

Against the pure elements, with E_F = 0, E_f = 32.796 + (0.148) + (−52.815) − (−13.814) + (+2)(1.759) = −2.54 ± 0.14 eV. It becomes −2.54 + (−1.46) − (−7.66) = 3.66 eV when fixed by the rival phases.

##### Charge +1

VASP printed this energy after each step of the relaxation, in eV, and then these last iterations.

```
   1 F= -.17448567E+04 E0= -.17448567E+04  d E =-.114064E-04  mag=     2.9982
   1 F= -.17477271E+04 E0= -.17477271E+04  d E =-.174773E+04  mag=     3.0009
   2 F= -.17484282E+04 E0= -.17484282E+04  d E =-.174843E+04  mag=     3.0012
   3 F= -.17488133E+04 E0= -.17488133E+04  d E =-.174881E+04  mag=     2.9988
   4 F= -.17489906E+04 E0= -.17489906E+04  d E =-.174899E+04  mag=     2.9995
   5 F= -.17489779E+04 E0= -.17489779E+04  d E =-.174898E+04  mag=     2.9993
   6 F= -.17490858E+04 E0= -.17490858E+04  d E =-.174909E+04  mag=     3.0007
   7 F= -.17491934E+04 E0= -.17491934E+04  d E =-.174919E+04  mag=     3.0002
   8 F= -.17492748E+04 E0= -.17492748E+04  d E =-.174927E+04  mag=     3.0002
   9 F= -.17492898E+04 E0= -.17492898E+04  d E =-.174929E+04  mag=     3.0005
  10 F= -.17493654E+04 E0= -.17493654E+04  d E =-.174937E+04  mag=     3.0004
  11 F= -.17494040E+04 E0= -.17494040E+04  d E =-.174940E+04  mag=     3.0001
  12 F= -.17494635E+04 E0= -.17494635E+04  d E =-.174946E+04  mag=     3.0000
  13 F= -.17495080E+04 E0= -.17495080E+04  d E =-.174951E+04  mag=     3.0001
  14 F= -.17495621E+04 E0= -.17495621E+04  d E =-.174956E+04  mag=     3.0000
  15 F= -.17495908E+04 E0= -.17495908E+04  d E =-.174959E+04  mag=     2.9999
  16 F= -.17496004E+04 E0= -.17496004E+04  d E =-.174960E+04  mag=     3.0000
  17 F= -.17495861E+04 E0= -.17495861E+04  d E =-.174959E+04  mag=     3.0000
  18 F= -.17496105E+04 E0= -.17496105E+04  d E =-.174961E+04  mag=     3.0000
  19 F= -.17496228E+04 E0= -.17496228E+04  d E =-.174962E+04  mag=     3.0000
  20 F= -.17496313E+04 E0= -.17496313E+04  d E =-.174963E+04  mag=     3.0000
  21 F= -.17496334E+04 E0= -.17496334E+04  d E =-.174963E+04  mag=     3.0000
  22 F= -.17496353E+04 E0= -.17496353E+04  d E =-.174964E+04  mag=     3.0000
   1 F= -.17496357E+04 E0= -.17496357E+04  d E =-.731461E-11  mag=     3.0000

       N       E                     dE             d eps       ncg     rms          rms(c)
...
DAV:   4    -0.174964175354E+04    0.17370E-01   -0.24035E-01  3032   0.121E+00    0.881E-01
DAV:   5    -0.174963738286E+04    0.43707E-02   -0.73753E-02  2776   0.648E-01    0.477E-01
DAV:   6    -0.174963612623E+04    0.12566E-02   -0.23705E-02  2648   0.336E-01    0.327E-01
DAV:   7    -0.174963596779E+04    0.15844E-03   -0.13125E-02  2672   0.234E-01    0.217E-01
DAV:   8    -0.174963586786E+04    0.99936E-04   -0.44938E-03  2488   0.154E-01    0.165E-01
DAV:   9    -0.174963567774E+04    0.19012E-03   -0.16070E-03  1632   0.969E-02
   1 F= -.17496357E+04 E0= -.17496357E+04  d E =-.731461E-11  mag=     3.0000

  free  energy   TOTEN  =     -1749.63567774 eV
  energy  without entropy=    -1749.63567774  energy(sigma->0) =    -1749.63567774
```

It has 3 electrons more than the nominal charges would give. It started from the perfect crystal's positions, with the bonds round one or two ions bent to hold the extra charge, slightly shaken. In 24 steps F fell by 4.78 eV, E0 ended at −1749.6357 eV, and the largest force ended at 0.052 eV/Å. The cell's moment is 3.00 μB. The relaxation and the second sampling of k took 177 min of wall time on 16 CPU cores.

Its atoms are O 1 to 72, K 73 to 76, V 77 to 101, Ag 102 to 109, Au 110 to 117 and Tl 118 to 120. These are the relaxed atoms nearest to the defect, and any others that moved far or hold much spin, with the moments that VASP found in their spheres.

| Atom | From the defect (Å) | Offset x, y, z (Å) | Moved (Å) | Moment (μB) |
|---|---|---|---|---|
| V101 (the defect's) | 0.00 | 0.00 0.00 0.00 | 1.77 | 2.16 |
| O11 | 1.88 | −0.65 −1.58 −0.79 | 0.42 | −0.11 |
| O51 | 1.95 | −1.74 0.84 −0.31 | 0.33 | −0.08 |
| O18 | 1.95 | 1.51 1.21 0.29 | 0.36 | −0.09 |
| Au110 | 2.88 | −0.30 1.57 2.39 | 0.13 | −0.02 |
| Au115 | 3.01 | 2.45 −1.73 −0.25 | 0.13 | 0.00 |
| O56 | 3.27 | −1.04 2.92 1.05 | 0.11 | −0.02 |
| V93 | 3.37 | −2.44 2.32 0.20 | 0.10 | 0.26 |
| V80 | 3.49 | −0.30 −3.16 −1.45 | 0.09 | 0.35 |
| V82 | 3.50 | 3.12 1.30 0.92 | 0.09 | 0.22 |
| O4 | 3.64 | 1.39 −3.20 −1.03 | 0.16 | −0.01 |
| Ag103 | 3.66 | −3.34 −0.78 −1.27 | 0.06 | −0.01 |
| O22 | 3.72 | 3.68 −0.29 0.44 | 0.06 | 0.00 |
| O66 | 3.72 | 0.58 0.27 3.67 | 0.12 | 0.00 |

VASP's levels round the last filled one were these, in eV.

```
 spin component 1
 k-point     1 :       0.2300   -0.2720    0.2500
  band No.  band energies     occupation
    471       1.7798      1.00000
    472       1.8440      1.00000
    473       2.0861      1.00000
    474       2.2493      1.00000
    475       2.4179      1.00000
    476       2.6483      1.00000
    477       3.2357      0.00000
    478       3.2677      0.00000
    479       3.4943      0.00000
    480       3.5757      0.00000
    481       3.6361      0.00000
    482       3.7326      0.00000
 spin component 2
 k-point     1 :       0.2300   -0.2720    0.2500
  band No.  band energies     occupation
    468       1.6912      1.00000
    469       1.7170      1.00000
    470       1.7277      1.00000
    471       1.7950      1.00000
    472       1.8455      1.00000
    473       2.0872      1.00000
    474       3.5399      0.00000
    475       3.6079      0.00000
    476       3.6747      0.00000
    477       3.7225      0.00000
    478       3.7612      0.00000
    479       3.7913      0.00000
```

The mean potential at the atoms differs from the perfect cell's so that +0.105 eV is added to each, and the perfect cell's highest filled level, 2.193 eV, is taken away. The shares are from VASP's projections on the atoms.

| Spin | Band | Level (eV) | Filling | Atoms spanned | Largest shares |
|---|---|---|---|---|---|
| up | 474 | 0.16 | 1.00 | 1.6 | V101 78%, V93 5%, V80 3% |
| up | 475 | 0.33 | 1.00 | 2.1 | V101 68%, V82 10%, V93 4% |
| up | 476 | 0.56 | 1.00 | 3.3 | V101 50%, V80 21%, V93 9% |
| up | 477 | 1.15 | 0.00 | 4 | V82 43%, V80 22%, V101 7% |
| up | 478 | 1.18 | 0.00 | 7.2 | V93 22%, V101 22%, V80 15% |
| up | 479 | 1.41 | 0.00 | 7.7 | V80 25%, V93 22%, V101 9% |
| up | 480 | 1.49 | 0.00 | 6.9 | V82 34%, V98 14%, V101 5% |
| down | 473 | 0.00 | 1.00 | 4.9 | Au114 43%, Ag105 9%, O68 6% |
| down | 474 | 1.45 | 0.00 | 6.9 | V98 28%, V93 22%, V90 8% |

VASP's potentials at the atoms were these, in eV.

```
       1 -76.3929       2 -76.0849       3 -76.3509       4 -76.8211       5 -76.2876
       6 -76.4308       7 -76.4044       8 -76.0544       9 -76.5276      10 -76.6590
      11 -76.7355      12 -76.4188      13 -76.2546      14 -76.1530      15 -76.6200
      16 -76.8861      17 -76.4152      18 -76.8659      19 -76.2974      20 -76.5155
      21 -76.5992      22 -76.9984      23 -76.6075      24 -76.5615      25 -76.3637
      26 -76.3261      27 -76.3458      28 -76.7410      29 -76.3750      30 -76.8488
      31 -76.4315      32 -76.0405      33 -76.5389      34 -76.8986      35 -76.4824
      36 -76.5940      37 -76.2769      38 -76.1863      39 -76.2825      40 -76.6910
      41 -76.3421      42 -76.5553      43 -76.4526      44 -76.0109      45 -76.5421
      46 -76.6715      47 -76.4492      48 -76.5584      49 -76.3241      50 -76.2146
      51 -77.0351      52 -76.9613      53 -76.4034      54 -76.4306      55 -76.3762
      56 -76.8147      57 -76.6373      58 -76.7440      59 -76.6724      60 -76.5967
      61 -76.2364      62 -76.2979      63 -76.2697      64 -76.7836      65 -76.3805
      66 -76.9442      67 -76.4939      68 -76.0413      69 -76.5265      70 -77.0187
      71 -76.4913      72 -76.6031      73 -12.5225      74 -12.6207      75 -12.6343
      76 -12.5810      77 -56.7919      78 -56.9459      79 -56.7673      80 -57.2260
      81 -57.0242      82 -57.3972      83 -56.8114      84 -56.9966      85 -56.7132
      86 -57.1836      87 -56.9069      88 -56.9662      89 -56.6978      90 -57.0423
      91 -56.8780      92 -56.9363      93 -57.3756      94 -56.9029      95 -56.9096
      96 -57.0909      97 -56.5984      98 -57.3790      99 -56.9481     100 -56.9831
     101 -55.0125     102 -79.3329     103 -79.3701     104 -79.2649     105 -79.7545
     106 -79.2581     107 -79.3571     108 -79.2841     109 -79.7812     110 -75.6303
     111 -75.2084     112 -75.4520     113 -75.4068     114 -74.9147     115 -75.6681
     116 -75.2621     117 -75.2783     118 -91.5332     119 -91.5223     120 -91.3363
```

The point-charge model gives +0.107 eV for the images. Beyond 5.82 Å the 54 far atoms' potentials differ from the model's by +0.105 V, with a scatter of 0.044 V. So E_corr = 0.107 − (+1)(0.105) = +0.002 eV.

E_defect − E_perfect = −1749.6357 − (−1785.1356) = 35.500 eV.

With the second sampling of k the same atoms gave this.

```
   1 F= -.17496305E+04 E0= -.17496305E+04  d E =-.345090E-20  mag=     3.0000
```

There the difference is −1749.6305 − (−1785.1307) = 35.500 eV. The error bar is √(0.000² + 0.044² + 0.001²), which is rounded to 0.05 eV.

Against the pure elements, with E_F = 0, E_f = 35.500 + (0.002) + (−52.815) − (−13.814) + (+1)(1.759) = −1.74 ± 0.05 eV. It becomes −1.74 + (−1.46) − (−7.66) = 4.46 eV when fixed by the rival phases.

##### Charge 0

VASP printed this energy after each step of the relaxation, in eV, and then these last iterations.

```
   1 F= -.17452927E+04 E0= -.17452903E+04  d E =-.479366E-02  mag=     4.0000
   1 F= -.17461991E+04 E0= -.17461988E+04  d E =-.174620E+04  mag=     4.0000
   2 F= -.17460993E+04 E0= -.17460993E+04  d E =-.174610E+04  mag=     4.0000
   3 F= -.17469179E+04 E0= -.17469179E+04  d E =-.174692E+04  mag=     4.0000
   4 F= -.17468676E+04 E0= -.17468676E+04  d E =-.174687E+04  mag=     4.0000
   5 F= -.17470499E+04 E0= -.17470499E+04  d E =-.174705E+04  mag=     4.0000
   6 F= -.17468139E+04 E0= -.17468139E+04  d E =-.174681E+04  mag=     4.0000
   7 F= -.17471008E+04 E0= -.17471008E+04  d E =-.174710E+04  mag=     4.0000
   8 F= -.17470450E+04 E0= -.17470450E+04  d E =-.174705E+04  mag=     4.0000
   9 F= -.17471280E+04 E0= -.17471280E+04  d E =-.174713E+04  mag=     4.0000
  10 F= -.17471191E+04 E0= -.17471191E+04  d E =-.174712E+04  mag=     4.0000
  11 F= -.17471394E+04 E0= -.17471394E+04  d E =-.174714E+04  mag=     4.0000
  12 F= -.17471268E+04 E0= -.17471268E+04  d E =-.174713E+04  mag=     4.0000
  13 F= -.17471568E+04 E0= -.17471568E+04  d E =-.174716E+04  mag=     4.0000
  14 F= -.17470178E+04 E0= -.17470178E+04  d E =-.174702E+04  mag=     4.0000
  15 F= -.17471654E+04 E0= -.17471654E+04  d E =-.174717E+04  mag=     4.0000
  16 F= -.17471669E+04 E0= -.17471669E+04  d E =-.174717E+04  mag=     4.0000
  17 F= -.17471559E+04 E0= -.17471559E+04  d E =-.174716E+04  mag=     4.0000
  18 F= -.17471521E+04 E0= -.17471521E+04  d E =-.174715E+04  mag=     4.0000
  19 F= -.17471460E+04 E0= -.17471460E+04  d E =-.174715E+04  mag=     4.0000
  20 F= -.17471180E+04 E0= -.17471180E+04  d E =-.174712E+04  mag=     4.0000
  21 F= -.17471664E+04 E0= -.17471664E+04  d E =-.174717E+04  mag=     4.0000
  22 F= -.17471721E+04 E0= -.17471721E+04  d E =-.174717E+04  mag=     4.0000
  23 F= -.17470883E+04 E0= -.17470883E+04  d E =-.174709E+04  mag=     4.0000
   1 F= -.17471732E+04 E0= -.17471732E+04  d E =-.446010E-13  mag=     4.0000
   1 F= -.17470354E+04 E0= -.17470354E+04  d E =-.301293E-13  mag=     4.0000
   1 F= -.17471774E+04 E0= -.17471774E+04  d E =-.101176E-13  mag=     4.0000
   1 F= -.17471812E+04 E0= -.17471812E+04  d E =-.835206E-13  mag=     4.0000
   1 F= -.17471862E+04 E0= -.17471862E+04  d E =-.966467E-13  mag=     4.0000
   1 F= -.17471865E+04 E0= -.17471865E+04  d E =-.240808E-11  mag=     4.0000
   1 F= -.17471908E+04 E0= -.17471908E+04  d E =-.166656E-11  mag=     4.0000
   1 F= -.17471858E+04 E0= -.17471858E+04  d E =-.538219E-13  mag=     4.0000
   1 F= -.17471930E+04 E0= -.17471930E+04  d E =-.910752E-13  mag=     4.0000
   1 F= -.17471805E+04 E0= -.17471805E+04  d E =-.414729E-15  mag=     4.0000
   1 F= -.17471946E+04 E0= -.17471946E+04  d E =-.552693E-15  mag=     4.0000
   1 F= -.17471840E+04 E0= -.17471840E+04  d E =-.167791E-12  mag=     4.0000
   1 F= -.17471943E+04 E0= -.17471943E+04  d E =-.422529E-13  mag=     4.0000
   1 F= -.17471623E+04 E0= -.17471623E+04  d E =-.861249E-14  mag=     4.0000
   1 F= -.17471946E+04 E0= -.17471946E+04  d E =-.189861E-12  mag=     4.0000

       N       E                     dE             d eps       ncg     rms          rms(c)
DAV:   1    -0.174719456588E+04   -0.17472E+04   -0.23501E-03  1128   0.807E-02    0.147E-01
DAV:   2    -0.174719457970E+04   -0.13818E-04   -0.37823E-04  1080   0.477E-02    0.110E-01
DAV:   3    -0.174719458403E+04   -0.43252E-05   -0.15410E-04   996   0.227E-02
   1 F= -.17471946E+04 E0= -.17471946E+04  d E =-.189861E-12  mag=     4.0000

  free  energy   TOTEN  =     -1747.19458403 eV
  energy  without entropy=    -1747.19458403  energy(sigma->0) =    -1747.19458403
```

It has 4 electrons more than the nominal charges would give. It started from PET-MAD's structure, with the bonds round one or two ions bent to hold the extra charge, slightly shaken. In 39 steps F fell by 1.90 eV, E0 ended at −1747.1946 eV, and the largest force ended at 0.090 eV/Å. The cell's moment is 4.00 μB. The relaxation and the second sampling of k took 268 min of wall time on 16 CPU cores.

Its atoms are O 1 to 72, K 73 to 76, V 77 to 101, Ag 102 to 109, Au 110 to 117 and Tl 118 to 120. These are the relaxed atoms nearest to the defect, and any others that moved far or hold much spin, with the moments that VASP found in their spheres.

| Atom | From the defect (Å) | Offset x, y, z (Å) | Moved (Å) | Moment (μB) |
|---|---|---|---|---|
| V101 (the defect's) | 0.00 | 0.00 0.00 0.00 | 1.04 | 0.89 |
| O18 | 1.61 | 1.40 0.42 0.68 | 2.21 | −0.12 |
| O35 | 1.95 | 0.42 −0.68 −1.78 | 0.42 | −0.01 |
| O11 | 1.97 | −0.25 −1.78 0.80 | 0.39 | −0.04 |
| O51 | 1.97 | −1.41 0.59 1.25 | 0.49 | −0.07 |
| O39 | 2.03 | −0.51 1.63 −1.10 | 0.43 | −0.01 |
| O36 | 3.08 | −2.17 −1.75 −1.31 | 0.05 | 0.00 |
| Ag104 | 3.18 | −1.94 0.27 −2.50 | 0.15 | 0.00 |
| Ag103 | 3.31 | −3.03 −1.11 0.77 | 0.27 | −0.01 |
| V80 | 3.46 | 0.18 −3.40 0.57 | 0.06 | 0.21 |
| O25 | 3.48 | 0.28 −3.24 −1.23 | 0.09 | −0.02 |
| V89 | 3.50 | −0.94 3.27 −0.80 | 0.25 | 0.09 |
| V93 | 3.51 | −1.97 1.97 2.15 | 0.18 | 0.94 |
| V88 | 3.54 | 1.09 −2.21 −2.55 | 0.10 | 0.83 |
| Tl120 | 3.67 | 1.86 1.43 −2.82 | 0.30 | 0.00 |
| Au110 | 4.37 | 0.38 1.31 4.15 | 0.31 | 0.01 |
| O22 | 4.60 | 3.75 −0.36 2.64 | 0.46 | −0.08 |
| O67 | 4.91 | −1.39 4.07 −2.37 | 0.31 | 0.00 |
| V82 | 5.24 | 3.91 1.22 3.27 | 0.32 | 0.97 |
| O41 | 5.29 | −3.82 3.27 −1.63 | 0.46 | 0.00 |

VASP's levels round the last filled one were these, in eV.

```
 spin component 1
 k-point     1 :       0.2300   -0.2720    0.2500
  band No.  band energies     occupation
    472       1.8885      1.00000
    473       2.0008      1.00000
    474       2.5267      1.00000
    475       2.9140      1.00000
    476       3.2376      1.00000
    477       3.3454      1.00000
    478       3.6136      0.00000
    479       3.6594      0.00000
    480       3.7266      0.00000
    481       3.7547      0.00000
    482       3.7805      0.00000
    483       3.8253      0.00000
 spin component 2
 k-point     1 :       0.2300   -0.2720    0.2500
  band No.  band energies     occupation
    468       1.6564      1.00000
    469       1.6973      1.00000
    470       1.7494      1.00000
    471       1.8455      1.00000
    472       1.8980      1.00000
    473       2.0031      1.00000
    474       3.6689      0.00000
    475       3.7070      0.00000
    476       3.7593      0.00000
    477       3.8016      0.00000
    478       3.8242      0.00000
    479       3.8830      0.00000
```

The mean potential at the atoms differs from the perfect cell's so that +0.069 eV is added to each, and the perfect cell's highest filled level, 2.193 eV, is taken away. The shares are from VASP's projections on the atoms.

| Spin | Band | Level (eV) | Filling | Atoms spanned | Largest shares |
|---|---|---|---|---|---|
| up | 474 | 0.40 | 1.00 | 1.8 | V82 75%, O17 4%, O65 3% |
| up | 475 | 0.79 | 1.00 | 2.4 | V101 63%, V88 10%, V93 7% |
| up | 476 | 1.11 | 1.00 | 3 | V93 56%, V88 9%, O56 4% |
| up | 477 | 1.22 | 1.00 | 4.1 | V88 47%, V93 10%, V80 7% |
| up | 478 | 1.49 | 0.00 | 6.3 | V95 37%, V82 8%, V96 8% |
| down | 473 | −0.12 | 1.00 | 5.3 | Au114 42%, Ag105 8%, O68 6% |
| down | 474 | 1.55 | 0.00 | 6.1 | V95 38%, V99 6%, V79 6% |

E_defect − E_perfect = −1747.1946 − (−1785.1356) = 37.941 eV.

With the second sampling of k the same atoms gave this.

```
   1 F= -.17471916E+04 E0= -.17471916E+04  d E =-.430550E-14  mag=     4.0000
```

There the difference is −1747.1916 − (−1785.1307) = 37.939 eV. The error bar is √(0.002² + 0.005²), which is rounded to 0.01 eV.

Against the pure elements, with E_F = 0, E_f = 37.941 + (−52.815) − (−13.814) = −1.06 ± 0.01 eV. It becomes −1.06 + (−1.46) − (−7.66) = 5.14 eV when fixed by the rival phases.

##### Its transition levels

Its lowest states cross where E_F = (−1.06 − (−4.12))/3 = 1.02 eV, from +3 to 0. This leaves out charge +4, for which no run reached a usable energy, and which could add a level or replace one.

#### The V-on-Ag antisite, on site Ag1

##### Charge +3

VASP printed this energy after each step of the relaxation, in eV, and then these last iterations.

```
   1 F= -.17849479E+04 E0= -.17849479E+04  d E =-.479967E-05  mag=     2.9908
   1 F= -.17880843E+04 E0= -.17880830E+04  d E =-.252054E-02  mag=    -0.9934
   1 F= -.17892190E+04 E0= -.17892136E+04  d E =-.107627E-01  mag=    -1.0023
   1 F= -.17895104E+04 E0= -.17895074E+04  d E =-.584687E-02  mag=    -1.1359
   1 F= -.17895569E+04 E0= -.17895569E+04  d E =-.594947E-53  mag=    -1.0002
   1 F= -.17896802E+04 E0= -.17896802E+04  d E =-.571309E-56  mag=    -0.9921
   1 F= -.17898841E+04 E0= -.17898841E+04  d E =-.833354E-22  mag=    -1.0012
   1 F= -.17898620E+04 E0= -.17898620E+04  d E =-.450787E-15  mag=    -1.0107
   1 F= -.17902202E+04 E0= -.17902202E+04  d E =-.491002E-11  mag=    -1.0024
   1 F= -.17900908E+04 E0= -.17900908E+04  d E =-.726011E-12  mag=    -1.0018
   1 F= -.17903562E+04 E0= -.17903562E+04  d E =-.195373E-15  mag=    -0.9989
   1 F= -.17903008E+04 E0= -.17903008E+04  d E =-.635504E-37  mag=    -1.0018
   1 F= -.17904249E+04 E0= -.17904249E+04  d E =-.322217E-12  mag=    -1.0000
   1 F= -.17903723E+04 E0= -.17903723E+04  d E =-.758881E-18  mag=    -1.0003
   1 F= -.17904741E+04 E0= -.17904741E+04  d E =-.123752E-39  mag=    -1.0000
   1 F= -.17904666E+04 E0= -.17904666E+04  d E =-.935031E-18  mag=    -1.0000
   1 F= -.17904956E+04 E0= -.17904956E+04  d E =-.517037E-28  mag=    -1.0000
   1 F= -.17904863E+04 E0= -.17904863E+04  d E =-.324618E-26  mag=    -1.0000
   1 F= -.17905043E+04 E0= -.17905043E+04  d E =-.343048E-28  mag=    -1.0000
   1 F= -.17904991E+04 E0= -.17904991E+04  d E =-.369257E-21  mag=    -1.0000
   1 F= -.17905070E+04 E0= -.17905070E+04  d E =-.279989E-24  mag=    -1.0000

       N       E                     dE             d eps       ncg     rms          rms(c)
...
DAV:   5    -0.179051344562E+04    0.15155E-01   -0.20551E-01  2728   0.109E+00    0.877E-01
DAV:   6    -0.179050892592E+04    0.45197E-02   -0.72602E-02  2728   0.577E-01    0.473E-01
DAV:   7    -0.179050775237E+04    0.11736E-02   -0.23050E-02  2704   0.353E-01    0.322E-01
DAV:   8    -0.179050727523E+04    0.47715E-03   -0.11513E-02  2728   0.235E-01    0.241E-01
DAV:   9    -0.179050708545E+04    0.18978E-03   -0.41596E-03  2472   0.162E-01    0.130E-01
DAV:  10    -0.179050699051E+04    0.94931E-04   -0.13390E-03  1696   0.881E-02
   1 F= -.17905070E+04 E0= -.17905070E+04  d E =-.279989E-24  mag=    -1.0000

  free  energy   TOTEN  =     -1790.50699051 eV
  energy  without entropy=    -1790.50699051  energy(sigma->0) =    -1790.50699051
```

It has 1 electron more than the nominal charges would give. It started from the perfect crystal's positions, with the bonds round one or two ions bent to hold the extra charge, slightly shaken. In 21 steps F fell by 5.56 eV, E0 ended at −1790.5070 eV, and the largest force ended at 0.093 eV/Å. The cell's moment is −1.00 μB. The relaxation and the second sampling of k took 168 min of wall time on 16 CPU cores.

Its atoms are O 1 to 72, K 73 to 76, V 77 to 101, Ag 102 to 108, Au 109 to 116 and Tl 117 to 120. These are the relaxed atoms nearest to the defect, and any others that moved far or hold much spin, with the moments that VASP found in their spheres.

| Atom | From the defect (Å) | Offset x, y, z (Å) | Moved (Å) | Moment (μB) |
|---|---|---|---|---|
| V101 (the defect's) | 0.00 | 0.00 0.00 0.00 | 0.58 | −0.93 |
| O60 | 1.73 | −0.68 −1.40 0.76 | 0.69 | 0.07 |
| O27 | 1.89 | 0.42 1.34 1.27 | 0.46 | 0.01 |
| O59 | 1.92 | 1.79 −0.66 0.25 | 0.23 | 0.03 |
| O12 | 1.93 | 0.18 −0.62 −1.81 | 0.25 | 0.01 |
| O58 | 2.06 | −1.11 1.48 −0.91 | 0.61 | 0.01 |
| Au110 | 3.15 | −2.47 0.36 −1.92 | 0.25 | 0.00 |
| O21 | 3.21 | 0.65 −3.02 −0.85 | 0.07 | 0.00 |
| V96 | 3.32 | 2.46 −2.24 −0.05 | 0.10 | −0.06 |
| O34 | 3.35 | −2.53 0.64 2.09 | 0.19 | 0.00 |
| V79 | 3.37 | 0.50 −2.19 −2.52 | 0.07 | −0.03 |
| Ag103 | 3.40 | 0.35 1.34 −3.10 | 0.16 | 0.00 |
| V95 | 3.43 | −0.41 −3.34 0.68 | 0.11 | −0.01 |
| V85 | 3.46 | 0.15 3.02 1.68 | 0.27 | −0.03 |
| O19 | 3.88 | 0.27 3.87 0.08 | 0.34 | 0.00 |
| O50 | 4.19 | −1.90 −3.73 0.16 | 0.48 | 0.00 |
| O32 | 4.51 | 1.54 3.48 2.43 | 0.53 | −0.01 |
| O69 | 4.59 | −0.51 −3.91 2.36 | 0.43 | 0.00 |
| O53 | 4.70 | −0.83 4.11 −2.12 | 0.34 | 0.00 |
| O54 | 4.80 | −3.27 3.30 −1.22 | 0.40 | 0.00 |
| O55 | 5.29 | 0.31 −5.28 0.16 | 0.41 | 0.00 |
| O14 | 5.64 | −1.99 5.28 −0.04 | 0.41 | 0.00 |
| O68 | 6.26 | 1.70 −5.50 2.44 | 0.33 | 0.00 |

VASP's levels round the last filled one were these, in eV.

```
 spin component 1
 k-point     1 :       0.2300   -0.2720    0.2500
  band No.  band energies     occupation
    469       1.6891      1.00000
    470       1.7522      1.00000
    471       1.7666      1.00000
    472       1.8924      1.00000
    473       1.9915      1.00000
    474       2.1325      1.00000
    475       3.1582      0.00000
    476       3.4655      0.00000
    477       3.5509      0.00000
    478       3.5962      0.00000
    479       3.6268      0.00000
    480       3.7118      0.00000
 spin component 2
 k-point     1 :       0.2300   -0.2720    0.2500
  band No.  band energies     occupation
    470       1.7461      1.00000
    471       1.7662      1.00000
    472       1.8914      1.00000
    473       1.9866      1.00000
    474       2.1319      1.00000
    475       2.3798      1.00000
    476       3.0227      0.00000
    477       3.3222      0.00000
    478       3.4131      0.00000
    479       3.5088      0.00000
    480       3.5633      0.00000
    481       3.6611      0.00000
```

The mean potential at the atoms differs from the perfect cell's so that +0.108 eV is added to each, and the perfect cell's highest filled level, 2.193 eV, is taken away. The shares are from VASP's projections on the atoms.

| Spin | Band | Level (eV) | Filling | Atoms spanned | Largest shares |
|---|---|---|---|---|---|
| up | 474 | 0.05 | 1.00 | 4.9 | Au109 43%, Ag108 11%, V85 4% |
| up | 475 | 1.07 | 0.00 | 2.6 | V95 61%, V101 10%, O69 7% |
| up | 476 | 1.38 | 0.00 | 8.1 | V94 27%, V96 17%, V90 8% |
| up | 477 | 1.47 | 0.00 | 6.7 | V79 32%, V96 18%, V95 7% |
| down | 475 | 0.30 | 1.00 | 2.3 | V101 66%, O27 4%, V96 4% |
| down | 476 | 0.94 | 0.00 | 3.5 | V95 47%, V101 23%, O69 6% |
| down | 477 | 1.24 | 0.00 | 5.6 | V101 36%, V96 13%, V95 13% |
| down | 478 | 1.33 | 0.00 | 7.8 | V101 24%, V95 19%, V96 15% |
| down | 479 | 1.42 | 0.00 | 7.2 | V79 27%, V96 23%, V101 7% |
| down | 480 | 1.48 | 0.00 | 10.3 | V94 25%, V90 11%, V95 9% |

VASP's potentials at the atoms were these, in eV.

```
       1 -76.3141       2 -76.5241       3 -76.3323       4 -76.6300       5 -76.2224
       6 -76.4126       7 -76.6945       8 -76.0482       9 -76.7557      10 -76.7611
      11 -76.3618      12 -76.7622      13 -76.3133      14 -76.2467      15 -76.8004
      16 -76.8726      17 -76.3937      18 -76.4691      19 -76.3414      20 -76.6355
      21 -76.7605      22 -76.9930      23 -76.5817      24 -76.5869      25 -76.2044
      26 -76.3215      27 -76.6264      28 -76.7534      29 -76.3877      30 -76.7727
      31 -76.4690      32 -76.3549      33 -76.6232      34 -76.8535      35 -76.5404
      36 -76.6327      37 -76.2357      38 -76.0474      39 -76.2534      40 -76.6440
      41 -76.3010      42 -76.4965      43 -76.2705      44 -75.9531      45 -76.5153
      46 -76.6525      47 -76.4048      48 -76.4164      49 -76.3478      50 -77.0490
      51 -76.5515      52 -77.2618      53 -76.3888      54 -76.7426      55 -76.7966
      56 -76.3994      57 -76.6083      58 -76.6217      59 -76.7986      60 -77.0878
      61 -76.2358      62 -76.2528      63 -76.3911      64 -76.8466      65 -76.3914
      66 -76.8566      67 -76.5152      68 -76.0628      69 -76.8423      70 -76.9244
      71 -76.3895      72 -76.6505      73 -12.4909      74 -12.3216      75 -12.4259
      76 -12.6579      77 -56.7137      78 -56.8858      79 -57.2437      80 -56.8597
      81 -57.1819      82 -56.7979      83 -56.8693      84 -56.9565      85 -57.0263
      86 -57.1953      87 -56.9303      88 -56.8710      89 -56.6821      90 -57.0802
      91 -56.7806      92 -56.8865      93 -56.9717      94 -57.2247      95 -57.6471
      96 -57.4769      97 -56.6749      98 -57.2017      99 -56.9401     100 -57.0422
     101 -56.7433     102 -79.2521     103 -79.3268     104 -79.2601     105 -79.7269
     106 -79.2539     107 -79.2533     108 -79.6934     109 -74.8812     110 -75.0227
     111 -75.4204     112 -75.4256     113 -74.8958     114 -75.1402     115 -75.3276
     116 -75.2368     117 -91.3381     118 -91.5826     119 -91.3186     120 -91.3987
```

The point-charge model gives +0.963 eV for the images. Beyond 5.82 Å the 60 far atoms' potentials differ from the model's by +0.149 V, with a scatter of 0.093 V. So E_corr = 0.963 − (+3)(0.149) = +0.516 eV.

E_defect − E_perfect = −1790.5070 − (−1785.1356) = −5.371 eV.

With the second sampling of k the same atoms gave this.

```
   1 F= -.17905047E+04 E0= -.17905047E+04  d E =-.139235E-35  mag=    -0.9965
```

There the difference is −1790.5047 − (−1785.1307) = −5.374 eV. The error bar is √(0.003² + 0.279² + 0.011²), which is rounded to 0.28 eV.

Against the pure elements, with E_F = 0, E_f = −5.371 + (0.516) − (−13.814) + (−21.035) + (+3)(1.759) = −6.80 ± 0.28 eV. It becomes −6.80 − (−7.66) + (−0.32) = 0.54 eV when fixed by the rival phases.

##### Charge +2

VASP printed this energy after each step of the relaxation, in eV, and then these last iterations.

```
   1 F= -.17827896E+04 E0= -.17827871E+04  d E =-.496239E-02  mag=     2.0036
   1 F= -.17858509E+04 E0= -.17858509E+04  d E =-.178585E+04  mag=     2.0052
   2 F= -.17869508E+04 E0= -.17869508E+04  d E =-.178695E+04  mag=     1.9929
   3 F= -.17870532E+04 E0= -.17870532E+04  d E =-.178705E+04  mag=     1.9993
   4 F= -.17869727E+04 E0= -.17869727E+04  d E =-.178697E+04  mag=     2.0008
   5 F= -.17874148E+04 E0= -.17874148E+04  d E =-.178741E+04  mag=     2.0002
   6 F= -.17874142E+04 E0= -.17874142E+04  d E =-.178741E+04  mag=     2.0007
   7 F= -.17875560E+04 E0= -.17875560E+04  d E =-.178756E+04  mag=     2.0001
   8 F= -.17874887E+04 E0= -.17874887E+04  d E =-.178749E+04  mag=     2.0002
   9 F= -.17876155E+04 E0= -.17876155E+04  d E =-.178762E+04  mag=     2.0001
  10 F= -.17876077E+04 E0= -.17876077E+04  d E =-.178761E+04  mag=     2.0001
  11 F= -.17876440E+04 E0= -.17876440E+04  d E =-.178764E+04  mag=     1.9998
  12 F= -.17876431E+04 E0= -.17876431E+04  d E =-.178764E+04  mag=     2.0000
  13 F= -.17876517E+04 E0= -.17876517E+04  d E =-.178765E+04  mag=     1.9999
  14 F= -.17876433E+04 E0= -.17876433E+04  d E =-.178764E+04  mag=     2.0000
  15 F= -.17876550E+04 E0= -.17876550E+04  d E =-.178765E+04  mag=     1.9998
  16 F= -.17876527E+04 E0= -.17876527E+04  d E =-.178765E+04  mag=     2.0000
  17 F= -.17876559E+04 E0= -.17876559E+04  d E =-.178766E+04  mag=     2.0000
  18 F= -.17876553E+04 E0= -.17876553E+04  d E =-.178766E+04  mag=     1.9999
   1 F= -.17876563E+04 E0= -.17876563E+04  d E =-.912281E-42  mag=     2.0000

       N       E                     dE             d eps       ncg     rms          rms(c)
...
DAV:   3    -0.178766264355E+04    0.14284E-01   -0.13301E-01  2968   0.894E-01    0.618E-01
DAV:   4    -0.178765781283E+04    0.48307E-02   -0.61343E-02  2800   0.710E-01    0.426E-01
DAV:   5    -0.178765676082E+04    0.10520E-02   -0.20247E-02  2736   0.368E-01    0.254E-01
DAV:   6    -0.178765660483E+04    0.15598E-03   -0.93468E-03  2600   0.186E-01    0.184E-01
DAV:   7    -0.178765635704E+04    0.24779E-03   -0.35728E-03  2480   0.138E-01    0.994E-02
DAV:   8    -0.178765630642E+04    0.50620E-04   -0.92320E-04  1376   0.796E-02
   1 F= -.17876563E+04 E0= -.17876563E+04  d E =-.912281E-42  mag=     2.0000

  free  energy   TOTEN  =     -1787.65630642 eV
  energy  without entropy=    -1787.65630642  energy(sigma->0) =    -1787.65630642
```

It has 2 electrons more than the nominal charges would give. It started from the perfect crystal's positions, with the bonds round one or two ions bent to hold the extra charge, slightly shaken. In 20 steps F fell by 4.87 eV, E0 ended at −1787.6563 eV, and the largest force ended at 0.019 eV/Å. The cell's moment is 2.00 μB. The relaxation and the second sampling of k took 137 min of wall time on 16 CPU cores.

Its atoms are O 1 to 72, K 73 to 76, V 77 to 101, Ag 102 to 108, Au 109 to 116 and Tl 117 to 120. These are the relaxed atoms nearest to the defect, and any others that moved far or hold much spin, with the moments that VASP found in their spheres.

| Atom | From the defect (Å) | Offset x, y, z (Å) | Moved (Å) | Moment (μB) |
|---|---|---|---|---|
| V101 (the defect's) | 0.00 | 0.00 0.00 0.00 | 0.47 | 1.65 |
| O27 | 1.91 | 0.58 1.30 1.27 | 0.35 | −0.03 |
| O12 | 1.93 | 0.27 −0.77 −1.74 | 0.26 | −0.04 |
| O60 | 1.95 | −0.62 −1.62 0.90 | 0.54 | −0.03 |
| O58 | 2.03 | −1.09 1.46 −0.92 | 0.48 | −0.02 |
| O59 | 2.07 | 1.86 −0.84 0.36 | 0.15 | −0.02 |
| Au110 | 3.07 | −2.40 0.26 −1.90 | 0.20 | 0.00 |
| O34 | 3.17 | −2.36 0.53 2.06 | 0.10 | 0.00 |
| Ag103 | 3.32 | 0.45 1.22 −3.06 | 0.13 | 0.00 |
| O21 | 3.39 | 0.78 −3.20 −0.80 | 0.03 | −0.01 |
| V95 | 3.42 | −0.29 −3.33 0.74 | 0.24 | 0.08 |
| V85 | 3.43 | 0.26 2.96 1.72 | 0.19 | 0.06 |
| V79 | 3.44 | 0.61 −2.33 −2.46 | 0.04 | 0.11 |
| V96 | 3.45 | 2.52 −2.35 0.00 | 0.07 | 0.06 |
| O50 | 4.34 | −1.68 −4.00 0.16 | 0.32 | 0.00 |
| O32 | 4.55 | 1.64 3.47 2.44 | 0.41 | 0.00 |
| O69 | 4.80 | −0.32 −4.15 2.39 | 0.30 | 0.00 |
| O14 | 5.57 | −1.92 5.23 0.01 | 0.31 | 0.00 |

VASP's levels round the last filled one were these, in eV.

```
 spin component 1
 k-point     1 :       0.2300   -0.2720    0.2500
  band No.  band energies     occupation
    471       1.7518      1.00000
    472       1.8627      1.00000
    473       2.0283      1.00000
    474       2.1349      1.00000
    475       2.3918      1.00000
    476       2.5617      1.00000
    477       3.3963      0.00000
    478       3.4796      0.00000
    479       3.5728      0.00000
    480       3.6714      0.00000
    481       3.7386      0.00000
    482       3.7821      0.00000
 spin component 2
 k-point     1 :       0.2300   -0.2720    0.2500
  band No.  band energies     occupation
    469       1.6907      1.00000
    470       1.7400      1.00000
    471       1.7546      1.00000
    472       1.8668      1.00000
    473       2.0386      1.00000
    474       2.1373      1.00000
    475       3.5252      0.00000
    476       3.6512      0.00000
    477       3.6993      0.00000
    478       3.7490      0.00000
    479       3.7822      0.00000
    480       3.8069      0.00000
```

The mean potential at the atoms differs from the perfect cell's so that +0.075 eV is added to each, and the perfect cell's highest filled level, 2.193 eV, is taken away. The shares are from VASP's projections on the atoms.

| Spin | Band | Level (eV) | Filling | Atoms spanned | Largest shares |
|---|---|---|---|---|---|
| up | 475 | 0.27 | 1.00 | 2.1 | V101 69%, O60 4% |
| up | 476 | 0.44 | 1.00 | 2.3 | V101 66%, V79 5%, V95 4% |
| up | 477 | 1.28 | 0.00 | 5.9 | V101 32%, V95 18%, V85 16% |
| up | 478 | 1.36 | 0.00 | 8.2 | V94 26%, V101 19%, V79 9% |
| up | 479 | 1.45 | 0.00 | 7.3 | V79 33%, V94 11%, V101 7% |
| down | 474 | 0.02 | 1.00 | 4.8 | Au109 43%, Ag108 9%, V85 5% |
| down | 475 | 1.41 | 0.00 | 5.4 | V94 40%, V90 12%, V86 8% |

VASP's potentials at the atoms were these, in eV.

```
       1 -76.2946       2 -76.5034       3 -76.3354       4 -76.6599       5 -76.2367
       6 -76.3940       7 -76.5293       8 -76.0449       9 -76.7028      10 -76.7617
      11 -76.4085      12 -76.7022      13 -76.3205      14 -76.2780      15 -76.6232
      16 -76.8815      17 -76.3138      18 -76.3469      19 -76.3356      20 -76.4780
      21 -76.6935      22 -76.9156      23 -76.5797      24 -76.6340      25 -76.2204
      26 -76.3385      27 -76.5842      28 -76.7583      29 -76.3714      30 -76.8010
      31 -76.4737      32 -76.3590      33 -76.6312      34 -76.8465      35 -76.5587
      36 -76.6486      37 -76.2370      38 -76.0606      39 -76.2242      40 -76.6286
      41 -76.2799      42 -76.4990      43 -76.2760      44 -75.9643      45 -76.4239
      46 -76.6572      47 -76.4069      48 -76.4322      49 -76.2975      50 -76.4450
      51 -76.5700      52 -77.1261      53 -76.4089      54 -76.7588      55 -76.3779
      56 -76.4271      57 -76.6039      58 -76.7171      59 -76.7306      60 -76.6610
      61 -76.2077      62 -76.2330      63 -76.2700      64 -76.7430      65 -76.3249
      66 -76.8181      67 -76.3977      68 -75.9583      69 -76.4626      70 -76.8928
      71 -76.4134      72 -76.5608      73 -12.4902      74 -12.3566      75 -12.4922
      76 -12.6601      77 -56.7171      78 -56.8852      79 -57.1553      80 -56.9136
      81 -57.0369      82 -56.7821      83 -56.9060      84 -56.9755      85 -57.0044
      86 -57.1990      87 -56.9406      88 -56.9052      89 -56.6620      90 -57.0619
      91 -56.7820      92 -56.8919      93 -56.9914      94 -57.2057      95 -57.1419
      96 -57.3112      97 -56.5771      98 -57.1867      99 -56.8971     100 -57.0084
     101 -55.6607     102 -79.2355     103 -79.3696     104 -79.2739     105 -79.7144
     106 -79.2271     107 -79.2512     108 -79.7028     109 -74.9024     110 -75.1610
     111 -75.4159     112 -75.4082     113 -74.8837     114 -75.1904     115 -75.3293
     116 -75.2795     117 -91.3642     118 -91.6045     119 -91.3989     120 -91.4122
```

The point-charge model gives +0.428 eV for the images. Beyond 5.82 Å the 61 far atoms' potentials differ from the model's by +0.097 V, with a scatter of 0.067 V. So E_corr = 0.428 − (+2)(0.097) = +0.234 eV.

E_defect − E_perfect = −1787.6563 − (−1785.1356) = −2.521 eV.

With the second sampling of k the same atoms gave this.

```
   1 F= -.17876552E+04 E0= -.17876552E+04  d E =-.334219E-32  mag=     2.0000
```

There the difference is −1787.6552 − (−1785.1307) = −2.525 eV. The error bar is √(0.004² + 0.134² + 0.001²), which is rounded to 0.14 eV.

Against the pure elements, with E_F = 0, E_f = −2.521 + (0.234) − (−13.814) + (−21.035) + (+2)(1.759) = −5.99 ± 0.14 eV. It becomes −5.99 − (−7.66) + (−0.32) = 1.35 eV when fixed by the rival phases.

##### Charge +1

VASP printed this energy after each step of the relaxation, in eV, and then these last iterations.

```
   1 F= -.17801632E+04 E0= -.17801632E+04  d E =-.149110E-31  mag=     3.0000
   1 F= -.17832195E+04 E0= -.17832195E+04  d E =-.178322E+04  mag=     2.9984
   2 F= -.17836712E+04 E0= -.17836712E+04  d E =-.178367E+04  mag=     2.9970
   3 F= -.17838195E+04 E0= -.17838195E+04  d E =-.178382E+04  mag=     2.9981
   4 F= -.17834985E+04 E0= -.17834985E+04  d E =-.178350E+04  mag=     3.0006
   5 F= -.17841439E+04 E0= -.17841439E+04  d E =-.178414E+04  mag=     2.9994
   6 F= -.17841069E+04 E0= -.17841069E+04  d E =-.178411E+04  mag=     3.0001
   7 F= -.17842757E+04 E0= -.17842757E+04  d E =-.178428E+04  mag=     3.0003
   8 F= -.17842562E+04 E0= -.17842562E+04  d E =-.178426E+04  mag=     2.9997
   9 F= -.17843427E+04 E0= -.17843427E+04  d E =-.178434E+04  mag=     2.9998
  10 F= -.17843371E+04 E0= -.17843371E+04  d E =-.178434E+04  mag=     3.0002
  11 F= -.17843662E+04 E0= -.17843662E+04  d E =-.178437E+04  mag=     3.0002
  12 F= -.17843638E+04 E0= -.17843638E+04  d E =-.178436E+04  mag=     2.9999
  13 F= -.17843759E+04 E0= -.17843759E+04  d E =-.178438E+04  mag=     3.0000
  14 F= -.17843725E+04 E0= -.17843725E+04  d E =-.178437E+04  mag=     2.9998
  15 F= -.17843794E+04 E0= -.17843794E+04  d E =-.178438E+04  mag=     3.0003
  16 F= -.17843780E+04 E0= -.17843780E+04  d E =-.178438E+04  mag=     2.9999
  17 F= -.17843812E+04 E0= -.17843812E+04  d E =-.178438E+04  mag=     3.0001
  18 F= -.17843811E+04 E0= -.17843811E+04  d E =-.178438E+04  mag=     3.0000
   1 F= -.17843823E+04 E0= -.17843823E+04  d E =-.107443E-17  mag=     3.0000

       N       E                     dE             d eps       ncg     rms          rms(c)
...
DAV:   4    -0.178439665969E+04    0.48864E-02   -0.32066E-01  2840   0.123E+00    0.123E+00
DAV:   5    -0.178438517015E+04    0.11490E-01   -0.14131E-01  2832   0.930E-01    0.559E-01
DAV:   6    -0.178438317777E+04    0.19924E-02   -0.32638E-02  2744   0.407E-01    0.329E-01
DAV:   7    -0.178438266737E+04    0.51040E-03   -0.14400E-02  2640   0.243E-01    0.228E-01
DAV:   8    -0.178438234354E+04    0.32383E-03   -0.44208E-03  2552   0.149E-01    0.141E-01
DAV:   9    -0.178438227438E+04    0.69154E-04   -0.23533E-03  2296   0.108E-01
   1 F= -.17843823E+04 E0= -.17843823E+04  d E =-.107443E-17  mag=     3.0000

  free  energy   TOTEN  =     -1784.38227438 eV
  energy  without entropy=    -1784.38227438  energy(sigma->0) =    -1784.38227438
```

It has 3 electrons more than the nominal charges would give. It started from the perfect crystal's positions, with the bonds round one or two ions bent to hold the extra charge, slightly shaken. In 20 steps F fell by 4.22 eV, E0 ended at −1784.3823 eV, and the largest force ended at 0.035 eV/Å. The cell's moment is 3.00 μB. The relaxation and the second sampling of k took 155 min of wall time on 16 CPU cores.

Its atoms are O 1 to 72, K 73 to 76, V 77 to 101, Ag 102 to 108, Au 109 to 116 and Tl 117 to 120. These are the relaxed atoms nearest to the defect, and any others that moved far or hold much spin, with the moments that VASP found in their spheres.

| Atom | From the defect (Å) | Offset x, y, z (Å) | Moved (Å) | Moment (μB) |
|---|---|---|---|---|
| V101 (the defect's) | 0.00 | 0.00 0.00 0.00 | 0.58 | 1.94 |
| O27 | 1.92 | 0.39 1.34 1.33 | 0.35 | −0.07 |
| O59 | 1.94 | 1.72 −0.86 0.27 | 0.19 | −0.12 |
| O60 | 1.97 | −0.74 −1.62 0.84 | 0.54 | −0.06 |
| O12 | 1.99 | 0.05 −0.82 −1.81 | 0.16 | −0.05 |
| O58 | 2.16 | −1.19 1.50 −0.99 | 0.44 | −0.02 |
| Au110 | 3.20 | −2.52 0.30 −1.95 | 0.17 | 0.00 |
| O34 | 3.27 | −2.52 0.56 2.02 | 0.11 | 0.00 |
| Ag103 | 3.33 | 0.29 1.21 −3.09 | 0.14 | 0.00 |
| O21 | 3.39 | 0.63 −3.22 −0.86 | 0.04 | −0.01 |
| V96 | 3.39 | 2.41 −2.39 −0.06 | 0.08 | 0.42 |
| V95 | 3.42 | −0.42 −3.32 0.70 | 0.23 | 0.24 |
| V79 | 3.45 | 0.46 −2.33 −2.50 | 0.04 | 0.16 |
| V85 | 3.46 | 0.11 3.01 1.72 | 0.16 | 0.29 |
| O32 | 4.54 | 1.51 3.52 2.43 | 0.38 | −0.02 |

VASP's levels round the last filled one were these, in eV.

```
 spin component 1
 k-point     1 :       0.2300   -0.2720    0.2500
  band No.  band energies     occupation
    472       1.8567      1.00000
    473       2.0397      1.00000
    474       2.1228      1.00000
    475       2.9803      1.00000
    476       3.0084      1.00000
    477       3.1109      1.00000
    478       3.6056      0.00000
    479       3.6929      0.00000
    480       3.7042      0.00000
    481       3.7709      0.00000
    482       3.7899      0.00000
    483       3.8180      0.00000
 spin component 2
 k-point     1 :       0.2300   -0.2720    0.2500
  band No.  band energies     occupation
    469       1.6905      1.00000
    470       1.7352      1.00000
    471       1.7601      1.00000
    472       1.8602      1.00000
    473       2.0475      1.00000
    474       2.1288      1.00000
    475       3.6503      0.00000
    476       3.7681      0.00000
    477       3.7953      0.00000
    478       3.8268      0.00000
    479       3.8679      0.00000
    480       3.9013      0.00000
```

The mean potential at the atoms differs from the perfect cell's so that +0.043 eV is added to each, and the perfect cell's highest filled level, 2.193 eV, is taken away. The shares are from VASP's projections on the atoms.

| Spin | Band | Level (eV) | Filling | Atoms spanned | Largest shares |
|---|---|---|---|---|---|
| up | 475 | 0.83 | 1.00 | 2.4 | V101 63%, V96 12%, V95 4% |
| up | 476 | 0.86 | 1.00 | 2.9 | V101 57%, V96 8%, V95 8% |
| up | 477 | 0.96 | 1.00 | 3.1 | V101 55%, V85 12%, V96 8% |
| up | 478 | 1.46 | 0.00 | 8.9 | V94 28%, V90 10%, V101 8% |
| down | 474 | −0.02 | 1.00 | 4.7 | Au109 44%, Ag108 9%, V82 4% |
| down | 475 | 1.50 | 0.00 | 6.5 | V94 33%, V90 16%, V86 9% |

VASP's potentials at the atoms were these, in eV.

```
       1 -76.2283       2 -76.2960       3 -76.2742       4 -76.6398       5 -76.2071
       6 -76.4129       7 -76.4618       8 -76.0345       9 -76.6329      10 -76.6727
      11 -76.3943      12 -76.5811      13 -76.3029      14 -76.2090      15 -76.6565
      16 -76.8882      17 -76.3215      18 -76.3610      19 -76.2451      20 -76.5073
      21 -76.5961      22 -76.8994      23 -76.5939      24 -76.5762      25 -76.2050
      26 -76.3403      27 -76.3930      28 -76.7629      29 -76.3238      30 -76.7654
      31 -76.4089      32 -76.1587      33 -76.6103      34 -76.8419      35 -76.5635
      36 -76.6072      37 -76.2379      38 -76.0651      39 -76.2336      40 -76.6267
      41 -76.2718      42 -76.4884      43 -76.2584      44 -75.9778      45 -76.4038
      46 -76.6547      47 -76.4205      48 -76.4303      49 -76.2425      50 -76.2666
      51 -76.5489      52 -76.9885      53 -76.3405      54 -76.6086      55 -76.3566
      56 -76.3938      57 -76.5902      58 -76.6519      59 -76.6448      60 -76.5099
      61 -76.1909      62 -76.2165      63 -76.2731      64 -76.6983      65 -76.3258
      66 -76.8207      67 -76.3948      68 -75.9671      69 -76.3704      70 -76.8878
      71 -76.4076      72 -76.5459      73 -12.5425      74 -12.4048      75 -12.5262
      76 -12.6629      77 -56.6621      78 -56.9089      79 -56.9508      80 -56.8886
      81 -57.0811      82 -56.8008      83 -56.8426      84 -56.9934      85 -56.6266
      86 -57.1684      87 -56.9349      88 -56.9263      89 -56.6776      90 -57.0517
      91 -56.7817      92 -56.8955      93 -56.9677      94 -57.1058      95 -56.8407
      96 -56.9187      97 -56.5888      98 -57.1871      99 -56.8711     100 -56.9850
     101 -54.7573     102 -79.2692     103 -79.3885     104 -79.2928     105 -79.7133
     106 -79.2513     107 -79.2530     108 -79.7117     109 -74.9024     110 -75.0964
     111 -75.4023     112 -75.4263     113 -74.8858     114 -75.2270     115 -75.3596
     116 -75.3055     117 -91.4182     118 -91.6425     119 -91.4618     120 -91.4795
```

The point-charge model gives +0.107 eV for the images. Beyond 5.82 Å the 60 far atoms' potentials differ from the model's by +0.064 V, with a scatter of 0.051 V. So E_corr = 0.107 − (+1)(0.064) = +0.043 eV.

E_defect − E_perfect = −1784.3823 − (−1785.1356) = 0.753 eV.

With the second sampling of k the same atoms gave this.

```
   1 F= -.17843762E+04 E0= -.17843762E+04  d E =-.143310E-16  mag=     3.0000
```

There the difference is −1784.3762 − (−1785.1307) = 0.754 eV. The error bar is √(0.001² + 0.051² + 0.001²), which is rounded to 0.05 eV.

Against the pure elements, with E_F = 0, E_f = 0.753 + (0.043) − (−13.814) + (−21.035) + (+1)(1.759) = −4.67 ± 0.05 eV. It becomes −4.67 − (−7.66) + (−0.32) = 2.67 eV when fixed by the rival phases.

##### Charge 0

VASP printed this energy after each step of the relaxation, in eV, and then these last iterations.

```
   1 F= -.17788517E+04 E0= -.17788515E+04  d E =-.351134E-03  mag=     4.0014
   1 F= -.17793690E+04 E0= -.17793663E+04  d E =-.177937E+04  mag=     4.0013
   2 F= -.17806136E+04 E0= -.17806136E+04  d E =-.178061E+04  mag=     4.0016
   3 F= -.17805351E+04 E0= -.17805351E+04  d E =-.178054E+04  mag=     3.9892
   4 F= -.17813125E+04 E0= -.17813125E+04  d E =-.178131E+04  mag=     4.0026
   5 F= -.17811846E+04 E0= -.17811846E+04  d E =-.178118E+04  mag=     4.0029
   6 F= -.17814108E+04 E0= -.17814108E+04  d E =-.178141E+04  mag=     4.0015
   7 F= -.17813971E+04 E0= -.17813971E+04  d E =-.178140E+04  mag=     3.9994
   8 F= -.17814506E+04 E0= -.17814506E+04  d E =-.178145E+04  mag=     4.0002
   9 F= -.17814444E+04 E0= -.17814444E+04  d E =-.178144E+04  mag=     4.0003
  10 F= -.17814580E+04 E0= -.17814580E+04  d E =-.178146E+04  mag=     3.9993
  11 F= -.17814562E+04 E0= -.17814562E+04  d E =-.178146E+04  mag=     4.0011
  12 F= -.17814594E+04 E0= -.17814594E+04  d E =-.178146E+04  mag=     4.0003
  13 F= -.17814595E+04 E0= -.17814595E+04  d E =-.178146E+04  mag=     3.9994
  14 F= -.17814598E+04 E0= -.17814598E+04  d E =-.178146E+04  mag=     4.0003
  15 F= -.17814600E+04 E0= -.17814600E+04  d E =-.178146E+04  mag=     3.9993
  16 F= -.17814606E+04 E0= -.17814606E+04  d E =-.178146E+04  mag=     3.9995
   1 F= -.17814600E+04 E0= -.17814600E+04  d E =-.404526E-12  mag=     4.0000

       N       E                     dE             d eps       ncg     rms          rms(c)
...
DAV:   3    -0.178147102996E+04    0.23155E-01   -0.16840E-01  2864   0.103E+00    0.856E-01
DAV:   4    -0.178146246334E+04    0.85666E-02   -0.92694E-02  2784   0.802E-01    0.541E-01
DAV:   5    -0.178146083844E+04    0.16249E-02   -0.34835E-02  2720   0.447E-01    0.347E-01
DAV:   6    -0.178146047491E+04    0.36354E-03   -0.15413E-02  2680   0.246E-01    0.253E-01
DAV:   7    -0.178146005525E+04    0.41965E-03   -0.57279E-03  2608   0.168E-01    0.120E-01
DAV:   8    -0.178145996720E+04    0.88047E-04   -0.14503E-03  1752   0.923E-02
   1 F= -.17814600E+04 E0= -.17814600E+04  d E =-.404526E-12  mag=     4.0000

  free  energy   TOTEN  =     -1781.45996720 eV
  energy  without entropy=    -1781.45996720  energy(sigma->0) =    -1781.45996720
```

It has 4 electrons more than the nominal charges would give. It started from PET-MAD's structure, with the bonds round one or two ions bent to hold the extra charge, slightly shaken. In 18 steps F fell by 2.61 eV, E0 ended at −1781.4600 eV, and the largest force ended at 0.039 eV/Å. The cell's moment is 4.00 μB. The relaxation and the second sampling of k took 105 min of wall time on 16 CPU cores.

Its atoms are O 1 to 72, K 73 to 76, V 77 to 101, Ag 102 to 108, Au 109 to 116 and Tl 117 to 120. These are the relaxed atoms nearest to the defect, and any others that moved far or hold much spin, with the moments that VASP found in their spheres.

| Atom | From the defect (Å) | Offset x, y, z (Å) | Moved (Å) | Moment (μB) |
|---|---|---|---|---|
| V101 (the defect's) | 0.00 | 0.00 0.00 0.00 | 1.05 | 0.20 |
| O59 | 1.68 | 1.59 −0.46 0.30 | 0.17 | −0.02 |
| O60 | 1.73 | −0.95 −1.22 0.78 | 0.50 | −0.03 |
| O12 | 1.74 | −0.18 −0.20 −1.72 | 0.46 | −0.03 |
| O27 | 1.81 | −0.17 1.61 0.81 | 0.77 | −0.01 |
| O21 | 2.99 | 0.33 −2.79 −1.03 | 0.14 | 0.00 |
| V96 | 3.23 | 2.22 −2.33 −0.26 | 0.52 | 1.00 |
| V95 | 3.27 | −0.73 −3.15 0.49 | 0.14 | 0.91 |
| V79 | 3.27 | 0.13 −1.90 −2.67 | 0.11 | 0.91 |
| O58 | 3.31 | −1.80 2.30 −1.55 | 0.15 | 0.00 |
| O49 | 3.39 | 1.29 −2.88 1.24 | 0.09 | −0.02 |
| O1 | 3.48 | 2.32 −1.64 −2.02 | 0.14 | −0.01 |
| Tl118 | 3.53 | 2.15 0.57 2.74 | 0.30 | 0.00 |
| V85 | 3.57 | −0.35 3.27 1.37 | 0.46 | 0.04 |
| O32 | 4.34 | 1.06 3.64 2.12 | 0.78 | 0.00 |
| V81 | 5.17 | 0.95 −4.80 −1.67 | 0.15 | 0.92 |

VASP's levels round the last filled one were these, in eV.

```
 spin component 1
 k-point     1 :       0.2300   -0.2720    0.2500
  band No.  band energies     occupation
    473       2.0073      1.00000
    474       2.2192      1.00000
    475       2.8279      1.00000
    476       2.9092      1.00000
    477       3.0610      1.00000
    478       3.2474      1.00000
    479       3.5645      0.00000
    480       3.7703      0.00000
    481       3.8038      0.00000
    482       3.8352      0.00000
    483       3.8776      0.00000
    484       3.9033      0.00000
 spin component 2
 k-point     1 :       0.2300   -0.2720    0.2500
  band No.  band energies     occupation
    469       1.7307      1.00000
    470       1.7512      1.00000
    471       1.8325      1.00000
    472       1.8781      1.00000
    473       2.0145      1.00000
    474       2.2715      1.00000
    475       3.6117      0.00000
    476       3.7969      0.00000
    477       3.8387      0.00000
    478       3.8822      0.00000
    479       3.9120      0.00000
    480       3.9444      0.00000
```

The mean potential at the atoms differs from the perfect cell's so that −0.005 eV is added to each, and the perfect cell's highest filled level, 2.193 eV, is taken away. The shares are from VASP's projections on the atoms.

| Spin | Band | Level (eV) | Filling | Atoms spanned | Largest shares |
|---|---|---|---|---|---|
| up | 475 | 0.63 | 1.00 | 3.9 | V95 38%, V79 33%, V101 6% |
| up | 476 | 0.71 | 1.00 | 5.3 | V96 34%, V79 20%, V95 18% |
| up | 477 | 0.86 | 1.00 | 2.4 | V81 63%, V96 8%, O20 3% |
| up | 478 | 1.05 | 1.00 | 5.3 | V96 36%, V79 17%, V95 16% |
| up | 479 | 1.37 | 0.00 | 6.2 | V85 32%, V93 20%, V101 12% |
| down | 474 | 0.07 | 1.00 | 5 | Au113 39%, Ag105 21%, O52 4% |
| down | 475 | 1.41 | 0.00 | 5.4 | V85 32%, V93 26%, V101 10% |

E_defect − E_perfect = −1781.4600 − (−1785.1356) = 3.676 eV.

With the second sampling of k the same atoms gave this.

```
   1 F= -.17814540E+04 E0= -.17814540E+04  d E =-.211355E-12  mag=     4.0000
```

There the difference is −1781.4540 − (−1785.1307) = 3.677 eV. The error bar is √(0.001² + 0.001²), which is rounded to 0.01 eV.

Against the pure elements, with E_F = 0, E_f = 3.676 − (−13.814) + (−21.035) = −3.55 ± 0.01 eV. It becomes −3.55 − (−7.66) + (−0.32) = 3.79 eV when fixed by the rival phases.

##### Its transition levels

Its lowest states cross where E_F = (−5.99 − (−6.80))/1 = 0.81 eV, from +3 to +2 and E_F = (−3.55 − (−5.99))/2 = 1.22 eV, from +2 to 0. This leaves out charge +4, for which no run reached a usable energy, and which could add a level or replace one.

#### The V-on-Au antisite, on site Au1

##### Charge +4

VASP printed this energy after each step of the relaxation, in eV, and then these last iterations.

```
   1 F= -.17580996E+04 E0= -.17580914E+04  d E =-.163848E-01
   1 F= -.17604105E+04 E0= -.17604015E+04  d E =-.176041E+04
   2 F= -.17615236E+04 E0= -.17615155E+04  d E =-.176152E+04
   1 F= -.17616780E+04 E0= -.17616769E+04  d E =-.221484E-02
   1 F= -.17620671E+04 E0= -.17620671E+04  d E =-.112446E-04
   1 F= -.17621185E+04 E0= -.17621180E+04  d E =-.107521E-02
   1 F= -.17622361E+04 E0= -.17622347E+04  d E =-.291236E-02
   1 F= -.17624425E+04 E0= -.17624420E+04  d E =-.106823E-02
   1 F= -.17625174E+04 E0= -.17625174E+04  d E =-.149591E-03
   1 F= -.17624684E+04 E0= -.17624684E+04  d E =-.767663E-04
   1 F= -.17626081E+04 E0= -.17626076E+04  d E =-.939891E-03
   1 F= -.17626232E+04 E0= -.17626232E+04  d E =-.700789E-04
   1 F= -.17626739E+04 E0= -.17626739E+04  d E =-.144405E-06
   1 F= -.17626740E+04 E0= -.17626740E+04  d E =-.813170E-05
   1 F= -.17627024E+04 E0= -.17627024E+04  d E =-.208226E-06
   1 F= -.17627030E+04 E0= -.17627030E+04  d E =-.936286E-09
   1 F= -.17627192E+04 E0= -.17627192E+04  d E =-.814785E-08
   1 F= -.17627195E+04 E0= -.17627195E+04  d E =-.950372E-09
   1 F= -.17627281E+04 E0= -.17627281E+04  d E =-.954439E-09
   1 F= -.17627295E+04 E0= -.17627295E+04  d E =-.225150E-12
   1 F= -.17627352E+04 E0= -.17627352E+04  d E =-.181215E-10

       N       E                     dE             d eps       ncg     rms          rms(c)
...
DAV:   8    -0.176274088619E+04    0.39364E-01   -0.10262E-01  1408   0.100E+00    0.920E-01
DAV:   9    -0.176273669154E+04    0.41946E-02   -0.95849E-02  1448   0.680E-01    0.579E-01
DAV:  10    -0.176273627580E+04    0.41574E-03   -0.40382E-02  1336   0.418E-01    0.457E-01
DAV:  11    -0.176273518950E+04    0.10863E-02   -0.93813E-03  1312   0.204E-01    0.234E-01
DAV:  12    -0.176273527843E+04   -0.88929E-04   -0.33880E-03  1200   0.114E-01    0.224E-01
DAV:  13    -0.176273524439E+04    0.34041E-04   -0.20711E-03  1136   0.938E-02
   1 F= -.17627352E+04 E0= -.17627352E+04  d E =-.181215E-10

  free  energy   TOTEN  =     -1762.73524439 eV
  energy  without entropy=    -1762.73524439  energy(sigma->0) =    -1762.73524439
```

At this charge every ion could keep its nominal one. It started from the perfect crystal's positions, slightly shaken. In 21 steps F fell by 4.64 eV, E0 ended at −1762.7352 eV, and the largest force ended at 0.083 eV/Å. Its electrons are even in number, and this run had no unpaired spins. The relaxation and the second sampling of k took 167 min of wall time on 16 CPU cores.

Its atoms are O 1 to 72, K 73 to 76, V 77 to 101, Ag 102 to 109, Au 110 to 116 and Tl 117 to 120. These are the relaxed atoms nearest to the defect, and any others that moved far.

| Atom | From the defect (Å) | Offset x, y, z (Å) | Moved (Å) |
|---|---|---|---|
| V101 (the defect's) | 0.00 | 0.00 0.00 0.00 | 0.17 |
| O20 | 1.77 | −0.89 0.75 −1.33 | 0.44 |
| O68 | 1.78 | −1.43 −0.16 1.04 | 0.89 |
| O30 | 1.84 | 0.84 −1.27 1.03 | 0.25 |
| O54 | 1.87 | 1.47 −0.11 −1.16 | 0.84 |
| Ag105 | 2.58 | 1.17 1.99 1.16 | 0.10 |
| O26 | 3.27 | 2.04 0.58 2.49 | 0.11 |
| O55 | 3.38 | −3.31 0.14 −0.69 | 0.08 |
| O52 | 3.41 | 0.29 3.39 −0.16 | 0.14 |
| V81 | 3.42 | −2.46 0.46 −2.32 | 0.19 |
| V86 | 3.42 | 2.41 −1.63 1.81 | 0.03 |
| O49 | 3.44 | −2.12 2.63 0.66 | 0.14 |
| O29 | 3.46 | 3.35 −0.70 0.51 | 0.16 |
| V97 | 3.48 | −3.25 −0.79 0.94 | 0.13 |
| O58 | 4.28 | 3.39 −1.82 −1.87 | 0.49 |
| O67 | 4.80 | −3.93 −0.95 2.59 | 0.43 |

These pairs are much closer than any of their kind in the perfect crystal: Ag–V at 2.58 Å.

VASP's levels round the last filled one were these, in eV.

```
 k-point     1 :       0.2300   -0.2720    0.2500
  band No.  band energies     occupation
    469       1.6474      2.00000
    470       1.7216      2.00000
    471       1.7401      2.00000
    472       1.8303      2.00000
    473       1.8927      2.00000
    474       2.1764      2.00000
    475       2.3597      0.00000
    476       2.7731      0.00000
    477       2.8464      0.00000
    478       3.0494      0.00000
    479       3.4313      0.00000
    480       3.5537      0.00000
```

The mean potential at the atoms differs from the perfect cell's so that +0.136 eV is added to each, and the perfect cell's highest filled level, 2.193 eV, is taken away. The shares are from VASP's projections on the atoms.

| Band | Level (eV) | Filling | Atoms spanned | Largest shares |
|---|---|---|---|---|
| 474 | 0.12 | 1.00 | 4.3 | Au110 46%, Ag109 8%, O32 6% |
| 475 | 0.30 | 0.00 | 2.8 | V101 57%, Ag105 16%, O52 4% |
| 476 | 0.72 | 0.00 | 3.1 | V101 55%, V81 12%, V86 8% |
| 477 | 0.79 | 0.00 | 2.8 | V101 59%, V97 7%, V94 6% |
| 478 | 0.99 | 0.00 | 5.1 | V101 39%, V86 15%, V94 12% |
| 479 | 1.37 | 0.00 | 5.6 | V81 37%, V97 15%, V94 7% |
| 480 | 1.50 | 0.00 | 8.7 | V97 26%, V94 16%, V86 11% |

VASP's potentials at the atoms were these, in eV.

```
       1 -76.3207       2 -76.2759       3 -76.2753       4 -76.6120       5 -76.4981
       6 -76.6404       7 -76.7127       8 -76.2130       9 -76.6083      10 -76.7156
      11 -76.3839      12 -76.5881      13 -76.2260      14 -76.1598      15 -77.1397
      16 -76.7655      17 -76.6907      18 -76.4872      19 -76.5711      20 -77.0553
      21 -76.7771      22 -76.8058      23 -76.4822      24 -76.5967      25 -76.1975
      26 -76.4452      27 -76.3497      28 -76.6821      29 -76.4676      30 -76.8634
      31 -76.6637      32 -76.0271      33 -76.4883      34 -77.3486      35 -76.3978
      36 -76.8045      37 -76.1669      38 -76.0323      39 -76.2868      40 -76.5754
      41 -76.3324      42 -76.4723      43 -76.3437      44 -75.9823      45 -76.5096
      46 -76.6330      47 -76.4074      48 -76.4237      49 -76.2778      50 -76.1279
      51 -76.4979      52 -77.1533      53 -76.3445      54 -76.6668      55 -76.5370
      56 -76.5389      57 -76.4781      58 -77.2526      59 -76.7645      60 -76.4961
      61 -76.2006      62 -76.3122      63 -77.0797      64 -76.7935      65 -76.6932
      66 -77.0683      67 -76.5909      68 -76.8579      69 -76.6365      70 -76.7906
      71 -76.6577      72 -76.5736      73 -12.6389      74 -12.2627      75 -12.2986
      76 -12.5774      77 -56.7281      78 -57.0367      79 -56.9122      80 -56.8090
      81 -57.4893      82 -56.9072      83 -56.8263      84 -56.9046      85 -56.6362
      86 -57.5482      87 -57.1059      88 -56.9186      89 -56.7383      90 -57.0274
      91 -56.7478      92 -56.9164      93 -56.9033      94 -57.5171      95 -56.7833
      96 -57.1522      97 -57.4222      98 -57.2222      99 -56.8862     100 -56.9758
     101 -57.9953     102 -79.3556     103 -79.3296     104 -79.2043     105 -81.4457
     106 -79.3400     107 -79.3777     108 -79.2656     109 -79.5193     110 -74.8843
     111 -75.4217     112 -75.3850     113 -75.3544     114 -75.1572     115 -75.3538
     116 -75.3349     117 -91.5394     118 -91.3007     119 -91.2248     120 -91.3900
```

The point-charge model gives +1.712 eV for the images. Beyond 5.82 Å the 57 far atoms' potentials differ from the model's by +0.155 V, with a scatter of 0.107 V. So E_corr = 1.712 − (+4)(0.155) = +1.090 eV.

E_defect − E_perfect = −1762.7352 − (−1785.1356) = 22.400 eV.

With the second sampling of k the same atoms gave this.

```
   1 F= -.17627332E+04 E0= -.17627332E+04  d E =-.688251E-10
```

There the difference is −1762.7332 − (−1785.1307) = 22.397 eV. The error bar is √(0.003² + 0.427² + 0.016²), which is rounded to 0.43 eV.

Against the pure elements, with E_F = 0, E_f = 22.400 + (1.090) − (−13.814) + (−50.383) + (+4)(1.759) = −6.04 ± 0.43 eV. It becomes −6.04 − (−7.66) + (0.03) = 1.65 eV when fixed by the rival phases.

##### Charge +3

VASP printed this energy after each step of the relaxation, in eV, and then these last iterations.

```
   1 F= -.17572582E+04 E0= -.17572565E+04  d E =-.334672E-02  mag=     3.0000
   1 F= -.17588845E+04 E0= -.17588845E+04  d E =-.175888E+04  mag=     3.0000
   2 F= -.17597020E+04 E0= -.17597020E+04  d E =-.175970E+04  mag=     3.0000
   3 F= -.17598015E+04 E0= -.17598015E+04  d E =-.175980E+04  mag=     3.0000
   4 F= -.17599106E+04 E0= -.17599106E+04  d E =-.175991E+04  mag=     3.0000
   5 F= -.17596086E+04 E0= -.17596086E+04  d E =-.175961E+04  mag=     3.0000
   6 F= -.17604248E+04 E0= -.17604248E+04  d E =-.176042E+04  mag=     3.0000
   7 F= -.17602972E+04 E0= -.17602972E+04  d E =-.176030E+04  mag=     3.0000
   8 F= -.17605731E+04 E0= -.17605731E+04  d E =-.176057E+04  mag=     3.0000
   9 F= -.17605651E+04 E0= -.17605651E+04  d E =-.176057E+04  mag=     3.0000
  10 F= -.17606077E+04 E0= -.17606077E+04  d E =-.176061E+04  mag=     3.0000
  11 F= -.17605820E+04 E0= -.17605820E+04  d E =-.176058E+04  mag=     3.0000
  12 F= -.17606334E+04 E0= -.17606334E+04  d E =-.176063E+04  mag=     3.0000
  13 F= -.17606066E+04 E0= -.17606066E+04  d E =-.176061E+04  mag=     3.0000
  14 F= -.17606402E+04 E0= -.17606402E+04  d E =-.176064E+04  mag=     3.0000
  15 F= -.17606305E+04 E0= -.17606305E+04  d E =-.176063E+04  mag=     3.0000
  16 F= -.17606428E+04 E0= -.17606428E+04  d E =-.176064E+04  mag=     3.0000
  17 F= -.17605987E+04 E0= -.17605987E+04  d E =-.176060E+04  mag=     3.0000
  18 F= -.17606431E+04 E0= -.17606431E+04  d E =-.176064E+04  mag=     3.0000
  19 F= -.17606352E+04 E0= -.17606352E+04  d E =-.176064E+04  mag=     3.0000
  20 F= -.17606369E+04 E0= -.17606369E+04  d E =-.176064E+04  mag=     3.0000
  21 F= -.17606025E+04 E0= -.17606025E+04  d E =-.176060E+04  mag=     3.0000
   1 F= -.17606378E+04 E0= -.17606378E+04  d E =-.361435E-12  mag=     3.0000

       N       E                     dE             d eps       ncg     rms          rms(c)
DAV:   1    -0.176063781878E+04   -0.17606E+04   -0.85849E-04  1072   0.642E-02    0.912E-02
DAV:   2    -0.176063783902E+04   -0.20238E-04   -0.21429E-04  1072   0.394E-02    0.434E-02
DAV:   3    -0.176063784652E+04   -0.75055E-05   -0.97752E-05  1048   0.208E-02
   1 F= -.17606378E+04 E0= -.17606378E+04  d E =-.361435E-12  mag=     3.0000

  free  energy   TOTEN  =     -1760.63784652 eV
  energy  without entropy=    -1760.63784652  energy(sigma->0) =    -1760.63784652
```

It has 1 electron more than the nominal charges would give. It started from the perfect crystal's positions, with the bonds round one or two ions bent to hold the extra charge, slightly shaken. In 23 steps F fell by 3.38 eV, E0 ended at −1760.6379 eV, and the largest force ended at 0.170 eV/Å. The cell's moment is 3.00 μB. The relaxation and the second sampling of k took 308 min of wall time on 16 CPU cores.

Its atoms are O 1 to 72, K 73 to 76, V 77 to 101, Ag 102 to 109, Au 110 to 116 and Tl 117 to 120. These are the relaxed atoms nearest to the defect, and any others that moved far or hold much spin, with the moments that VASP found in their spheres.

| Atom | From the defect (Å) | Offset x, y, z (Å) | Moved (Å) | Moment (μB) |
|---|---|---|---|---|
| V101 (the defect's) | 0.00 | 0.00 0.00 0.00 | 0.04 | 1.68 |
| O20 | 1.88 | −0.89 1.08 −1.26 | 0.29 | −0.04 |
| O30 | 1.93 | 0.93 −1.17 1.22 | 0.12 | −0.04 |
| O68 | 1.93 | −1.51 0.01 1.21 | 0.72 | −0.03 |
| O54 | 2.00 | 1.57 −0.11 −1.22 | 0.70 | −0.04 |
| Ag105 | 2.85 | 1.34 2.20 1.23 | 0.03 | 0.04 |
| V81 | 3.29 | −2.37 0.66 −2.18 | 0.12 | 0.04 |
| V97 | 3.37 | −3.16 −0.63 1.02 | 0.11 | 0.06 |
| O55 | 3.42 | −3.35 0.32 −0.62 | 0.13 | 0.01 |
| O15 | 3.46 | −1.95 −0.81 −2.74 | 0.18 | −0.01 |
| V86 | 3.46 | 2.51 −1.47 1.87 | 0.05 | 0.06 |
| O26 | 3.47 | 2.23 0.65 2.58 | 0.06 | 0.00 |
| V94 | 3.54 | 3.31 −0.17 −1.25 | 0.21 | 0.06 |
| O49 | 3.55 | −2.08 2.78 0.71 | 0.12 | 0.00 |
| O58 | 4.43 | 3.63 −1.76 −1.85 | 0.31 | 0.00 |
| O18 | 7.09 | −6.95 −0.14 −1.40 | 0.51 | 0.05 |
| O32 | 7.13 | 6.98 0.09 1.43 | 0.47 | 0.07 |
| Au110 | 8.60 | 8.60 −0.03 0.02 | 0.07 | 0.42 |

VASP's levels round the last filled one were these, in eV.

```
 spin component 1
 k-point     1 :       0.2300   -0.2720    0.2500
  band No.  band energies     occupation
    471       1.7495      1.00000
    472       1.8154      1.00000
    473       1.8814      1.00000
    474       2.0190      1.00000
    475       2.1742      1.00000
    476       2.2263      1.00000
    477       3.1555      0.00000
    478       3.2900      0.00000
    479       3.5860      0.00000
    480       3.6523      0.00000
    481       3.6877      0.00000
    482       3.7133      0.00000
 spin component 2
 k-point     1 :       0.2300   -0.2720    0.2500
  band No.  band energies     occupation
    468       1.6500      1.00000
    469       1.6638      1.00000
    470       1.6922      1.00000
    471       1.7672      1.00000
    472       1.8312      1.00000
    473       1.8977      1.00000
    474       2.8272      0.00000
    475       3.4963      0.00000
    476       3.6390      0.00000
    477       3.6804      0.00000
    478       3.7244      0.00000
    479       3.7413      0.00000
```

The mean potential at the atoms differs from the perfect cell's so that +0.094 eV is added to each, and the perfect cell's highest filled level, 2.193 eV, is taken away. The shares are from VASP's projections on the atoms.

| Spin | Band | Level (eV) | Filling | Atoms spanned | Largest shares |
|---|---|---|---|---|---|
| up | 476 | 0.13 | 1.00 | 3.3 | V101 54%, Au110 5%, O68 3% |
| up | 477 | 1.06 | 0.00 | 3.7 | V101 49%, V86 11%, V94 11% |
| up | 478 | 1.19 | 0.00 | 3.2 | V101 51%, V86 21%, V94 8% |
| up | 479 | 1.49 | 0.00 | 13 | V81 14%, V97 13%, V94 12% |
| down | 473 | −0.20 | 1.00 | 16.3 | Au116 12%, Au114 10%, Au115 9% |
| down | 474 | 0.73 | 0.00 | 5.7 | Au110 37%, V85 9%, V82 8% |
| down | 475 | 1.40 | 0.00 | 7.4 | V86 23%, V94 18%, V81 16% |

But the nominal charges don't describe this state. The lowest empty orbital is led by Au110, where an electron's potential energy has changed by −1.5 eV, so that ion has been oxidised.

VASP's potentials at the atoms were these, in eV.

```
       1 -76.2064       2 -76.1146       3 -76.2732       4 -76.5771       5 -76.3472
       6 -76.5437       7 -76.4676       8 -76.0460       9 -76.5470      10 -76.6442
      11 -76.4105      12 -76.5003      13 -76.2100      14 -76.1322      15 -76.8789
      16 -76.7892      17 -76.3976      18 -76.7032      19 -76.4684      20 -76.4891
      21 -76.5768      22 -76.9178      23 -76.4833      24 -76.5447      25 -76.1623
      26 -76.2927      27 -76.6272      28 -76.7078      29 -76.4860      30 -76.6755
      31 -76.4935      32 -76.4079      33 -76.5115      34 -77.0392      35 -76.5412
      36 -76.5825      37 -76.1616      38 -76.0583      39 -76.2723      40 -76.5711
      41 -76.2895      42 -76.4800      43 -76.3550      44 -75.9606      45 -76.4936
      46 -76.6129      47 -76.3901      48 -76.4591      49 -76.2083      50 -76.1300
      51 -76.5905      52 -76.8360      53 -76.3012      54 -76.5229      55 -76.4957
      56 -76.5390      57 -76.5026      58 -76.9832      59 -76.5598      60 -76.5281
      61 -76.1733      62 -76.2522      63 -76.8208      64 -76.7400      65 -76.5484
      66 -76.9143      67 -76.4452      68 -76.3743      69 -76.5494      70 -76.8394
      71 -76.6176      72 -76.5298      73 -12.6095      74 -12.4412      75 -12.4451
      76 -12.5612      77 -56.7194      78 -57.0207      79 -56.8180      80 -56.8715
      81 -57.2523      82 -57.2070      83 -56.8030      84 -56.9051      85 -56.9568
      86 -57.3965      87 -56.8910      88 -56.9438      89 -56.7167      90 -57.0049
      91 -56.7838      92 -56.8894      93 -56.9763      94 -57.3430      95 -56.7870
      96 -56.9447      97 -57.1802      98 -57.2295      99 -56.8478     100 -56.9573
     101 -55.9965     102 -79.3446     103 -79.2682     104 -79.2043     105 -80.1046
     106 -79.3512     107 -79.3094     108 -79.2322     109 -79.6220     110 -76.4535
     111 -75.2951     112 -75.2982     113 -75.3250     114 -75.2511     115 -75.3373
     116 -75.3427     117 -91.5098     118 -91.4273     119 -91.4141     120 -91.4912
```

Au110, 8.6 Å away, lies 1.6 V from the far atoms' median, and its moment has gone from 0.00 to 0.42 μB, so it holds a carrier. So the alignment leaves out O18, O32, Au110, O56 and O66.

The point-charge model gives +0.963 eV for the images. Beyond 5.82 Å the 52 remaining far atoms' potentials differ from the model's by +0.119 V, with a scatter of 0.077 V. So E_corr = 0.963 − (+3)(0.119) = +0.605 eV.

E_defect − E_perfect = −1760.6379 − (−1785.1356) = 24.498 eV.

With the second sampling of k the same atoms gave this.

```
   1 F= -.17606396E+04 E0= -.17606396E+04  d E =-.910125E-19  mag=     3.0000
```

There the difference is −1760.6396 − (−1785.1307) = 24.491 eV. The error bar is √(0.007² + 0.231² + 0.011²), which is rounded to 0.23 eV.

Against the pure elements, with E_F = 0, E_f = 24.498 + (0.605) − (−13.814) + (−50.383) + (+3)(1.759) = −6.19 ± 0.23 eV. It becomes −6.19 − (−7.66) + (0.03) = 1.50 eV when fixed by the rival phases.

##### Charge +2

VASP printed this energy after each step of the relaxation, in eV, and then these last iterations.

```
   1 F= -.17546598E+04 E0= -.17546579E+04  d E =-.388602E-02  mag=     2.0000
   1 F= -.17566615E+04 E0= -.17566571E+04  d E =-.175666E+04  mag=     2.0000
   2 F= -.17574599E+04 E0= -.17574599E+04  d E =-.175746E+04  mag=     2.0000
   3 F= -.17573863E+04 E0= -.17573863E+04  d E =-.175739E+04  mag=     2.0000
   4 F= -.17577187E+04 E0= -.17577187E+04  d E =-.175772E+04  mag=     2.0000
   5 F= -.17578582E+04 E0= -.17578582E+04  d E =-.175786E+04  mag=     2.0000
   6 F= -.17575639E+04 E0= -.17575639E+04  d E =-.175756E+04  mag=     2.0000
   7 F= -.17580860E+04 E0= -.17580860E+04  d E =-.175809E+04  mag=     2.0000
   8 F= -.17580552E+04 E0= -.17580552E+04  d E =-.175806E+04  mag=     2.0000
   9 F= -.17581466E+04 E0= -.17581466E+04  d E =-.175815E+04  mag=     2.0000
  10 F= -.17581332E+04 E0= -.17581332E+04  d E =-.175813E+04  mag=     2.0000
  11 F= -.17581600E+04 E0= -.17581600E+04  d E =-.175816E+04  mag=     2.0000
  12 F= -.17581359E+04 E0= -.17581359E+04  d E =-.175814E+04  mag=     2.0000
  13 F= -.17581700E+04 E0= -.17581700E+04  d E =-.175817E+04  mag=     2.0000
  14 F= -.17581552E+04 E0= -.17581552E+04  d E =-.175816E+04  mag=     2.0000
  15 F= -.17581726E+04 E0= -.17581726E+04  d E =-.175817E+04  mag=     2.0000
  16 F= -.17581227E+04 E0= -.17581227E+04  d E =-.175812E+04  mag=     2.0000
  17 F= -.17581736E+04 E0= -.17581736E+04  d E =-.175817E+04  mag=     2.0000
  18 F= -.17581694E+04 E0= -.17581694E+04  d E =-.175817E+04  mag=     2.0000
  19 F= -.17581715E+04 E0= -.17581715E+04  d E =-.175817E+04  mag=     2.0000
  20 F= -.17581629E+04 E0= -.17581629E+04  d E =-.175816E+04  mag=     2.0000
   1 F= -.17581636E+04 E0= -.17581636E+04  d E =-.169338E-26  mag=     2.0000

       N       E                     dE             d eps       ncg     rms          rms(c)
DAV:   1    -0.175816358133E+04   -0.17582E+04   -0.11710E-04  1064   0.185E-02    0.311E-02
DAV:   2    -0.175816358277E+04   -0.14464E-05   -0.26146E-05  1024   0.136E-02    0.185E-02
DAV:   3    -0.175816358338E+04   -0.60783E-06   -0.11649E-05  1024   0.628E-03
   1 F= -.17581636E+04 E0= -.17581636E+04  d E =-.169338E-26  mag=     2.0000

  free  energy   TOTEN  =     -1758.16358338 eV
  energy  without entropy=    -1758.16358338  energy(sigma->0) =    -1758.16358338
```

It has 2 electrons more than the nominal charges would give. It started from the perfect crystal's positions, with the bonds round one or two ions bent to hold the extra charge, slightly shaken. In 22 steps F fell by 3.50 eV, E0 ended at −1758.1636 eV, and the largest force ended at 0.193 eV/Å. The cell's moment is 2.00 μB. The relaxation and the second sampling of k took 229 min of wall time on 16 CPU cores.

Its atoms are O 1 to 72, K 73 to 76, V 77 to 101, Ag 102 to 109, Au 110 to 116 and Tl 117 to 120. These are the relaxed atoms nearest to the defect, and any others that moved far or hold much spin, with the moments that VASP found in their spheres.

| Atom | From the defect (Å) | Offset x, y, z (Å) | Moved (Å) | Moment (μB) |
|---|---|---|---|---|
| V101 (the defect's) | 0.00 | 0.00 0.00 0.00 | 0.05 | 1.68 |
| O20 | 1.88 | −0.82 1.14 −1.26 | 0.24 | −0.04 |
| O30 | 1.90 | 0.92 −1.14 1.21 | 0.13 | −0.05 |
| O68 | 1.92 | −1.49 0.00 1.22 | 0.74 | −0.04 |
| O54 | 1.99 | 1.56 −0.08 −1.23 | 0.68 | −0.04 |
| Ag105 | 2.88 | 1.34 2.23 1.25 | 0.04 | 0.04 |
| V81 | 3.25 | −2.28 0.68 −2.20 | 0.09 | 0.03 |
| O55 | 3.32 | −3.24 0.29 −0.63 | 0.10 | 0.00 |
| V97 | 3.36 | −3.14 −0.63 1.02 | 0.14 | 0.06 |
| O15 | 3.42 | −1.83 −0.77 −2.79 | 0.10 | 0.01 |
| V86 | 3.45 | 2.49 −1.46 1.89 | 0.04 | 0.07 |
| O26 | 3.48 | 2.16 0.70 2.64 | 0.04 | 0.00 |
| O29 | 3.51 | 3.42 −0.55 0.56 | 0.13 | −0.01 |
| V94 | 3.53 | 3.30 −0.13 −1.23 | 0.23 | 0.07 |
| O58 | 4.39 | 3.61 −1.74 −1.79 | 0.32 | 0.00 |

VASP's levels round the last filled one were these, in eV.

```
 spin component 1
 k-point     1 :       0.2300   -0.2720    0.2500
  band No.  band energies     occupation
    471       1.7578      1.00000
    472       1.8234      1.00000
    473       1.8680      1.00000
    474       2.0585      1.00000
    475       2.1715      1.00000
    476       2.2908      1.00000
    477       3.1378      0.00000
    478       3.3306      0.00000
    479       3.5623      0.00000
    480       3.6688      0.00000
    481       3.7102      0.00000
    482       3.8002      0.00000
 spin component 2
 k-point     1 :       0.2300   -0.2720    0.2500
  band No.  band energies     occupation
    469       1.6808      1.00000
    470       1.7280      1.00000
    471       1.7691      1.00000
    472       1.8247      1.00000
    473       1.8696      1.00000
    474       2.1727      1.00000
    475       3.4724      0.00000
    476       3.6289      0.00000
    477       3.6562      0.00000
    478       3.7220      0.00000
    479       3.7732      0.00000
    480       3.7924      0.00000
```

The mean potential at the atoms differs from the perfect cell's so that +0.072 eV is added to each, and the perfect cell's highest filled level, 2.193 eV, is taken away. The shares are from VASP's projections on the atoms.

| Spin | Band | Level (eV) | Filling | Atoms spanned | Largest shares |
|---|---|---|---|---|---|
| up | 476 | 0.17 | 1.00 | 2.2 | V101 66%, V97 4%, V94 4% |
| up | 477 | 1.02 | 0.00 | 4.5 | V101 42%, V86 15%, V94 10% |
| up | 478 | 1.21 | 0.00 | 3.2 | V101 51%, V86 20%, V94 7% |
| up | 479 | 1.44 | 0.00 | 9.9 | V97 20%, V81 15%, V94 14% |
| down | 474 | 0.05 | 1.00 | 4.1 | Au110 48%, Ag109 6%, O32 6% |
| down | 475 | 1.35 | 0.00 | 7.3 | V86 23%, V81 20%, V101 14% |

VASP's potentials at the atoms were these, in eV.

```
       1 -76.2339       2 -76.1457       3 -76.2582       4 -76.5928       5 -76.4040
       6 -76.5485       7 -76.5303       8 -76.1400       9 -76.5337      10 -76.6767
      11 -76.3931      12 -76.5199      13 -76.2127      14 -76.1762      15 -76.8884
      16 -76.8534      17 -76.4481      18 -76.3407      19 -76.4193      20 -76.4528
      21 -76.6152      22 -76.7724      23 -76.5356      24 -76.5790      25 -76.1709
      26 -76.2596      27 -76.3053      28 -76.7175      29 -76.4564      30 -76.6744
      31 -76.5252      32 -75.9886      33 -76.4789      34 -77.1420      35 -76.4279
      36 -76.6043      37 -76.1989      38 -76.0617      39 -76.3192      40 -76.6217
      41 -76.2267      42 -76.4495      43 -76.3390      44 -75.9766      45 -76.5313
      46 -76.6222      47 -76.4534      48 -76.4370      49 -76.2613      50 -76.1015
      51 -76.5226      52 -76.8709      53 -76.2711      54 -76.5395      55 -76.3661
      56 -76.5014      57 -76.5205      58 -76.9548      59 -76.6202      60 -76.4915
      61 -76.1976      62 -76.3071      63 -76.8354      64 -76.7708      65 -76.4146
      66 -76.9362      67 -76.4311      68 -76.3891      69 -76.5931      70 -76.8012
      71 -76.6342      72 -76.5621      73 -12.6795      74 -12.4129      75 -12.4220
      76 -12.6259      77 -56.7084      78 -57.0017      79 -56.8395      80 -56.8408
      81 -57.2753      82 -56.8187      83 -56.8331      84 -56.9593      85 -56.6150
      86 -57.4118      87 -56.8946      88 -56.9597      89 -56.7524      90 -57.0125
      91 -56.7705      92 -56.9492      93 -56.9235      94 -57.3499      95 -56.7490
      96 -56.9895      97 -57.1932      98 -57.1966      99 -56.8801     100 -56.9847
     101 -55.9452     102 -79.3470     103 -79.2993     104 -79.2412     105 -80.0529
     106 -79.2959     107 -79.3100     108 -79.2768     109 -79.5924     110 -74.8526
     111 -75.3361     112 -75.3339     113 -75.3469     114 -75.1905     115 -75.3899
     116 -75.3820     117 -91.5978     118 -91.4264     119 -91.3661     120 -91.5470
```

The point-charge model gives +0.428 eV for the images. Beyond 5.82 Å the 57 far atoms' potentials differ from the model's by +0.086 V, with a scatter of 0.054 V. So E_corr = 0.428 − (+2)(0.086) = +0.255 eV.

E_defect − E_perfect = −1758.1636 − (−1785.1356) = 26.972 eV.

With the second sampling of k the same atoms gave this.

```
   1 F= -.17581464E+04 E0= -.17581464E+04  d E =-.209453E-31  mag=     2.0000
```

There the difference is −1758.1464 − (−1785.1307) = 26.984 eV. The error bar is √(0.012² + 0.109² + 0.016²), which is rounded to 0.11 eV.

Against the pure elements, with E_F = 0, E_f = 26.972 + (0.255) − (−13.814) + (−50.383) + (+2)(1.759) = −5.82 ± 0.11 eV. It becomes −5.82 − (−7.66) + (0.03) = 1.87 eV when fixed by the rival phases.

##### Charge +1

VASP printed this energy after each step of the relaxation, in eV, and then these last iterations.

```
   1 F= -.17518381E+04 E0= -.17518381E+04  d E =-.799157E-32  mag=     2.9985
   1 F= -.17543721E+04 E0= -.17543721E+04  d E =-.175437E+04  mag=     2.9854
   2 F= -.17548125E+04 E0= -.17548125E+04  d E =-.175481E+04  mag=     2.9950
   3 F= -.17548857E+04 E0= -.17548857E+04  d E =-.175489E+04  mag=     2.9980
   4 F= -.17550730E+04 E0= -.17550730E+04  d E =-.175507E+04  mag=     2.9996
   5 F= -.17550622E+04 E0= -.17550622E+04  d E =-.175506E+04  mag=     3.0013
   6 F= -.17551007E+04 E0= -.17551007E+04  d E =-.175510E+04  mag=     3.0019
   7 F= -.17550735E+04 E0= -.17550735E+04  d E =-.175507E+04  mag=     3.0021
   8 F= -.17551424E+04 E0= -.17551424E+04  d E =-.175514E+04  mag=     3.0002
   9 F= -.17551367E+04 E0= -.17551367E+04  d E =-.175514E+04  mag=     2.9999
  10 F= -.17551568E+04 E0= -.17551568E+04  d E =-.175516E+04  mag=     3.0008
  11 F= -.17551542E+04 E0= -.17551542E+04  d E =-.175515E+04  mag=     2.9996
  12 F= -.17551604E+04 E0= -.17551604E+04  d E =-.175516E+04  mag=     3.0003
  13 F= -.17551588E+04 E0= -.17551588E+04  d E =-.175516E+04  mag=     2.9991
  14 F= -.17551613E+04 E0= -.17551613E+04  d E =-.175516E+04  mag=     2.9998
  15 F= -.17551608E+04 E0= -.17551608E+04  d E =-.175516E+04  mag=     3.0002
  16 F= -.17551616E+04 E0= -.17551616E+04  d E =-.175516E+04  mag=     3.0002
   1 F= -.17551612E+04 E0= -.17551612E+04  d E =-.172057E-26  mag=     3.0000

       N       E                     dE             d eps       ncg     rms          rms(c)
...
DAV:   3    -0.175517516246E+04    0.25876E-01   -0.15256E-01  2776   0.979E-01    0.874E-01
DAV:   4    -0.175516554546E+04    0.96170E-02   -0.11375E-01  2776   0.891E-01    0.763E-01
DAV:   5    -0.175516263209E+04    0.29134E-02   -0.60219E-02  2712   0.521E-01    0.460E-01
DAV:   6    -0.175516172156E+04    0.91053E-03   -0.19218E-02  2680   0.298E-01    0.298E-01
DAV:   7    -0.175516127354E+04    0.44802E-03   -0.80978E-03  2568   0.189E-01    0.158E-01
DAV:   8    -0.175516120679E+04    0.66755E-04   -0.22114E-03  2352   0.104E-01
   1 F= -.17551612E+04 E0= -.17551612E+04  d E =-.172057E-26  mag=     3.0000

  free  energy   TOTEN  =     -1755.16120679 eV
  energy  without entropy=    -1755.16120679  energy(sigma->0) =    -1755.16120679
```

It has 3 electrons more than the nominal charges would give. It started from the perfect crystal's positions, with the bonds round one or two ions bent to hold the extra charge, slightly shaken. In 18 steps F fell by 3.32 eV, E0 ended at −1755.1612 eV, and the largest force ended at 0.047 eV/Å. The cell's moment is 3.00 μB. The relaxation and the second sampling of k took 90 min of wall time on 16 CPU cores.

Its atoms are O 1 to 72, K 73 to 76, V 77 to 101, Ag 102 to 109, Au 110 to 116 and Tl 117 to 120. These are the relaxed atoms nearest to the defect, and any others that moved far or hold much spin, with the moments that VASP found in their spheres.

| Atom | From the defect (Å) | Offset x, y, z (Å) | Moved (Å) | Moment (μB) |
|---|---|---|---|---|
| V101 (the defect's) | 0.00 | 0.00 0.00 0.00 | 0.10 | 2.06 |
| O30 | 1.86 | 0.91 −1.09 1.20 | 0.15 | −0.12 |
| O20 | 1.93 | −0.87 1.21 −1.23 | 0.22 | −0.06 |
| O54 | 2.02 | 1.57 −0.08 −1.27 | 0.63 | −0.08 |
| O68 | 2.05 | −1.56 0.09 1.32 | 0.62 | −0.03 |
| Ag105 | 2.89 | 1.32 2.26 1.24 | 0.03 | 0.05 |
| V81 | 3.24 | −2.29 0.74 −2.16 | 0.04 | 0.11 |
| V97 | 3.36 | −3.15 −0.54 1.03 | 0.12 | 0.07 |
| O15 | 3.37 | −1.84 −0.73 −2.73 | 0.06 | 0.00 |
| O55 | 3.38 | −3.31 0.37 −0.60 | 0.08 | 0.00 |
| V86 | 3.44 | 2.50 −1.41 1.90 | 0.06 | 0.40 |
| O26 | 3.48 | 2.15 0.72 2.64 | 0.03 | 0.00 |
| O29 | 3.51 | 3.42 −0.54 0.54 | 0.11 | −0.02 |
| V94 | 3.51 | 3.28 −0.12 −1.24 | 0.20 | 0.27 |

VASP's levels round the last filled one were these, in eV.

```
 spin component 1
 k-point     1 :       0.2300   -0.2720    0.2500
  band No.  band energies     occupation
    472       1.8057      1.00000
    473       1.8516      1.00000
    474       2.1572      1.00000
    475       2.5318      1.00000
    476       2.7534      1.00000
    477       2.9154      1.00000
    478       3.6001      0.00000
    479       3.6739      0.00000
    480       3.7554      0.00000
    481       3.8045      0.00000
    482       3.8232      0.00000
    483       3.8601      0.00000
 spin component 2
 k-point     1 :       0.2300   -0.2720    0.2500
  band No.  band energies     occupation
    469       1.6905      1.00000
    470       1.7151      1.00000
    471       1.7661      1.00000
    472       1.8077      1.00000
    473       1.8531      1.00000
    474       2.1588      1.00000
    475       3.7798      0.00000
    476       3.8066      0.00000
    477       3.8456      0.00000
    478       3.8594      0.00000
    479       3.8783      0.00000
    480       3.9351      0.00000
```

The mean potential at the atoms differs from the perfect cell's so that +0.043 eV is added to each, and the perfect cell's highest filled level, 2.193 eV, is taken away. The shares are from VASP's projections on the atoms.

| Spin | Band | Level (eV) | Filling | Atoms spanned | Largest shares |
|---|---|---|---|---|---|
| up | 475 | 0.38 | 1.00 | 2 | V101 69%, Ag105 13% |
| up | 476 | 0.60 | 1.00 | 1.7 | V101 75%, V94 9%, V97 3% |
| up | 477 | 0.77 | 1.00 | 3.8 | V101 44%, V86 25%, V94 9% |
| up | 478 | 1.45 | 0.00 | 4.6 | V86 40%, V101 20%, V94 9% |
| down | 474 | 0.01 | 1.00 | 4.1 | Au110 48%, O32 6%, Ag109 6% |
| down | 475 | 1.63 | 0.00 | 12.1 | V98 23%, V90 12%, V97 6% |

VASP's potentials at the atoms were these, in eV.

```
       1 -76.2440       2 -76.1305       3 -76.2548       4 -76.6121       5 -76.2261
       6 -76.4680       7 -76.3843       8 -76.0201       9 -76.5248      10 -76.6099
      11 -76.4126      12 -76.4737      13 -76.2407      14 -76.1921      15 -76.6812
      16 -76.8547      17 -76.3411      18 -76.3039      19 -76.3295      20 -76.2838
      21 -76.6203      22 -76.7843      23 -76.5641      24 -76.5736      25 -76.1927
      26 -76.2689      27 -76.3164      28 -76.7444      29 -76.3824      30 -76.4819
      31 -76.4634      32 -75.9632      33 -76.4921      34 -77.0189      35 -76.4441
      36 -76.6111      37 -76.2284      38 -76.0947      39 -76.3337      40 -76.6528
      41 -76.1635      42 -76.4274      43 -76.3208      44 -75.9932      45 -76.5422
      46 -76.6196      47 -76.4674      48 -76.4554      49 -76.2693      50 -76.1221
      51 -76.5130      52 -76.8776      53 -76.1774      54 -76.4941      55 -76.3353
      56 -76.4497      57 -76.5427      58 -76.7273      59 -76.6104      60 -76.4873
      61 -76.2184      62 -76.3311      63 -76.5536      64 -76.7766      65 -76.3107
      66 -76.8785      67 -76.3810      68 -76.1890      69 -76.6006      70 -76.8021
      71 -76.6333      72 -76.5818      73 -12.7170      74 -12.4681      75 -12.4902
      76 -12.6967      77 -56.6852      78 -56.9151      79 -56.8067      80 -56.8784
      81 -57.0364      82 -56.8023      83 -56.8455      84 -56.9910      85 -56.6144
      86 -56.9607      87 -56.9042      88 -56.9880      89 -56.7654      90 -56.9824
      91 -56.7799      92 -56.9648      93 -56.9167      94 -57.0102      95 -56.7594
      96 -56.9939      97 -56.9613      98 -57.1838      99 -56.8902     100 -56.9926
     101 -54.8710     102 -79.3184     103 -79.2747     104 -79.2670     105 -79.9291
     106 -79.2733     107 -79.2899     108 -79.2819     109 -79.6417     110 -74.8574
     111 -75.2943     112 -75.3566     113 -75.3660     114 -75.2420     115 -75.3865
     116 -75.3917     117 -91.6096     118 -91.4860     119 -91.4476     120 -91.5899
```

The point-charge model gives +0.107 eV for the images. Beyond 5.82 Å the 58 far atoms' potentials differ from the model's by +0.055 V, with a scatter of 0.038 V. So E_corr = 0.107 − (+1)(0.055) = +0.052 eV.

E_defect − E_perfect = −1755.1612 − (−1785.1356) = 29.974 eV.

With the second sampling of k the same atoms gave this.

```
   1 F= -.17551536E+04 E0= -.17551536E+04  d E =-.175658E-23  mag=     3.0000
```

There the difference is −1755.1536 − (−1785.1307) = 29.977 eV. The error bar is √(0.003² + 0.038² + 0.001²), which is rounded to 0.04 eV.

Against the pure elements, with E_F = 0, E_f = 29.974 + (0.052) − (−13.814) + (−50.383) + (+1)(1.759) = −4.78 ± 0.04 eV. It becomes −4.78 − (−7.66) + (0.03) = 2.91 eV when fixed by the rival phases.

##### Charge 0

VASP printed this energy after each step of the relaxation, in eV, and then these last iterations.

```
   1 F= -.17491905E+04 E0= -.17491905E+04  d E =-.852738E-36  mag=     4.0000
   1 F= -.17499442E+04 E0= -.17499442E+04  d E =-.174994E+04  mag=     4.0000
   2 F= -.17508479E+04 E0= -.17508479E+04  d E =-.175085E+04  mag=     4.0000
   3 F= -.17510804E+04 E0= -.17510804E+04  d E =-.175108E+04  mag=     4.0000
   4 F= -.17515013E+04 E0= -.17515013E+04  d E =-.175150E+04  mag=     4.0000
   5 F= -.17514894E+04 E0= -.17514894E+04  d E =-.175149E+04  mag=     4.0000
   6 F= -.17515899E+04 E0= -.17515899E+04  d E =-.175159E+04  mag=     4.0000
   7 F= -.17515805E+04 E0= -.17515805E+04  d E =-.175158E+04  mag=     4.0000
   8 F= -.17516432E+04 E0= -.17516432E+04  d E =-.175164E+04  mag=     4.0000
   9 F= -.17516264E+04 E0= -.17516264E+04  d E =-.175163E+04  mag=     4.0000
  10 F= -.17516582E+04 E0= -.17516582E+04  d E =-.175166E+04  mag=     4.0000
  11 F= -.17515669E+04 E0= -.17515669E+04  d E =-.175157E+04  mag=     4.0000
  12 F= -.17516712E+04 E0= -.17516712E+04  d E =-.175167E+04  mag=     4.0000
  13 F= -.17516758E+04 E0= -.17516758E+04  d E =-.175168E+04  mag=     4.0000
  14 F= -.17516484E+04 E0= -.17516484E+04  d E =-.175165E+04  mag=     4.0000
  15 F= -.17516816E+04 E0= -.17516816E+04  d E =-.175168E+04  mag=     4.0000
  16 F= -.17516661E+04 E0= -.17516661E+04  d E =-.175167E+04  mag=     4.0000
  17 F= -.17516890E+04 E0= -.17516890E+04  d E =-.175169E+04  mag=     4.0000
  18 F= -.17516736E+04 E0= -.17516736E+04  d E =-.175167E+04  mag=     4.0000
  19 F= -.17516791E+04 E0= -.17516791E+04  d E =-.175168E+04  mag=     4.0000
  20 F= -.17516277E+04 E0= -.17516277E+04  d E =-.175163E+04  mag=     4.0000
  21 F= -.17516938E+04 E0= -.17516938E+04  d E =-.175169E+04  mag=     4.0000
  22 F= -.17516858E+04 E0= -.17516858E+04  d E =-.175169E+04  mag=     4.0000
  23 F= -.17516790E+04 E0= -.17516790E+04  d E =-.175168E+04  mag=     4.0000
  24 F= -.17516711E+04 E0= -.17516711E+04  d E =-.175167E+04  mag=     4.0000
   1 F= -.17516721E+04 E0= -.17516721E+04  d E =-.193900E-15  mag=     4.0000
   1 F= -.17516950E+04 E0= -.17516950E+04  d E =-.269260E-38  mag=     4.0000

       N       E                     dE             d eps       ncg     rms          rms(c)
DAV:   1    -0.175169492780E+04   -0.17517E+04   -0.19918E-03  1104   0.687E-02    0.138E-01
DAV:   2    -0.175169495069E+04   -0.22892E-04   -0.29848E-04  1104   0.434E-02    0.108E-01
DAV:   3    -0.175169495079E+04   -0.10044E-06   -0.10600E-04  1056   0.218E-02
   1 F= -.17516950E+04 E0= -.17516950E+04  d E =-.269260E-38  mag=     4.0000

  free  energy   TOTEN  =     -1751.69495079 eV
  energy  without entropy=    -1751.69495079  energy(sigma->0) =    -1751.69495079
```

It has 4 electrons more than the nominal charges would give. It started from PET-MAD's structure, with the bonds round one or two ions bent to hold the extra charge, slightly shaken. In 27 steps F fell by 2.50 eV, E0 ended at −1751.6950 eV, and the largest force ended at 0.123 eV/Å. The cell's moment is 4.00 μB. The relaxation and the second sampling of k took 167 min of wall time on 16 CPU cores.

Its atoms are O 1 to 72, K 73 to 76, V 77 to 101, Ag 102 to 109, Au 110 to 116 and Tl 117 to 120. These are the relaxed atoms nearest to the defect, and any others that moved far or hold much spin, with the moments that VASP found in their spheres.

| Atom | From the defect (Å) | Offset x, y, z (Å) | Moved (Å) | Moment (μB) |
|---|---|---|---|---|
| V101 (the defect's) | 0.00 | 0.00 0.00 0.00 | 0.15 | 2.11 |
| O30 | 1.84 | 0.83 −1.12 1.21 | 0.15 | −0.15 |
| O54 | 1.94 | 1.53 −0.05 −1.19 | 0.66 | −0.14 |
| O20 | 1.96 | −0.90 1.28 −1.19 | 0.20 | −0.06 |
| O68 | 2.08 | −1.57 0.12 1.36 | 0.64 | −0.03 |
| Ag105 | 2.86 | 1.27 2.23 1.26 | 0.07 | 0.06 |
| V81 | 3.23 | −2.31 0.80 −2.11 | 0.04 | 0.16 |
| O15 | 3.32 | −1.85 −0.68 −2.68 | 0.05 | −0.01 |
| V97 | 3.37 | −3.15 −0.49 1.08 | 0.13 | 0.08 |
| O55 | 3.40 | −3.33 0.40 −0.55 | 0.08 | 0.00 |
| V86 | 3.40 | 2.42 −1.36 1.95 | 0.05 | 0.91 |
| V94 | 3.48 | 3.27 −0.08 −1.17 | 0.20 | 0.59 |
| O29 | 3.50 | 3.41 −0.51 0.60 | 0.10 | −0.04 |
| O26 | 3.50 | 2.12 0.73 2.68 | 0.04 | 0.00 |

VASP's levels round the last filled one were these, in eV.

```
 spin component 1
 k-point     1 :       0.2300   -0.2720    0.2500
  band No.  band energies     occupation
    473       1.8918      1.00000
    474       2.1575      1.00000
    475       2.7834      1.00000
    476       3.0778      1.00000
    477       3.1773      1.00000
    478       3.3355      1.00000
    479       3.7433      0.00000
    480       3.8007      0.00000
    481       3.8179      0.00000
    482       3.8457      0.00000
    483       3.8563      0.00000
    484       3.9108      0.00000
 spin component 2
 k-point     1 :       0.2300   -0.2720    0.2500
  band No.  band energies     occupation
    469       1.7351      1.00000
    470       1.7752      1.00000
    471       1.8218      1.00000
    472       1.8465      1.00000
    473       1.8975      1.00000
    474       2.1607      1.00000
    475       3.7970      0.00000
    476       3.8223      0.00000
    477       3.8603      0.00000
    478       3.8798      0.00000
    479       3.9312      0.00000
    480       3.9588      0.00000
```

The mean potential at the atoms differs from the perfect cell's so that +0.013 eV is added to each, and the perfect cell's highest filled level, 2.193 eV, is taken away. The shares are from VASP's projections on the atoms.

| Spin | Band | Level (eV) | Filling | Atoms spanned | Largest shares |
|---|---|---|---|---|---|
| up | 475 | 0.60 | 1.00 | 2 | V101 69%, Ag105 13%, V87 3% |
| up | 476 | 0.90 | 1.00 | 2.2 | V101 66%, V94 16%, V86 3% |
| up | 477 | 1.00 | 1.00 | 4.4 | V101 39%, V94 20%, V86 16% |
| up | 478 | 1.16 | 1.00 | 3.2 | V86 51%, V101 23%, O34 5% |
| up | 479 | 1.56 | 0.00 | 16 | V94 15%, V98 11%, V90 9% |
| down | 474 | −0.02 | 1.00 | 4.1 | Au110 48%, O32 7%, Ag109 5% |
| down | 475 | 1.62 | 0.00 | 12.4 | V98 23%, V96 7%, V90 7% |

E_defect − E_perfect = −1751.6950 − (−1785.1356) = 33.441 eV.

With the second sampling of k the same atoms gave this.

```
   1 F= -.17516858E+04 E0= -.17516858E+04  d E =-.137054E-13  mag=     4.0000
```

There the difference is −1751.6858 − (−1785.1307) = 33.445 eV. The error bar is √(0.004² + 0.006²), which is rounded to 0.01 eV.

Against the pure elements, with E_F = 0, E_f = 33.441 − (−13.814) + (−50.383) = −3.13 ± 0.01 eV. It becomes −3.13 − (−7.66) + (0.03) = 4.56 eV when fixed by the rival phases.

##### Its transition levels

Its lowest states cross where E_F = (−5.82 − (−6.19))/1 = 0.37 eV, from +3 to +2, E_F = (−4.78 − (−5.82))/1 = 1.04 eV, from +2 to +1 and E_F = (−3.13 − (−4.78))/1 = 1.66 eV, from +1 to 0.

#### The Ag vacancy, on site Ag4

##### Charge +1

VASP printed this energy after each step of the relaxation, in eV, and then these last iterations.

```
   1 F= -.17639416E+04 E0= -.17639416E+04  d E =-.528068E-05  mag=    -0.0019
   1 F= -.17639051E+04 E0= -.17639051E+04  d E =-.176391E+04  mag=    -0.0002
   2 F= -.17645802E+04 E0= -.17645802E+04  d E =-.176458E+04  mag=     0.0001
   3 F= -.17651984E+04 E0= -.17651984E+04  d E =-.176520E+04  mag=     0.0003
   4 F= -.17652881E+04 E0= -.17652881E+04  d E =-.176529E+04  mag=     0.0001
   5 F= -.17654668E+04 E0= -.17654668E+04  d E =-.176547E+04  mag=    -0.0000
   6 F= -.17654713E+04 E0= -.17654713E+04  d E =-.176547E+04  mag=     0.0000
   7 F= -.17655426E+04 E0= -.17655426E+04  d E =-.176554E+04  mag=    -0.0000
   8 F= -.17655146E+04 E0= -.17655146E+04  d E =-.176551E+04  mag=     0.0000
   9 F= -.17655632E+04 E0= -.17655632E+04  d E =-.176556E+04  mag=     0.0000
  10 F= -.17655685E+04 E0= -.17655685E+04  d E =-.176557E+04  mag=    -0.0000
  11 F= -.17655725E+04 E0= -.17655725E+04  d E =-.176557E+04  mag=    -0.0000
  12 F= -.17655731E+04 E0= -.17655731E+04  d E =-.176557E+04  mag=     0.0000
  13 F= -.17655742E+04 E0= -.17655742E+04  d E =-.176557E+04  mag=    -0.0000
  14 F= -.17655735E+04 E0= -.17655735E+04  d E =-.176557E+04  mag=    -0.0000
  15 F= -.17655748E+04 E0= -.17655748E+04  d E =-.176557E+04  mag=    -0.0000
  16 F= -.17655741E+04 E0= -.17655741E+04  d E =-.176557E+04  mag=    -0.0000
  17 F= -.17655750E+04 E0= -.17655750E+04  d E =-.176558E+04  mag=     0.0000
   1 F= -.17655743E+04 E0= -.17655743E+04  d E =-.882897E-14  mag=     0.0000

       N       E                     dE             d eps       ncg     rms          rms(c)
...
DAV:   4    -0.176557799667E+04    0.20087E-01   -0.16829E-01  2728   0.121E+00    0.729E-01
DAV:   5    -0.176557674739E+04    0.12493E-02   -0.81364E-02  2704   0.695E-01    0.547E-01
DAV:   6    -0.176557535020E+04    0.13972E-02   -0.25972E-02  2656   0.361E-01    0.370E-01
DAV:   7    -0.176557459867E+04    0.75154E-03   -0.11673E-02  2608   0.228E-01    0.173E-01
DAV:   8    -0.176557445105E+04    0.14762E-03   -0.29028E-03  2352   0.131E-01    0.139E-01
DAV:   9    -0.176557429679E+04    0.15425E-03   -0.62222E-04  1128   0.856E-02
   1 F= -.17655743E+04 E0= -.17655743E+04  d E =-.882897E-14  mag=     0.0000

  free  energy   TOTEN  =     -1765.57429679 eV
  energy  without entropy=    -1765.57429679  energy(sigma->0) =    -1765.57429679
```

It has 2 holes more than the nominal charges would give. It started from the perfect crystal's positions, with the bonds round one or two ions bent to hold the extra charge, slightly shaken. In 19 steps F fell by 1.63 eV, E0 ended at −1765.5743 eV, and the largest force ended at 0.051 eV/Å. The cell's moment is 0.00 μB. The relaxation and the second sampling of k took 48 min of wall time on 16 CPU cores.

Its atoms are O 1 to 72, K 73 to 76, V 77 to 100, Ag 101 to 107, Au 108 to 115 and Tl 116 to 119. These are the relaxed atoms nearest to the defect, and any others that moved far or hold much spin, with the moments that VASP found in their spheres.

| Atom | From the defect (Å) | Offset x, y, z (Å) | Moved (Å) | Moment (μB) |
|---|---|---|---|---|
| O16 | 2.35 | −1.05 1.59 −1.39 | 0.10 | 0.00 |
| O62 | 2.36 | 0.93 −1.68 1.38 | 0.19 | 0.00 |
| O50 | 2.57 | 1.83 −0.38 −1.76 | 0.06 | 0.00 |
| O28 | 2.59 | −1.90 0.36 1.73 | 0.08 | 0.00 |
| Au108 | 2.79 | −1.32 −2.16 −1.18 | 0.06 | 0.42 |
| Au114 | 3.09 | 0.04 3.04 −0.59 | 0.03 | 0.00 |
| O72 | 3.15 | 1.80 0.57 2.52 | 0.11 | 0.00 |
| Au115 | 3.17 | −0.79 1.81 2.48 | 0.06 | 0.00 |
| V99 | 3.20 | 2.29 −0.95 2.03 | 0.09 | 0.00 |
| O60 | 3.32 | 2.65 1.90 −0.63 | 0.05 | 0.00 |
| V95 | 3.37 | 3.17 0.39 −1.10 | 0.03 | 0.00 |
| O69 | 3.41 | 3.33 −0.54 0.51 | 0.13 | 0.00 |
| O18 | 3.49 | 0.31 −2.32 −2.60 | 0.51 | 0.05 |
| O56 | 3.50 | −2.24 −0.89 −2.54 | 0.09 | 0.06 |
| O32 | 3.62 | −2.95 −2.08 0.22 | 0.47 | 0.06 |
| O68 | 6.05 | 5.67 −2.09 0.24 | 0.47 | −0.07 |
| Au112 | 7.70 | 7.29 −2.19 −1.18 | 0.07 | −0.41 |
| O54 | 7.93 | −0.07 7.49 −2.63 | 0.48 | −0.05 |

VASP's levels round the last filled one were these, in eV.

```
 spin component 1
 k-point     1 :       0.2300   -0.2720    0.2500
  band No.  band energies     occupation
    465       1.5722      1.00000
    466       1.6076      1.00000
    467       1.6343      1.00000
    468       1.7081      1.00000
    469       1.8022      1.00000
    470       2.1166      1.00000
    471       2.7021      0.00000
    472       3.5778      0.00000
    473       3.5937      0.00000
    474       3.6499      0.00000
    475       3.6677      0.00000
    476       3.7325      0.00000
 spin component 2
 k-point     1 :       0.2300   -0.2720    0.2500
  band No.  band energies     occupation
    465       1.5735      1.00000
    466       1.6069      1.00000
    467       1.6296      1.00000
    468       1.7125      1.00000
    469       1.7979      1.00000
    470       2.0621      1.00000
    471       2.7692      0.00000
    472       3.5679      0.00000
    473       3.6112      0.00000
    474       3.6335      0.00000
    475       3.6882      0.00000
    476       3.7399      0.00000
```

The mean potential at the atoms differs from the perfect cell's so that +0.175 eV is added to each, and the perfect cell's highest filled level, 2.193 eV, is taken away. The shares are from VASP's projections on the atoms.

| Spin | Band | Level (eV) | Filling | Atoms spanned | Largest shares |
|---|---|---|---|---|---|
| up | 470 | 0.10 | 1.00 | 6.8 | Au108 35%, O32 7%, V85 6% |
| up | 471 | 0.68 | 0.00 | 5.9 | Au112 37%, V97 9%, V94 8% |
| down | 470 | 0.04 | 1.00 | 7.3 | Au112 33%, O68 7%, O20 6% |
| down | 471 | 0.75 | 0.00 | 5.8 | Au108 37%, V85 9%, V82 8% |

An extra carrier sits on Au112, 7.7 Å away, so this state is a polaron at a distance from the defect, and a nearer ion might bind it more strongly.

VASP's potentials at the atoms were these, in eV.

```
       1 -76.3079       2 -76.2081       3 -76.3983       4 -76.7238       5 -76.3814
       6 -76.5417       7 -76.4892       8 -76.1092       9 -76.6181      10 -76.7121
      11 -76.5458      12 -76.5810      13 -76.2628      14 -76.2143      15 -76.7345
      16 -76.6143      17 -76.3895      18 -76.8159      19 -76.5512      20 -76.6257
      21 -76.6178      22 -76.8980      23 -76.4470      24 -76.6369      25 -76.2599
      26 -76.3680      27 -76.6932      28 -76.6739      29 -76.5767      30 -76.9703
      31 -76.5478      32 -76.5481      33 -76.5843      34 -76.9700      35 -76.5520
      36 -76.6597      37 -76.2403      38 -76.1657      39 -76.3668      40 -76.6902
      41 -76.3841      42 -76.6115      43 -76.4679      44 -76.0729      45 -76.5525
      46 -76.7318      47 -76.5363      48 -76.5737      49 -76.3242      50 -76.0965
      51 -76.6939      52 -76.9317      53 -76.4041      54 -76.8426      55 -76.4934
      56 -76.6233      57 -76.5523      58 -76.9911      59 -76.6544      60 -76.5174
      61 -76.2479      62 -76.1094      63 -76.6905      64 -76.8358      65 -76.5944
      66 -77.0128      67 -76.4780      68 -76.5221      69 -76.5952      70 -76.8624
      71 -76.6871      72 -76.4508      73 -12.7027      74 -12.6140      75 -12.6608
      76 -12.7460      77 -56.8400      78 -57.0586      79 -56.9091      80 -57.0267
      81 -57.1254      82 -57.3261      83 -56.8948      84 -56.8447      85 -57.0765
      86 -57.3268      87 -56.9761      88 -56.9304      89 -56.8111      90 -57.1232
      91 -56.8985      92 -57.0147      93 -57.0935      94 -57.3365      95 -56.7783
      96 -57.0753      97 -57.0600      98 -57.3635      99 -56.7741     100 -57.0770
     101 -79.4187     102 -79.4003     103 -79.3498     104 -79.8280     105 -79.4387
     106 -79.3680     107 -79.2839     108 -76.3912     109 -75.4105     110 -75.4588
     111 -75.4971     112 -76.5993     113 -75.3885     114 -75.2699     115 -75.2929
     116 -91.6592     117 -91.6690     118 -91.6196     119 -91.5937
```

Au112, 7.7 Å away, lies 1.6 V from the far atoms' median, and its moment has gone from 0.00 to −0.41 μB, so it holds a carrier. So the alignment leaves out O20, O30, O54, O68 and Au112.

The point-charge model gives +0.107 eV for the images. Beyond 5.82 Å the 57 remaining far atoms' potentials differ from the model's by +0.203 V, with a scatter of 0.085 V. So E_corr = 0.107 − (+1)(0.203) = −0.096 eV.

E_defect − E_perfect = −1765.5743 − (−1785.1356) = 19.561 eV.

With the second sampling of k the same atoms gave this.

```
   1 F= -.17655765E+04 E0= -.17655765E+04  d E =-.149873E-27  mag=    -0.0000
```

There the difference is −1765.5765 − (−1785.1307) = 19.554 eV. The error bar is √(0.007² + 0.085² + 0.002²), which is rounded to 0.09 eV.

Against the pure elements, with E_F = 0, E_f = 19.561 + (−0.096) + (−21.035) + (+1)(1.759) = 0.19 ± 0.09 eV. It becomes 0.19 + (−0.32) = −0.13 eV when fixed by the rival phases.

##### Charge +1, another start, started with one Tl oxidised by two

VASP printed this energy after each step of the relaxation, in eV, and then these last iterations.

```
   1 F= -.17593210E+04 E0= -.17593120E+04  d E =-.180023E-01
   1 F= -.17635770E+04 E0= -.17635742E+04  d E =-.176358E+04
   2 F= -.17651568E+04 E0= -.17651568E+04  d E =-.176516E+04
   3 F= -.17651728E+04 E0= -.17651728E+04  d E =-.176517E+04
   4 F= -.17654830E+04 E0= -.17654830E+04  d E =-.176548E+04
   5 F= -.17652493E+04 E0= -.17652493E+04  d E =-.176525E+04
   6 F= -.17655627E+04 E0= -.17655627E+04  d E =-.176556E+04
   7 F= -.17655701E+04 E0= -.17655701E+04  d E =-.176557E+04
   8 F= -.17655985E+04 E0= -.17655985E+04  d E =-.176560E+04
   9 F= -.17655653E+04 E0= -.17655653E+04  d E =-.176557E+04
  10 F= -.17656195E+04 E0= -.17656195E+04  d E =-.176562E+04
  11 F= -.17656243E+04 E0= -.17656243E+04  d E =-.176562E+04
  12 F= -.17656219E+04 E0= -.17656219E+04  d E =-.176562E+04
  13 F= -.17656285E+04 E0= -.17656285E+04  d E =-.176563E+04
  14 F= -.17656266E+04 E0= -.17656266E+04  d E =-.176563E+04
  15 F= -.17656296E+04 E0= -.17656296E+04  d E =-.176563E+04
  16 F= -.17656290E+04 E0= -.17656290E+04  d E =-.176563E+04
  17 F= -.17656302E+04 E0= -.17656302E+04  d E =-.176563E+04
  18 F= -.17656293E+04 E0= -.17656293E+04  d E =-.176563E+04
   1 F= -.17656302E+04 E0= -.17656302E+04  d E =-.166432E-23

       N       E                     dE             d eps       ncg     rms          rms(c)
...
DAV:   3    -0.176563737199E+04    0.13798E-01   -0.95103E-02  1432   0.751E-01    0.546E-01
DAV:   4    -0.176563108267E+04    0.62893E-02   -0.47543E-02  1368   0.653E-01    0.377E-01
DAV:   5    -0.176563081252E+04    0.27016E-03   -0.22875E-02  1336   0.356E-01    0.261E-01
DAV:   6    -0.176563036164E+04    0.45087E-03   -0.67117E-03  1280   0.173E-01    0.161E-01
DAV:   7    -0.176563022523E+04    0.13641E-03   -0.30291E-03  1200   0.120E-01    0.920E-02
DAV:   8    -0.176563015078E+04    0.74454E-04   -0.47157E-04   552   0.701E-02
   1 F= -.17656302E+04 E0= -.17656302E+04  d E =-.166432E-23

  free  energy   TOTEN  =     -1765.63015078 eV
  energy  without entropy=    -1765.63015078  energy(sigma->0) =    -1765.63015078
```

It started from the atoms of charge 0, with that cation's neighbours drawn in. In 20 steps F fell by 6.31 eV, E0 ended at −1765.6301 eV, and the largest force ended at 0.050 eV/Å. Its electrons are even in number, and this run had no unpaired spins. The relaxation and the second sampling of k took 49 min of wall time on 16 CPU cores.

Its atoms are O 1 to 72, K 73 to 76, V 77 to 100, Ag 101 to 107, Au 108 to 115 and Tl 116 to 119. These are the relaxed atoms nearest to the defect, and any others that moved far.

| Atom | From the defect (Å) | Offset x, y, z (Å) | Moved (Å) |
|---|---|---|---|
| O62 | 2.35 | 0.85 −1.66 1.43 | 0.13 |
| O16 | 2.36 | −1.01 1.60 −1.41 | 0.12 |
| O50 | 2.57 | 1.79 −0.35 −1.80 | 0.04 |
| O28 | 2.60 | −1.88 0.34 1.76 | 0.08 |
| Au108 | 2.78 | −1.28 −2.17 −1.19 | 0.06 |
| Au114 | 3.10 | 0.06 3.04 −0.59 | 0.03 |
| O72 | 3.16 | 1.73 0.59 2.58 | 0.12 |
| V99 | 3.16 | 2.22 −0.91 2.06 | 0.07 |
| Au115 | 3.20 | −0.79 1.82 2.50 | 0.08 |
| O69 | 3.27 | 3.19 −0.49 0.52 | 0.05 |
| O60 | 3.33 | 2.64 1.91 −0.67 | 0.06 |
| V95 | 3.35 | 3.13 0.39 −1.11 | 0.06 |
| O56 | 3.41 | −2.16 −0.92 −2.47 | 0.13 |
| O18 | 3.42 | 0.25 −2.32 −2.50 | 0.64 |
| O32 | 3.52 | −2.83 −2.09 0.11 | 0.61 |

VASP's levels round the last filled one were these, in eV.

```
 k-point     1 :       0.2300   -0.2720    0.2500
  band No.  band energies     occupation
    465       1.5782      2.00000
    466       1.6308      2.00000
    467       1.6755      2.00000
    468       1.7015      2.00000
    469       1.7916      2.00000
    470       2.0426      2.00000
    471       2.6535      0.00000
    472       3.4694      0.00000
    473       3.5095      0.00000
    474       3.5728      0.00000
    475       3.6445      0.00000
    476       3.6686      0.00000
```

The mean potential at the atoms differs from the perfect cell's so that +0.185 eV is added to each, and the perfect cell's highest filled level, 2.193 eV, is taken away. The shares are from VASP's projections on the atoms.

| Band | Level (eV) | Filling | Atoms spanned | Largest shares |
|---|---|---|---|---|
| 470 | 0.04 | 1.00 | 4.5 | Au112 46%, O68 6%, Ag104 6% |
| 471 | 0.65 | 0.00 | 8.1 | Au108 28%, V85 11%, V82 9% |
| 472 | 1.46 | 0.00 | 5.9 | V82 29%, V98 28%, V93 4% |

The orbital that holds the hole, or part of it, spans 8.1 atoms and lies near the valence band's edge, so the hole has gone to the band. Another start for this charge left no carrier in a band, and that one counts as the defect's own state. Its cell's energy is 0.06 eV higher than this, so in this functional it is only metastable.

##### Charge 0

VASP printed this energy after each step of the relaxation, in eV, and then these last iterations.

```
   1 F= -.17625783E+04 E0= -.17625763E+04  d E =-.395220E-02  mag=     1.0109
   1 F= -.17625979E+04 E0= -.17625970E+04  d E =-.176260E+04  mag=     0.9990
   2 F= -.17629629E+04 E0= -.17629627E+04  d E =-.176296E+04  mag=     0.9997
   3 F= -.17630610E+04 E0= -.17630610E+04  d E =-.176306E+04  mag=     0.9997
   4 F= -.17631688E+04 E0= -.17631688E+04  d E =-.176317E+04  mag=     1.0004
   5 F= -.17631837E+04 E0= -.17631837E+04  d E =-.176318E+04  mag=     1.0000
   6 F= -.17632174E+04 E0= -.17632174E+04  d E =-.176322E+04  mag=     1.0000
   7 F= -.17632101E+04 E0= -.17632101E+04  d E =-.176321E+04  mag=     1.0004
   8 F= -.17632277E+04 E0= -.17632277E+04  d E =-.176323E+04  mag=     1.0001
   9 F= -.17632235E+04 E0= -.17632235E+04  d E =-.176322E+04  mag=     1.0004
  10 F= -.17632324E+04 E0= -.17632324E+04  d E =-.176323E+04  mag=     0.9997
  11 F= -.17632312E+04 E0= -.17632312E+04  d E =-.176323E+04  mag=     1.0004
  12 F= -.17632334E+04 E0= -.17632334E+04  d E =-.176323E+04  mag=     1.0000
   1 F= -.17632322E+04 E0= -.17632322E+04  d E =-.645942E-21  mag=     1.0000

       N       E                     dE             d eps       ncg     rms          rms(c)
...
DAV:   4    -0.176323529435E+04    0.11898E-01   -0.12609E-01  2648   0.983E-01    0.711E-01
DAV:   5    -0.176323374376E+04    0.15506E-02   -0.70484E-02  2712   0.620E-01    0.480E-01
DAV:   6    -0.176323244101E+04    0.13027E-02   -0.21542E-02  2608   0.310E-01    0.217E-01
DAV:   7    -0.176323236532E+04    0.75698E-04   -0.57532E-03  2520   0.160E-01    0.158E-01
DAV:   8    -0.176323231349E+04    0.51822E-04   -0.24945E-03  2304   0.114E-01    0.123E-01
DAV:   9    -0.176323224099E+04    0.72509E-04   -0.74868E-04  1232   0.820E-02
   1 F= -.17632322E+04 E0= -.17632322E+04  d E =-.645942E-21  mag=     1.0000

  free  energy   TOTEN  =     -1763.23224099 eV
  energy  without entropy=    -1763.23224099  energy(sigma->0) =    -1763.23224099
```

It has 1 hole more than the nominal charges would give. It started from PET-MAD's structure, with the bonds round one or two ions bent to hold the extra charge, slightly shaken. In 14 steps F fell by 0.65 eV, E0 ended at −1763.2322 eV, and the largest force ended at 0.054 eV/Å. The cell's moment is 1.00 μB. The relaxation and the second sampling of k took 103 min of wall time on 16 CPU cores.

Its atoms are O 1 to 72, K 73 to 76, V 77 to 100, Ag 101 to 107, Au 108 to 115 and Tl 116 to 119. These are the relaxed atoms nearest to the defect, and any others that moved far or hold much spin, with the moments that VASP found in their spheres.

| Atom | From the defect (Å) | Offset x, y, z (Å) | Moved (Å) | Moment (μB) |
|---|---|---|---|---|
| O62 | 2.33 | 0.84 −1.64 1.43 | 0.12 | 0.00 |
| O16 | 2.34 | −1.03 1.58 −1.39 | 0.10 | 0.00 |
| O50 | 2.58 | 1.81 −0.37 −1.81 | 0.04 | 0.00 |
| O28 | 2.62 | −1.90 0.34 1.77 | 0.07 | 0.00 |
| Au108 | 2.76 | −1.31 −2.12 −1.18 | 0.07 | 0.42 |
| Au114 | 3.10 | 0.03 3.04 −0.58 | 0.03 | 0.00 |
| V99 | 3.15 | 2.21 −0.91 2.06 | 0.06 | 0.00 |
| O72 | 3.16 | 1.74 0.60 2.57 | 0.10 | 0.00 |
| Au115 | 3.19 | −0.80 1.81 2.50 | 0.06 | 0.00 |
| O69 | 3.28 | 3.20 −0.50 0.52 | 0.02 | 0.00 |
| O60 | 3.32 | 2.63 1.90 −0.67 | 0.04 | 0.00 |
| V95 | 3.35 | 3.14 0.38 −1.11 | 0.03 | 0.00 |
| O56 | 3.45 | −2.20 −0.83 −2.53 | 0.06 | 0.05 |
| O66 | 3.52 | −0.44 −3.49 0.11 | 0.06 | 0.04 |
| O18 | 3.52 | 0.30 −2.31 −2.64 | 0.48 | 0.05 |
| O32 | 3.61 | −2.94 −2.07 0.26 | 0.43 | 0.07 |

VASP's levels round the last filled one were these, in eV.

```
 spin component 1
 k-point     1 :       0.2300   -0.2720    0.2500
  band No.  band energies     occupation
    466       1.6180      1.00000
    467       1.6603      1.00000
    468       1.6828      1.00000
    469       1.7656      1.00000
    470       2.0294      1.00000
    471       2.0926      1.00000
    472       3.5662      0.00000
    473       3.5953      0.00000
    474       3.6504      0.00000
    475       3.6920      0.00000
    476       3.7373      0.00000
    477       3.7624      0.00000
 spin component 2
 k-point     1 :       0.2300   -0.2720    0.2500
  band No.  band energies     occupation
    465       1.5823      1.00000
    466       1.6209      1.00000
    467       1.6654      1.00000
    468       1.6872      1.00000
    469       1.7709      1.00000
    470       2.0419      1.00000
    471       2.7308      0.00000
    472       3.6196      0.00000
    473       3.6649      0.00000
    474       3.6906      0.00000
    475       3.7307      0.00000
    476       3.7815      0.00000
```

The mean potential at the atoms differs from the perfect cell's so that +0.151 eV is added to each, and the perfect cell's highest filled level, 2.193 eV, is taken away. The shares are from VASP's projections on the atoms.

| Spin | Band | Level (eV) | Filling | Atoms spanned | Largest shares |
|---|---|---|---|---|---|
| up | 471 | 0.05 | 1.00 | 9.4 | Au108 28%, Au112 8%, O32 6% |
| up | 472 | 1.52 | 0.00 | 8.9 | V98 23%, V82 21%, V93 9% |
| down | 470 | 0.00 | 1.00 | 4.3 | Au112 46%, O68 6%, Ag104 6% |
| down | 471 | 0.69 | 0.00 | 5.7 | Au108 38%, V85 10%, V82 9% |

E_defect − E_perfect = −1763.2322 − (−1785.1356) = 21.903 eV.

With the second sampling of k the same atoms gave this.

```
   1 F= -.17632321E+04 E0= -.17632321E+04  d E =-.415739E-14  mag=     1.0000
```

There the difference is −1763.2321 − (−1785.1307) = 21.899 eV. The error bar is √(0.005² + 0.002²), which is rounded to 0.01 eV.

Against the pure elements, with E_F = 0, E_f = 21.903 + (−21.035) = 0.87 ± 0.01 eV. It becomes 0.87 + (−0.32) = 0.54 eV when fixed by the rival phases.

##### Charge −1

VASP printed this energy after each step of the relaxation, in eV, and then these last iterations.

```
   1 F= -.17605746E+04 E0= -.17605746E+04  d E =-.282680E-13
   1 F= -.17601149E+04 E0= -.17601149E+04  d E =-.176011E+04
   2 F= -.17607589E+04 E0= -.17607589E+04  d E =-.176076E+04
   3 F= -.17607729E+04 E0= -.17607729E+04  d E =-.176077E+04
   4 F= -.17608355E+04 E0= -.17608355E+04  d E =-.176084E+04
   5 F= -.17608340E+04 E0= -.17608340E+04  d E =-.176083E+04
   6 F= -.17608454E+04 E0= -.17608454E+04  d E =-.176085E+04
   7 F= -.17608442E+04 E0= -.17608442E+04  d E =-.176084E+04
   8 F= -.17608473E+04 E0= -.17608473E+04  d E =-.176085E+04
   1 F= -.17608461E+04 E0= -.17608461E+04  d E =-.427885E-15

       N       E                     dE             d eps       ncg     rms          rms(c)
...
DAV:   4    -0.176085021961E+04    0.31116E-01   -0.22645E-01  1368   0.144E+00    0.719E-01
DAV:   5    -0.176084954731E+04    0.67230E-03   -0.11082E-01  1368   0.764E-01    0.635E-01
DAV:   6    -0.176084707683E+04    0.24705E-02   -0.32726E-02  1328   0.385E-01    0.383E-01
DAV:   7    -0.176084639427E+04    0.68256E-03   -0.14751E-02  1320   0.270E-01    0.228E-01
DAV:   8    -0.176084615652E+04    0.23774E-03   -0.36722E-03  1248   0.150E-01    0.150E-01
DAV:   9    -0.176084606962E+04    0.86901E-04   -0.13413E-03   864   0.920E-02
   1 F= -.17608461E+04 E0= -.17608461E+04  d E =-.427885E-15

  free  energy   TOTEN  =     -1760.84606962 eV
  energy  without entropy=    -1760.84606962  energy(sigma->0) =    -1760.84606962
```

At this charge every ion could keep its nominal one. It started from the perfect crystal's positions, slightly shaken. In 10 steps F fell by 0.27 eV, E0 ended at −1760.8461 eV, and the largest force ended at 0.042 eV/Å. Its electrons are even in number, and this run had no unpaired spins. The relaxation and the second sampling of k took 35 min of wall time on 16 CPU cores.

Its atoms are O 1 to 72, K 73 to 76, V 77 to 100, Ag 101 to 107, Au 108 to 115 and Tl 116 to 119. These are the relaxed atoms nearest to the defect, and any others that moved far.

| Atom | From the defect (Å) | Offset x, y, z (Å) | Moved (Å) |
|---|---|---|---|
| O62 | 2.31 | 0.85 −1.61 1.42 | 0.10 |
| O16 | 2.31 | −1.03 1.55 −1.37 | 0.06 |
| O50 | 2.66 | 1.86 −0.42 −1.84 | 0.12 |
| O28 | 2.66 | −1.95 0.32 1.79 | 0.08 |
| Au108 | 2.72 | −1.32 −2.06 −1.18 | 0.10 |
| Au114 | 3.09 | 0.02 3.03 −0.57 | 0.03 |
| V99 | 3.17 | 2.23 −0.91 2.06 | 0.05 |
| O72 | 3.17 | 1.77 0.61 2.56 | 0.07 |
| Au115 | 3.18 | −0.82 1.78 2.50 | 0.02 |
| O69 | 3.30 | 3.22 −0.51 0.51 | 0.02 |
| O60 | 3.30 | 2.62 1.87 −0.70 | 0.06 |
| V95 | 3.37 | 3.16 0.36 −1.13 | 0.02 |
| O66 | 3.44 | −0.45 −3.41 0.08 | 0.02 |
| O56 | 3.45 | −2.17 −0.81 −2.56 | 0.04 |

VASP's levels round the last filled one were these, in eV.

```
 k-point     1 :       0.2300   -0.2720    0.2500
  band No.  band energies     occupation
    466       1.6092      2.00000
    467       1.6408      2.00000
    468       1.6593      2.00000
    469       1.7435      2.00000
    470       1.9961      2.00000
    471       2.1229      2.00000
    472       3.6379      0.00000
    473       3.6725      0.00000
    474       3.7157      0.00000
    475       3.7362      0.00000
    476       3.7754      0.00000
    477       3.8102      0.00000
```

The mean potential at the atoms differs from the perfect cell's so that +0.130 eV is added to each, and the perfect cell's highest filled level, 2.193 eV, is taken away. The shares are from VASP's projections on the atoms.

| Band | Level (eV) | Filling | Atoms spanned | Largest shares |
|---|---|---|---|---|
| 471 | 0.06 | 1.00 | 3.2 | Au108 55%, O32 7%, V85 5% |
| 472 | 1.57 | 0.00 | 14.7 | V86 17%, V81 11%, V94 9% |

VASP's potentials at the atoms were these, in eV.

```
       1 -76.3734       2 -76.2477       3 -76.4032       4 -76.7830       5 -76.3616
       6 -76.5537       7 -76.4514       8 -76.1667       9 -76.6548      10 -76.7560
      11 -76.6035      12 -76.5745      13 -76.3231      14 -76.2506      15 -76.7115
      16 -76.6839      17 -76.4286      18 -76.5353      19 -76.3861      20 -76.5331
      21 -76.6886      22 -76.7579      23 -76.5224      24 -76.6447      25 -76.3163
      26 -76.4115      27 -76.4141      28 -76.7418      29 -76.4187      30 -76.9336
      31 -76.5390      32 -76.1325      33 -76.5886      34 -76.9989      35 -76.4978
      36 -76.7174      37 -76.2933      38 -76.1925      39 -76.3589      40 -76.7367
      41 -76.3291      42 -76.5838      43 -76.4155      44 -76.1337      45 -76.5708
      46 -76.7386      47 -76.5769      48 -76.5463      49 -76.3734      50 -76.1376
      51 -76.6528      52 -77.0228      53 -76.4248      54 -76.5551      55 -76.3508
      56 -76.5028      57 -76.5995      58 -76.8688      59 -76.7500      60 -76.5498
      61 -76.2776      62 -76.1031      63 -76.4044      64 -76.8675      65 -76.4083
      66 -76.9356      67 -76.4578      68 -76.1045      69 -76.5807      70 -76.8547
      71 -76.6158      72 -76.4964      73 -12.7547      74 -12.6626      75 -12.6992
      76 -12.7732      77 -56.8426      78 -57.0650      79 -56.9121      80 -57.0546
      81 -57.1168      82 -56.9817      83 -56.9123      84 -56.9674      85 -56.7309
      86 -57.3246      87 -57.0320      88 -56.9911      89 -56.8008      90 -57.0994
      91 -56.8820      92 -57.0482      93 -57.0578      94 -57.0128      95 -56.8107
      96 -57.1804      97 -56.7318      98 -57.3018      99 -56.8110     100 -57.1172
     101 -79.3597     102 -79.4262     103 -79.4123     104 -79.8742     105 -79.4044
     106 -79.3955     107 -79.3682     108 -74.6599     109 -75.4023     110 -75.5303
     111 -75.5459     112 -75.0453     113 -75.3649     114 -75.3670     115 -75.3642
     116 -91.7087     117 -91.7499     118 -91.6497     119 -91.6793
```

The point-charge model gives +0.107 eV for the images. Beyond 5.82 Å the 60 far atoms' potentials differ from the model's by +0.132 V, with a scatter of 0.024 V. So E_corr = 0.107 − (−1)(0.132) = +0.239 eV.

E_defect − E_perfect = −1760.8461 − (−1785.1356) = 24.290 eV.

With the second sampling of k the same atoms gave this.

```
   1 F= -.17608429E+04 E0= -.17608429E+04  d E =-.131487E-30
```

There the difference is −1760.8429 − (−1785.1307) = 24.288 eV. The error bar is √(0.002² + 0.024² + 0.002²), which is rounded to 0.03 eV.

Against the pure elements, with E_F = 0, E_f = 24.290 + (0.239) + (−21.035) + (−1)(1.759) = 1.73 ± 0.03 eV. It becomes 1.73 + (−0.32) = 1.41 eV when fixed by the rival phases.

##### Its transition levels

Its lowest states cross where E_F = (0.87 − (0.19))/1 = 0.68 eV, from +1 to 0 and E_F = (1.73 − (0.87))/1 = 0.87 eV, from 0 to −1.

#### The Ag interstitial, from void 8

##### Charge +1

VASP printed this energy after each step of the relaxation, in eV, and then these last iterations.

```
   1 F= -.18093607E+04 E0= -.18093607E+04  d E =-.727477E-32
   1 F= -.18092619E+04 E0= -.18092619E+04  d E =-.180926E+04
   2 F= -.18094721E+04 E0= -.18094721E+04  d E =-.180947E+04
   3 F= -.18095342E+04 E0= -.18095342E+04  d E =-.180953E+04
   4 F= -.18095426E+04 E0= -.18095426E+04  d E =-.180954E+04
   5 F= -.18095508E+04 E0= -.18095508E+04  d E =-.180955E+04
   6 F= -.18095531E+04 E0= -.18095531E+04  d E =-.180955E+04
   7 F= -.18095553E+04 E0= -.18095553E+04  d E =-.180956E+04
   8 F= -.18095559E+04 E0= -.18095559E+04  d E =-.180956E+04
   9 F= -.18095566E+04 E0= -.18095566E+04  d E =-.180956E+04
  10 F= -.18095565E+04 E0= -.18095565E+04  d E =-.180956E+04
  11 F= -.18095567E+04 E0= -.18095567E+04  d E =-.180956E+04
  12 F= -.18095563E+04 E0= -.18095563E+04  d E =-.180956E+04
   1 F= -.18095569E+04 E0= -.18095569E+04  d E =-.669248E-26

       N       E                     dE             d eps       ncg     rms          rms(c)
...
DAV:   3    -0.180956533599E+04    0.19465E-01   -0.14880E-01  1480   0.960E-01    0.629E-01
DAV:   4    -0.180955830466E+04    0.70313E-02   -0.66049E-02  1440   0.789E-01    0.452E-01
DAV:   5    -0.180955790779E+04    0.39687E-03   -0.32765E-02  1400   0.429E-01    0.329E-01
DAV:   6    -0.180955737429E+04    0.53350E-03   -0.10690E-02  1328   0.202E-01    0.202E-01
DAV:   7    -0.180955702849E+04    0.34580E-03   -0.45134E-03  1272   0.149E-01    0.109E-01
DAV:   8    -0.180955694477E+04    0.83726E-04   -0.11828E-03   760   0.920E-02
   1 F= -.18095569E+04 E0= -.18095569E+04  d E =-.669248E-26

  free  energy   TOTEN  =     -1809.55694477 eV
  energy  without entropy=    -1809.55694477  energy(sigma->0) =    -1809.55694477
```

At this charge every ion could keep its nominal one. It started from PET-MAD's structure, slightly shaken. In 14 steps F fell by 0.20 eV, E0 ended at −1809.5569 eV, and the largest force ended at 0.026 eV/Å. Its electrons are even in number, and this run had no unpaired spins. The relaxation and the second sampling of k took 16 min of wall time on 16 CPU cores.

Its atoms are O 1 to 72, K 73 to 76, V 77 to 100, Ag 101 to 109, Au 110 to 117 and Tl 118 to 121. These are the relaxed atoms nearest to the defect, and any others that moved far.

| Atom | From the defect (Å) | Offset x, y, z (Å) | Moved (Å) |
|---|---|---|---|
| Ag109 (the defect's) | 0.00 | 0.00 0.00 0.00 |  |
| O59 | 2.29 | −0.16 −2.05 1.00 | 0.07 |
| O11 | 2.31 | 0.66 −0.77 −2.07 | 0.10 |
| O51 | 2.34 | −0.53 1.74 −1.47 | 0.09 |
| O27 | 2.36 | −1.39 0.46 1.85 | 0.10 |
| Au110 | 3.04 | 1.31 2.49 1.16 | 0.10 |
| O12 | 3.10 | −2.01 −1.94 −1.35 | 0.07 |
| Ag105 | 3.11 | −2.77 −1.16 0.80 | 0.21 |
| Ag102 | 3.12 | −1.89 0.10 −2.48 | 0.19 |
| V93 | 3.52 | −0.97 3.25 −0.94 | 0.02 |
| O19 | 3.53 | −1.93 2.89 0.65 | 0.01 |
| O66 | 3.54 | 2.19 1.25 2.49 | 0.06 |
| O58 | 3.55 | −3.43 0.64 −0.66 | 0.02 |
| O1 | 3.58 | 0.55 −3.31 −1.25 | 0.03 |

VASP's levels round the last filled one were these, in eV.

```
 k-point     1 :       0.2300   -0.2720    0.2500
  band No.  band energies     occupation
    476       1.9420      2.00000
    477       1.9521      2.00000
    478       1.9820      2.00000
    479       2.0355      2.00000
    480       2.2009      2.00000
    481       2.3713      2.00000
    482       3.8741      0.00000
    483       3.9538      0.00000
    484       3.9692      0.00000
    485       4.0021      0.00000
    486       4.0271      0.00000
    487       4.0590      0.00000
```

The mean potential at the atoms differs from the perfect cell's so that −0.132 eV is added to each, and the perfect cell's highest filled level, 2.193 eV, is taken away. The shares are from VASP's projections on the atoms.

| Band | Level (eV) | Filling | Atoms spanned | Largest shares |
|---|---|---|---|---|
| 481 | 0.05 | 1.00 | 4.2 | Au114 47%, Ag104 7%, O68 6% |
| 482 | 1.55 | 0.00 | 12.3 | V93 20%, V98 14%, V90 6% |

VASP's potentials at the atoms were these, in eV.

```
       1 -76.1461       2 -75.9231       3 -76.1229       4 -76.5569       5 -76.0513
       6 -76.2450       7 -76.1425       8 -75.8563       9 -76.3384      10 -76.4738
      11 -76.4181      12 -76.2343      13 -76.0931      14 -75.9737      15 -76.3990
      16 -76.7077      17 -76.1258      18 -76.1920      19 -76.1403      20 -76.2219
      21 -76.3769      22 -76.5565      23 -76.4230      24 -76.3490      25 -76.0611
      26 -76.1147      27 -76.2650      28 -76.5674      29 -76.1264      30 -76.6403
      31 -76.2402      32 -75.9272      33 -76.3526      34 -76.7035      35 -76.3182
      36 -76.4383      37 -76.0678      38 -75.9051      39 -76.0707      40 -76.4601
      41 -76.0403      42 -76.2884      43 -76.1853      44 -75.8359      45 -76.3233
      46 -76.4623      47 -76.2663      48 -76.2673      49 -76.0986      50 -75.9489
      51 -76.5645      52 -76.7640      53 -76.1241      54 -76.2636      55 -76.0773
      56 -76.3359      57 -76.4089      58 -76.5542      59 -76.5476      60 -76.3339
      61 -76.0224      62 -76.0827      63 -76.0714      64 -76.5595      65 -76.0780
      66 -76.6562      67 -76.1989      68 -75.7936      69 -76.3131      70 -76.6905
      71 -76.2842      72 -76.3843      73 -12.3136      74 -12.2990      75 -12.3540
      76 -12.3264      77 -56.5572      78 -56.7702      79 -56.6075      80 -56.8980
      81 -56.7913      82 -56.6644      83 -56.6165      84 -56.8249      85 -56.5915
      86 -57.0139      87 -56.7242      88 -56.8015      89 -56.5106      90 -56.8042
      91 -56.5768      92 -56.7219      93 -56.9512      94 -56.6968      95 -56.6073
      96 -56.9769      97 -56.4027      98 -57.0449      99 -56.7009     100 -56.7944
     101 -79.0324     102 -79.2669     103 -79.0782     104 -79.5127     105 -79.2478
     106 -79.0582     107 -79.0782     108 -79.5231     109 -79.6795     110 -74.9515
     111 -75.1011     112 -75.1886     113 -75.2557     114 -74.6724     115 -75.0519
     116 -75.2017     117 -75.1777     118 -91.2813     119 -91.4002     120 -91.3849
     121 -91.3173
```

The point-charge model gives +0.107 eV for the images. Beyond 5.82 Å the 62 far atoms' potentials differ from the model's by −0.122 V, with a scatter of 0.023 V. So E_corr = 0.107 − (+1)(−0.122) = +0.229 eV.

E_defect − E_perfect = −1809.5569 − (−1785.1356) = −24.421 eV.

With the second sampling of k the same atoms gave this.

```
   1 F= -.18095532E+04 E0= -.18095532E+04  d E =-.509141E-31
```

There the difference is −1809.5532 − (−1785.1307) = −24.423 eV. The error bar is √(0.001² + 0.023² + 0.001²), which is rounded to 0.03 eV.

Against the pure elements, with E_F = 0, E_f = −24.421 + (0.229) − (−21.035) + (+1)(1.759) = −1.40 ± 0.03 eV. It becomes −1.40 − (−0.32) = −1.07 eV when fixed by the rival phases.

##### Charge 0

VASP printed this energy after each step of the relaxation, in eV, and then these last iterations.

```
   1 F= -.18048757E+04 E0= -.18048757E+04  d E =-.331045E-05  mag=     0.9946
   1 F= -.18048610E+04 E0= -.18048610E+04  d E =-.180486E+04  mag=     1.0000
   2 F= -.18055200E+04 E0= -.18055200E+04  d E =-.180552E+04  mag=     1.0000
   3 F= -.18055379E+04 E0= -.18055379E+04  d E =-.180554E+04  mag=     1.0000
   4 F= -.18057217E+04 E0= -.18057217E+04  d E =-.180572E+04  mag=     1.0000
   5 F= -.18057131E+04 E0= -.18057131E+04  d E =-.180571E+04  mag=     1.0000
   6 F= -.18057465E+04 E0= -.18057465E+04  d E =-.180575E+04  mag=     1.0000
   7 F= -.18057478E+04 E0= -.18057478E+04  d E =-.180575E+04  mag=     1.0000
   8 F= -.18057545E+04 E0= -.18057545E+04  d E =-.180575E+04  mag=     1.0000
   9 F= -.18057561E+04 E0= -.18057561E+04  d E =-.180576E+04  mag=     1.0000
  10 F= -.18057587E+04 E0= -.18057587E+04  d E =-.180576E+04  mag=     1.0000
  11 F= -.18057588E+04 E0= -.18057588E+04  d E =-.180576E+04  mag=     1.0000
  12 F= -.18057596E+04 E0= -.18057596E+04  d E =-.180576E+04  mag=     1.0000
   1 F= -.18057589E+04 E0= -.18057589E+04  d E =-.759538E-13  mag=     1.0000

       N       E                     dE             d eps       ncg     rms          rms(c)
...
DAV:   4    -0.180576785426E+04    0.10008E-01   -0.22202E-01  2888   0.987E-01    0.115E+00
DAV:   5    -0.180575961393E+04    0.82403E-02   -0.88501E-02  2720   0.734E-01    0.419E-01
DAV:   6    -0.180575906317E+04    0.55076E-03   -0.20453E-02  2760   0.325E-01    0.285E-01
DAV:   7    -0.180575907738E+04   -0.14212E-04   -0.99830E-03  2696   0.219E-01    0.226E-01
DAV:   8    -0.180575891335E+04    0.16403E-03   -0.36010E-03  2488   0.136E-01    0.129E-01
DAV:   9    -0.180575886463E+04    0.48716E-04   -0.87904E-04  1352   0.783E-02
   1 F= -.18057589E+04 E0= -.18057589E+04  d E =-.759538E-13  mag=     1.0000

  free  energy   TOTEN  =     -1805.75886463 eV
  energy  without entropy=    -1805.75886463  energy(sigma->0) =    -1805.75886463
```

It has 1 electron more than the nominal charges would give. It started from PET-MAD's structure, with the bonds round one or two ions bent to hold the extra charge, slightly shaken. In 14 steps F fell by 0.88 eV, E0 ended at −1805.7589 eV, and the largest force ended at 0.046 eV/Å. The cell's moment is 1.00 μB. The relaxation and the second sampling of k took 112 min of wall time on 16 CPU cores.

Its atoms are O 1 to 72, K 73 to 76, V 77 to 100, Ag 101 to 109, Au 110 to 117 and Tl 118 to 121. These are the relaxed atoms nearest to the defect, and any others that moved far or hold much spin, with the moments that VASP found in their spheres.

| Atom | From the defect (Å) | Offset x, y, z (Å) | Moved (Å) | Moment (μB) |
|---|---|---|---|---|
| Ag109 (the defect's) | 0.00 | 0.00 0.00 0.00 |  | 0.01 |
| O59 | 2.30 | −0.33 −2.09 0.92 | 0.07 | 0.00 |
| O11 | 2.32 | 0.50 −0.82 −2.12 | 0.10 | 0.00 |
| O51 | 2.37 | −0.68 1.68 −1.52 | 0.10 | −0.01 |
| O27 | 2.43 | −1.54 0.44 1.83 | 0.08 | 0.00 |
| Au110 | 2.88 | 1.17 2.37 1.15 | 0.18 | 0.02 |
| Ag105 | 3.19 | −2.86 −1.19 0.75 | 0.15 | 0.00 |
| Ag102 | 3.23 | −2.03 0.05 −2.51 | 0.16 | 0.00 |
| O12 | 3.26 | −2.17 −1.98 −1.41 | 0.06 | 0.00 |
| O66 | 3.43 | 1.94 1.17 2.58 | 0.18 | −0.03 |
| Tl119 | 3.52 | 0.20 −1.01 3.36 | 0.13 | 0.00 |
| V93 | 3.52 | −1.11 3.20 −0.97 | 0.03 | 0.09 |
| O19 | 3.59 | −2.09 2.86 0.61 | 0.02 | 0.00 |
| O1 | 3.64 | 0.39 −3.37 −1.32 | 0.02 | 0.00 |
| V98 | 4.83 | 3.65 0.99 3.00 | 0.04 | 0.67 |
| V82 | 5.10 | 4.59 2.22 −0.22 | 0.03 | 0.12 |

VASP's levels round the last filled one were these, in eV.

```
 spin component 1
 k-point     1 :       0.2300   -0.2720    0.2500
  band No.  band energies     occupation
    477       1.9478      1.00000
    478       1.9768      1.00000
    479       2.0333      1.00000
    480       2.2464      1.00000
    481       2.3437      1.00000
    482       3.6698      1.00000
    483       3.9466      0.00000
    484       3.9738      0.00000
    485       3.9936      0.00000
    486       4.0442      0.00000
    487       4.0721      0.00000
    488       4.1002      0.00000
 spin component 2
 k-point     1 :       0.2300   -0.2720    0.2500
  band No.  band energies     occupation
    476       1.9410      1.00000
    477       1.9463      1.00000
    478       1.9772      1.00000
    479       2.0298      1.00000
    480       2.2775      1.00000
    481       2.3446      1.00000
    482       3.9574      0.00000
    483       3.9891      0.00000
    484       4.0138      0.00000
    485       4.0511      0.00000
    486       4.0987      0.00000
    487       4.1244      0.00000
```

The mean potential at the atoms differs from the perfect cell's so that −0.164 eV is added to each, and the perfect cell's highest filled level, 2.193 eV, is taken away. The shares are from VASP's projections on the atoms.

| Spin | Band | Level (eV) | Filling | Atoms spanned | Largest shares |
|---|---|---|---|---|---|
| up | 482 | 1.31 | 1.00 | 3.7 | V98 50%, V82 8%, V90 6% |
| up | 483 | 1.59 | 0.00 | 16.5 | V86 14%, V96 13%, V81 10% |
| down | 481 | −0.01 | 1.00 | 4.6 | Au114 45%, O68 6%, Ag104 6% |
| down | 482 | 1.60 | 0.00 | 15 | V86 16%, V81 10%, V96 10% |

E_defect − E_perfect = −1805.7589 − (−1785.1356) = −20.623 eV.

With the second sampling of k the same atoms gave this.

```
   1 F= -.18057448E+04 E0= -.18057448E+04  d E =-.127735E-12  mag=     1.0000
```

There the difference is −1805.7448 − (−1785.1307) = −20.614 eV. The error bar is √(0.009² + 0.002²), which is rounded to 0.01 eV.

Against the pure elements, with E_F = 0, E_f = −20.623 − (−21.035) = 0.41 ± 0.01 eV. It becomes 0.41 − (−0.32) = 0.74 eV when fixed by the rival phases.

##### Charge −1

VASP printed this energy after each step of the relaxation, in eV, and then these last iterations.

```
   1 F= -.18007577E+04 E0= -.18007572E+04  d E =-.100824E-02  mag=    -0.0028
   1 F= -.18007705E+04 E0= -.18007704E+04  d E =-.180077E+04  mag=    -0.0056
   2 F= -.18015211E+04 E0= -.18015211E+04  d E =-.180152E+04  mag=    -0.0311
   3 F= -.18016518E+04 E0= -.18016518E+04  d E =-.180165E+04  mag=    -0.0178
   4 F= -.18018698E+04 E0= -.18018698E+04  d E =-.180187E+04  mag=    -0.0109
   5 F= -.18018767E+04 E0= -.18018767E+04  d E =-.180188E+04  mag=     0.0029
   6 F= -.18019203E+04 E0= -.18019203E+04  d E =-.180192E+04  mag=     0.0012
   7 F= -.18019199E+04 E0= -.18019199E+04  d E =-.180192E+04  mag=    -0.0012
   8 F= -.18019311E+04 E0= -.18019311E+04  d E =-.180193E+04  mag=     0.0004
   9 F= -.18019325E+04 E0= -.18019325E+04  d E =-.180193E+04  mag=    -0.0005
  10 F= -.18019371E+04 E0= -.18019371E+04  d E =-.180194E+04  mag=    -0.0016
  11 F= -.18019393E+04 E0= -.18019393E+04  d E =-.180194E+04  mag=    -0.0029
  12 F= -.18019429E+04 E0= -.18019429E+04  d E =-.180194E+04  mag=     0.0008
  13 F= -.18019447E+04 E0= -.18019447E+04  d E =-.180194E+04  mag=    -0.0031
  14 F= -.18019475E+04 E0= -.18019475E+04  d E =-.180195E+04  mag=    -0.0011
  15 F= -.18019492E+04 E0= -.18019492E+04  d E =-.180195E+04  mag=     0.0028
  16 F= -.18019500E+04 E0= -.18019500E+04  d E =-.180195E+04  mag=    -0.0009
  17 F= -.18019504E+04 E0= -.18019504E+04  d E =-.180195E+04  mag=    -0.0006
  18 F= -.18019500E+04 E0= -.18019500E+04  d E =-.180195E+04  mag=    -0.0001
   1 F= -.18019503E+04 E0= -.18019503E+04  d E =-.406096E-14  mag=    -0.0000

       N       E                     dE             d eps       ncg     rms          rms(c)
...
DAV:   4    -0.180195768302E+04    0.13220E-01   -0.22427E-01  2760   0.113E+00    0.912E-01
DAV:   5    -0.180195157724E+04    0.61058E-02   -0.79410E-02  2736   0.614E-01    0.461E-01
DAV:   6    -0.180195138668E+04    0.19057E-03   -0.35599E-02  2704   0.368E-01    0.369E-01
DAV:   7    -0.180195043721E+04    0.94947E-03   -0.13175E-02  2856   0.256E-01    0.179E-01
DAV:   8    -0.180195034578E+04    0.91430E-04   -0.48468E-03  2512   0.141E-01    0.139E-01
DAV:   9    -0.180195031760E+04    0.28174E-04   -0.13242E-03  1584   0.888E-02
   1 F= -.18019503E+04 E0= -.18019503E+04  d E =-.406096E-14  mag=    -0.0000

  free  energy   TOTEN  =     -1801.95031760 eV
  energy  without entropy=    -1801.95031760  energy(sigma->0) =    -1801.95031760
```

It has 2 electrons more than the nominal charges would give. It started from PET-MAD's structure, with the bonds round one or two ions bent to hold the extra charge, slightly shaken. In 20 steps F fell by 1.19 eV, E0 ended at −1801.9503 eV, and the largest force ended at 0.025 eV/Å. The cell's moment is 0.00 μB. The relaxation and the second sampling of k took 193 min of wall time on 16 CPU cores.

Its atoms are O 1 to 72, K 73 to 76, V 77 to 100, Ag 101 to 109, Au 110 to 117 and Tl 118 to 121. These are the relaxed atoms nearest to the defect, and any others that moved far or hold much spin, with the moments that VASP found in their spheres.

| Atom | From the defect (Å) | Offset x, y, z (Å) | Moved (Å) | Moment (μB) |
|---|---|---|---|---|
| Ag109 (the defect's) | 0.00 | 0.00 0.00 0.00 |  | 0.00 |
| O59 | 2.32 | −0.23 −2.08 1.00 | 0.10 | 0.07 |
| O11 | 2.33 | 0.63 −0.82 −2.09 | 0.12 | 0.00 |
| O51 | 2.36 | −0.53 1.69 −1.57 | 0.05 | −0.07 |
| O27 | 2.39 | −1.44 0.38 1.87 | 0.06 | 0.00 |
| Au110 | 3.00 | 1.21 2.53 1.06 | 0.13 | 0.01 |
| Ag102 | 3.13 | −1.90 0.04 −2.49 | 0.15 | −0.01 |
| Ag105 | 3.13 | −2.77 −1.24 0.79 | 0.16 | 0.00 |
| O12 | 3.19 | −2.06 −2.02 −1.38 | 0.08 | 0.00 |
| O66 | 3.35 | 2.10 1.21 2.32 | 0.18 | 0.00 |
| O19 | 3.49 | −1.98 2.79 0.67 | 0.04 | −0.01 |
| V93 | 3.50 | −1.07 3.18 −1.01 | 0.08 | 0.84 |
| O58 | 3.57 | −3.46 0.55 −0.67 | 0.02 | 0.00 |
| V85 | 3.58 | −1.94 1.94 2.30 | 0.03 | 0.08 |
| V96 | 3.66 | 0.28 −3.61 0.56 | 0.03 | −0.79 |
| O41 | 5.78 | 3.30 0.58 4.71 | 0.34 | 0.00 |

VASP's levels round the last filled one were these, in eV.

```
 spin component 1
 k-point     1 :       0.2300   -0.2720    0.2500
  band No.  band energies     occupation
    477       1.9571      1.00000
    478       2.0366      1.00000
    479       2.1028      1.00000
    480       2.2911      1.00000
    481       2.3973      1.00000
    482       3.6415      1.00000
    483       3.9539      0.00000
    484       3.9932      0.00000
    485       4.0319      0.00000
    486       4.0728      0.00000
    487       4.0989      0.00000
    488       4.1146      0.00000
 spin component 2
 k-point     1 :       0.2300   -0.2720    0.2500
  band No.  band energies     occupation
    477       1.9560      1.00000
    478       2.0420      1.00000
    479       2.0813      1.00000
    480       2.3181      1.00000
    481       2.3628      1.00000
    482       3.7162      1.00000
    483       3.9461      0.00000
    484       3.9927      0.00000
    485       4.0292      0.00000
    486       4.0688      0.00000
    487       4.0927      0.00000
    488       4.1174      0.00000
```

The mean potential at the atoms differs from the perfect cell's so that −0.197 eV is added to each, and the perfect cell's highest filled level, 2.193 eV, is taken away. The shares are from VASP's projections on the atoms.

| Spin | Band | Level (eV) | Filling | Atoms spanned | Largest shares |
|---|---|---|---|---|---|
| up | 482 | 1.25 | 1.00 | 2.4 | V93 64%, O56 6%, V85 6% |
| up | 483 | 1.56 | 0.00 | 11.6 | V86 20%, V94 17%, V78 8% |
| down | 482 | 1.33 | 1.00 | 2.8 | V96 58%, O52 7%, V100 6% |
| down | 483 | 1.56 | 0.00 | 11.8 | V86 20%, V94 15%, V78 9% |

VASP's potentials at the atoms were these, in eV.

```
       1 -75.9205       2 -75.9135       3 -76.1196       4 -76.4659       5 -76.0874
       6 -76.2876       7 -76.1422       8 -75.8739       9 -76.3253      10 -76.4804
      11 -76.2491      12 -76.2540      13 -76.0591      14 -75.9666      15 -76.4067
      16 -76.7371      17 -76.1538      18 -76.1820      19 -75.9099      20 -76.2301
      21 -76.3767      22 -76.5126      23 -76.2734      24 -76.3360      25 -75.9960
      26 -76.1222      27 -76.1217      28 -76.5594      29 -76.1290      30 -76.6487
      31 -76.2231      32 -75.8359      33 -76.3440      34 -76.7407      35 -76.2764
      36 -76.4473      37 -76.0656      38 -75.9538      39 -75.9407      40 -76.4899
      41 -75.9868      42 -76.1986      43 -75.9838      44 -75.8652      45 -76.3439
      46 -76.4187      47 -76.2876      48 -76.2967      49 -75.9391      50 -75.9413
      51 -76.0815      52 -75.8850      53 -76.0782      54 -76.2331      55 -76.0547
      56 -75.4090      57 -76.4003      58 -76.5415      59 -76.1163      60 -76.3598
      61 -76.0205      62 -76.1064      63 -76.1232      64 -76.5064      65 -76.0342
      66 -76.5757      67 -76.1984      68 -75.8037      69 -76.3189      70 -76.5975
      71 -76.1800      72 -76.4240      73 -12.4197      74 -12.3339      75 -12.4150
      76 -12.2867      77 -56.5507      78 -56.7839      79 -56.6230      80 -56.6741
      81 -56.7863      82 -56.6212      83 -56.6091      84 -56.8691      85 -56.4032
      86 -57.0250      87 -56.7285      88 -56.7837      89 -56.3443      90 -56.7606
      91 -56.6172      92 -56.7277      93 -55.5112      94 -56.7079      95 -56.6182
      96 -55.6009      97 -56.4447      98 -56.9165      99 -56.7119     100 -56.6085
     101 -79.0962     102 -79.2290     103 -79.0977     104 -79.4500     105 -79.2555
     106 -79.1381     107 -79.1472     108 -79.5574     109 -79.4972     110 -74.7953
     111 -75.1716     112 -75.0411     113 -75.2528     114 -74.6847     115 -75.0522
     116 -75.2869     117 -75.2187     118 -91.3671     119 -91.4354     120 -91.3395
     121 -91.4132
```

The point-charge model gives +0.107 eV for the images. Beyond 5.82 Å the 62 far atoms' potentials differ from the model's by −0.187 V, with a scatter of 0.047 V. So E_corr = 0.107 − (−1)(−0.187) = −0.080 eV.

E_defect − E_perfect = −1801.9503 − (−1785.1356) = −16.815 eV.

With the second sampling of k the same atoms gave this.

```
   1 F= -.18019453E+04 E0= -.18019453E+04  d E =-.164332E-12  mag=    -0.0000
```

There the difference is −1801.9453 − (−1785.1307) = −16.815 eV. The error bar is √(0.000² + 0.047² + 0.001²), which is rounded to 0.05 eV.

Against the pure elements, with E_F = 0, E_f = −16.815 + (−0.080) − (−21.035) + (−1)(1.759) = 2.38 ± 0.05 eV. It becomes 2.38 − (−0.32) = 2.70 eV when fixed by the rival phases.

##### Its transition levels

Its lowest states cross where E_F = (0.41 − (−1.40))/1 = 1.81 eV, from +1 to 0 and E_F = (2.38 − (0.41))/1 = 1.97 eV, from 0 to −1.

#### The Ag-on-K antisite, on site K2

##### Charge +2, started with one Tl oxidised by two

VASP printed this energy after each step of the relaxation, in eV, and then these last iterations.

```
   1 F= -.17952642E+04 E0= -.17952559E+04  d E =-.166257E-01
   1 F= -.17998115E+04 E0= -.17998059E+04  d E =-.179981E+04
   2 F= -.18008711E+04 E0= -.18008684E+04  d E =-.180087E+04
   3 F= -.18008101E+04 E0= -.18008091E+04  d E =-.180081E+04
   4 F= -.18011748E+04 E0= -.18011737E+04  d E =-.180117E+04
   5 F= -.18011784E+04 E0= -.18011784E+04  d E =-.180118E+04
   6 F= -.18014021E+04 E0= -.18014020E+04  d E =-.180140E+04
   7 F= -.18012908E+04 E0= -.18012907E+04  d E =-.180129E+04
   8 F= -.18015127E+04 E0= -.18015127E+04  d E =-.180151E+04
   9 F= -.18015182E+04 E0= -.18015182E+04  d E =-.180152E+04
  10 F= -.18016113E+04 E0= -.18016113E+04  d E =-.180161E+04
  11 F= -.18016480E+04 E0= -.18016480E+04  d E =-.180165E+04
  12 F= -.18017153E+04 E0= -.18017153E+04  d E =-.180172E+04
  13 F= -.18017658E+04 E0= -.18017658E+04  d E =-.180177E+04
  14 F= -.18017538E+04 E0= -.18017538E+04  d E =-.180175E+04
  15 F= -.18018008E+04 E0= -.18018008E+04  d E =-.180180E+04
  16 F= -.18018230E+04 E0= -.18018230E+04  d E =-.180182E+04
  17 F= -.18018176E+04 E0= -.18018176E+04  d E =-.180182E+04
  18 F= -.18018346E+04 E0= -.18018346E+04  d E =-.180183E+04
  19 F= -.18018447E+04 E0= -.18018447E+04  d E =-.180184E+04
  20 F= -.18018661E+04 E0= -.18018661E+04  d E =-.180187E+04
  21 F= -.18018823E+04 E0= -.18018823E+04  d E =-.180188E+04
  22 F= -.18018961E+04 E0= -.18018961E+04  d E =-.180190E+04
  23 F= -.18019007E+04 E0= -.18019007E+04  d E =-.180190E+04
  24 F= -.18019032E+04 E0= -.18019032E+04  d E =-.180190E+04
  25 F= -.18019036E+04 E0= -.18019036E+04  d E =-.180190E+04
  26 F= -.18019055E+04 E0= -.18019055E+04  d E =-.180191E+04
   1 F= -.18019052E+04 E0= -.18019052E+04  d E =-.471374E-19

       N       E                     dE             d eps       ncg     rms          rms(c)
...
DAV:   4    -0.180191296336E+04    0.88052E-02   -0.22796E-01  1392   0.128E+00    0.105E+00
DAV:   5    -0.180190750676E+04    0.54566E-02   -0.10491E-01  1368   0.775E-01    0.588E-01
DAV:   6    -0.180190612975E+04    0.13770E-02   -0.35771E-02  1368   0.401E-01    0.334E-01
DAV:   7    -0.180190549430E+04    0.63545E-03   -0.11784E-02  1384   0.246E-01    0.215E-01
DAV:   8    -0.180190536525E+04    0.12905E-03   -0.66780E-03  1352   0.177E-01    0.173E-01
DAV:   9    -0.180190522559E+04    0.13966E-03   -0.15144E-03   920   0.972E-02
   1 F= -.18019052E+04 E0= -.18019052E+04  d E =-.471374E-19

  free  energy   TOTEN  =     -1801.90522559 eV
  energy  without entropy=    -1801.90522559  energy(sigma->0) =    -1801.90522559
```

It started from the atoms of charge 0, with that cation's neighbours drawn in. In 28 steps F fell by 6.64 eV, E0 ended at −1801.9052 eV, and the largest force ended at 0.041 eV/Å. Its electrons are even in number, and this run had no unpaired spins. The relaxation and the second sampling of k took 97 min of wall time on 16 CPU cores.

Its atoms are O 1 to 72, K 73 to 75, V 76 to 99, Ag 100 to 108, Au 109 to 116 and Tl 117 to 120. These are the relaxed atoms nearest to the defect, and any others that moved far.

| Atom | From the defect (Å) | Offset x, y, z (Å) | Moved (Å) |
|---|---|---|---|
| Ag104 (the defect's) | 0.00 | 0.00 0.00 0.00 | 0.99 |
| O14 | 2.25 | 0.96 −1.25 1.61 | 0.19 |
| O4 | 2.28 | −0.86 1.74 −1.19 | 0.14 |
| O38 | 2.43 | 1.89 −0.10 −1.52 | 0.08 |
| O52 | 2.57 | −1.67 0.50 1.89 | 0.16 |
| O8 | 3.22 | −1.99 −0.42 −2.50 | 0.09 |
| O53 | 3.29 | 2.04 −2.53 −0.52 | 0.26 |
| Au114 | 3.30 | 0.23 3.25 −0.48 | 0.06 |
| O1 | 3.37 | −3.28 0.67 −0.34 | 0.09 |
| V82 | 3.39 | 2.42 −0.60 2.30 | 0.07 |
| Au111 | 3.44 | −0.66 2.03 2.69 | 0.11 |
| O54 | 3.45 | −0.52 −3.30 0.87 | 0.63 |
| O42 | 3.50 | 0.56 −2.03 −2.80 | 0.22 |
| V90 | 3.50 | 3.32 0.61 −0.93 | 0.06 |
| Au113 | 4.36 | −2.06 −3.18 2.17 | 0.01 |
| O58 | 5.19 | 1.55 −4.94 0.37 | 0.34 |
| O68 | 5.89 | −3.59 −3.10 3.49 | 0.61 |

VASP's levels round the last filled one were these, in eV.

```
 k-point     1 :       0.2300   -0.2720    0.2500
  band No.  band energies     occupation
    472       1.8269      2.00000
    473       1.9163      2.00000
    474       1.9725      2.00000
    475       1.9874      2.00000
    476       2.0324      2.00000
    477       2.3064      2.00000
    478       2.9181      0.00000
    479       3.7774      0.00000
    480       3.8120      0.00000
    481       3.8518      0.00000
    482       3.9202      0.00000
    483       3.9430      0.00000
```

The mean potential at the atoms differs from the perfect cell's so that −0.035 eV is added to each, and the perfect cell's highest filled level, 2.193 eV, is taken away. The shares are from VASP's projections on the atoms.

| Band | Level (eV) | Filling | Atoms spanned | Largest shares |
|---|---|---|---|---|
| 477 | 0.08 | 1.00 | 4.2 | Au109 47%, O32 6%, Ag108 6% |
| 478 | 0.69 | 0.00 | 8.2 | Au113 28%, V96 10%, V93 9% |

The orbital that holds the hole, or part of it, spans 8.2 atoms and lies near the valence band's edge, so the hole has gone to the band. From this start the defect doesn't localise that carrier, so this isn't counted as a charge state of its own. The carrier is taken as free, which leaves out any weaker binding.

##### Charge 0

VASP printed this energy after each step of the relaxation, in eV, and then these last iterations.

```
   1 F= -.17965334E+04 E0= -.17965334E+04  d E =-.273251E-13
   1 F= -.17963538E+04 E0= -.17963538E+04  d E =-.179635E+04
   2 F= -.17966804E+04 E0= -.17966804E+04  d E =-.179668E+04
   3 F= -.17966825E+04 E0= -.17966825E+04  d E =-.179668E+04
   4 F= -.17967099E+04 E0= -.17967099E+04  d E =-.179671E+04
   5 F= -.17967088E+04 E0= -.17967088E+04  d E =-.179671E+04
   6 F= -.17967141E+04 E0= -.17967141E+04  d E =-.179671E+04
   7 F= -.17967138E+04 E0= -.17967138E+04  d E =-.179671E+04
   8 F= -.17967149E+04 E0= -.17967149E+04  d E =-.179671E+04
   1 F= -.17967144E+04 E0= -.17967144E+04  d E =-.747123E-45

       N       E                     dE             d eps       ncg     rms          rms(c)
...
DAV:   3    -0.179673378009E+04    0.37219E-01   -0.27884E-01  1432   0.127E+00    0.899E-01
DAV:   4    -0.179671582814E+04    0.17952E-01   -0.10913E-01  1456   0.103E+00    0.573E-01
DAV:   5    -0.179671571981E+04    0.10833E-03   -0.59172E-02  1400   0.559E-01    0.424E-01
DAV:   6    -0.179671486624E+04    0.85357E-03   -0.17042E-02  1368   0.275E-01    0.282E-01
DAV:   7    -0.179671442595E+04    0.44029E-03   -0.75290E-03  1360   0.186E-01    0.144E-01
DAV:   8    -0.179671439853E+04    0.27418E-04   -0.19754E-03  1088   0.106E-01
   1 F= -.17967144E+04 E0= -.17967144E+04  d E =-.747123E-45

  free  energy   TOTEN  =     -1796.71439853 eV
  energy  without entropy=    -1796.71439853  energy(sigma->0) =    -1796.71439853
```

At this charge every ion could keep its nominal one. It started from PET-MAD's structure, slightly shaken. In 10 steps F fell by 0.18 eV, E0 ended at −1796.7144 eV, and the largest force ended at 0.048 eV/Å. Its electrons are even in number, and this run had no unpaired spins. The relaxation and the second sampling of k took 30 min of wall time on 16 CPU cores.

Its atoms are O 1 to 72, K 73 to 75, V 76 to 99, Ag 100 to 108, Au 109 to 116 and Tl 117 to 120. These are the relaxed atoms nearest to the defect, and any others that moved far.

| Atom | From the defect (Å) | Offset x, y, z (Å) | Moved (Å) |
|---|---|---|---|
| Ag104 (the defect's) | 0.00 | 0.00 0.00 0.00 | 0.19 |
| O54 | 2.46 | 0.48 −2.32 0.66 | 0.15 |
| O8 | 2.50 | −1.36 0.43 −2.06 | 0.15 |
| O14 | 2.60 | 1.68 −0.41 1.93 | 0.13 |
| O20 | 2.66 | −2.20 −0.97 1.13 | 0.06 |
| O4 | 2.73 | −0.19 2.60 −0.81 | 0.19 |
| O42 | 2.80 | 1.16 −1.25 −2.22 | 0.04 |
| O38 | 2.86 | 2.53 0.72 −1.11 | 0.04 |
| O52 | 2.86 | −1.03 1.34 2.31 | 0.10 |
| O1 | 3.06 | −2.61 1.59 0.06 | 0.06 |
| O53 | 3.43 | 2.96 −1.72 −0.17 | 0.02 |
| V93 | 3.48 | 2.03 −2.56 1.19 | 0.05 |
| V79 | 3.49 | −1.86 2.66 −1.27 | 0.05 |
| V95 | 3.59 | −2.74 1.36 1.88 | 0.03 |

VASP's levels round the last filled one were these, in eV.

```
 k-point     1 :       0.2300   -0.2720    0.2500
  band No.  band energies     occupation
    473       1.8784      2.00000
    474       1.8882      2.00000
    475       1.9324      2.00000
    476       1.9749      2.00000
    477       2.2255      2.00000
    478       2.2851      2.00000
    479       3.8737      0.00000
    480       3.9103      0.00000
    481       3.9472      0.00000
    482       3.9927      0.00000
    483       4.0048      0.00000
    484       4.0289      0.00000
```

The mean potential at the atoms differs from the perfect cell's so that −0.092 eV is added to each, and the perfect cell's highest filled level, 2.193 eV, is taken away. The shares are from VASP's projections on the atoms.

| Band | Level (eV) | Filling | Atoms spanned | Largest shares |
|---|---|---|---|---|
| 478 | 0.00 | 1.00 | 5.2 | Au109 42%, Ag108 7%, O32 6% |
| 479 | 1.59 | 0.00 | 16.2 | V80 15%, V85 12%, V77 8% |

E_defect − E_perfect = −1796.7144 − (−1785.1356) = −11.579 eV.

With the second sampling of k the same atoms gave this.

```
   1 F= -.17967107E+04 E0= -.17967107E+04  d E =-.133579E-11
```

There the difference is −1796.7107 − (−1785.1307) = −11.580 eV. The error bar is √(0.001² + 0.001²), which is rounded to 0.01 eV.

Against the pure elements, with E_F = 0, E_f = −11.579 + (−5.710) − (−21.035) = 3.75 ± 0.01 eV. It becomes 3.75 + (−3.69) − (−0.32) = 0.38 eV when fixed by the rival phases.

##### Charge −1

VASP printed this energy after each step of the relaxation, in eV, and then these last iterations.

```
   1 F= -.17912202E+04 E0= -.17912190E+04  d E =-.243734E-02  mag=     1.0011
   1 F= -.17922855E+04 E0= -.17922844E+04  d E =-.179229E+04  mag=     0.9999
   2 F= -.17926423E+04 E0= -.17926413E+04  d E =-.179264E+04  mag=     1.0000
   3 F= -.17927789E+04 E0= -.17927775E+04  d E =-.179278E+04  mag=     1.0000
   4 F= -.17928426E+04 E0= -.17928421E+04  d E =-.179284E+04  mag=     0.9999
   5 F= -.17928658E+04 E0= -.17928656E+04  d E =-.179287E+04  mag=     1.0000
   6 F= -.17928897E+04 E0= -.17928897E+04  d E =-.179289E+04  mag=     1.0000
   7 F= -.17929019E+04 E0= -.17929019E+04  d E =-.179290E+04  mag=     1.0000
   8 F= -.17929108E+04 E0= -.17929108E+04  d E =-.179291E+04  mag=     1.0000
   9 F= -.17929135E+04 E0= -.17929135E+04  d E =-.179291E+04  mag=     1.0000
  10 F= -.17929170E+04 E0= -.17929170E+04  d E =-.179292E+04  mag=     1.0000
  11 F= -.17929179E+04 E0= -.17929179E+04  d E =-.179292E+04  mag=     1.0000
  12 F= -.17929194E+04 E0= -.17929194E+04  d E =-.179292E+04  mag=     1.0000
  13 F= -.17929197E+04 E0= -.17929197E+04  d E =-.179292E+04  mag=     1.0000
  14 F= -.17929205E+04 E0= -.17929205E+04  d E =-.179292E+04  mag=     1.0000
   1 F= -.17929203E+04 E0= -.17929203E+04  d E =-.359082E-15  mag=     1.0000

       N       E                     dE             d eps       ncg     rms          rms(c)
...
DAV:   5    -0.179292400843E+04    0.45990E-02   -0.14789E-01  2688   0.892E-01    0.768E-01
DAV:   6    -0.179292082335E+04    0.31851E-02   -0.49150E-02  2704   0.509E-01    0.353E-01
DAV:   7    -0.179292046210E+04    0.36125E-03   -0.12452E-02  2720   0.273E-01    0.254E-01
DAV:   8    -0.179292032322E+04    0.13888E-03   -0.57319E-03  2696   0.184E-01    0.177E-01
DAV:   9    -0.179292028076E+04    0.42460E-04   -0.36717E-03  2344   0.121E-01    0.122E-01
DAV:  10    -0.179292025972E+04    0.21037E-04   -0.58694E-04  1112   0.732E-02
   1 F= -.17929203E+04 E0= -.17929203E+04  d E =-.359082E-15  mag=     1.0000

  free  energy   TOTEN  =     -1792.92025972 eV
  energy  without entropy=    -1792.92025972  energy(sigma->0) =    -1792.92025972
```

It has 1 electron more than the nominal charges would give. It started from the perfect crystal's positions, with the bonds round one or two ions bent to hold the extra charge, slightly shaken. In 16 steps F fell by 1.70 eV, E0 ended at −1792.9203 eV, and the largest force ended at 0.040 eV/Å. The cell's moment is 1.00 μB. The relaxation and the second sampling of k took 48 min of wall time on 16 CPU cores.

Its atoms are O 1 to 72, K 73 to 75, V 76 to 99, Ag 100 to 108, Au 109 to 116 and Tl 117 to 120. These are the relaxed atoms nearest to the defect, and any others that moved far or hold much spin, with the moments that VASP found in their spheres.

| Atom | From the defect (Å) | Offset x, y, z (Å) | Moved (Å) | Moment (μB) |
|---|---|---|---|---|
| Ag104 (the defect's) | 0.00 | 0.00 0.00 0.00 | 0.16 | 0.00 |
| O54 | 2.47 | 0.44 −2.33 0.67 | 0.16 | 0.00 |
| O8 | 2.51 | −1.39 0.42 −2.04 | 0.14 | 0.00 |
| O14 | 2.58 | 1.63 −0.41 1.95 | 0.14 | 0.00 |
| O20 | 2.69 | −2.24 −0.96 1.14 | 0.09 | 0.00 |
| O4 | 2.72 | −0.23 2.59 −0.80 | 0.18 | 0.00 |
| O38 | 2.78 | 2.47 0.70 −1.06 | 0.07 | 0.00 |
| O42 | 2.80 | 1.11 −1.28 −2.23 | 0.02 | −0.01 |
| O52 | 2.91 | −1.08 1.35 2.34 | 0.09 | 0.00 |
| O1 | 3.09 | −2.66 1.57 0.07 | 0.05 | 0.00 |
| O53 | 3.41 | 2.92 −1.74 −0.14 | 0.03 | 0.00 |
| V93 | 3.47 | 1.98 −2.58 1.21 | 0.06 | 0.01 |
| V79 | 3.49 | −1.91 2.64 −1.25 | 0.05 | 0.00 |
| K75 | 3.59 | 0.98 1.42 −3.15 | 0.02 | 0.00 |
| V89 | 3.63 | 2.74 −1.34 −1.96 | 0.03 | 0.10 |
| V97 | 6.32 | 3.65 0.03 −5.15 | 0.02 | 0.78 |
| V81 | 7.23 | −6.62 −2.66 1.16 | 0.04 | 0.11 |

VASP's levels round the last filled one were these, in eV.

```
 spin component 1
 k-point     1 :       0.2300   -0.2720    0.2500
  band No.  band energies     occupation
    474       1.9044      1.00000
    475       1.9461      1.00000
    476       1.9840      1.00000
    477       2.2139      1.00000
    478       2.3547      1.00000
    479       3.6585      1.00000
    480       3.8820      0.00000
    481       3.9471      0.00000
    482       3.9799      0.00000
    483       4.0118      0.00000
    484       4.0403      0.00000
    485       4.0630      0.00000
 spin component 2
 k-point     1 :       0.2300   -0.2720    0.2500
  band No.  band energies     occupation
    473       1.8762      1.00000
    474       1.9096      1.00000
    475       1.9448      1.00000
    476       1.9812      1.00000
    477       2.2152      1.00000
    478       2.3859      1.00000
    479       3.8901      0.00000
    480       3.9528      0.00000
    481       3.9832      0.00000
    482       4.0219      0.00000
    483       4.0536      0.00000
    484       4.0798      0.00000
```

The mean potential at the atoms differs from the perfect cell's so that −0.128 eV is added to each, and the perfect cell's highest filled level, 2.193 eV, is taken away. The shares are from VASP's projections on the atoms.

| Spin | Band | Level (eV) | Filling | Atoms spanned | Largest shares |
|---|---|---|---|---|---|
| up | 479 | 1.34 | 1.00 | 2.8 | V97 58%, V81 7%, V89 7% |
| up | 480 | 1.56 | 0.00 | 10.1 | V80 21%, V85 19%, V77 9% |
| down | 478 | 0.07 | 1.00 | 3.7 | Au109 50%, Ag108 9%, O32 5% |
| down | 479 | 1.57 | 0.00 | 10.1 | V80 21%, V85 19%, V77 9% |

The extra carrier sits on V97, 6.3 Å away, so this state is a polaron at a distance from the defect, and a nearer ion might bind it more strongly.

VASP's potentials at the atoms were these, in eV.

```
       1 -76.1480       2 -75.9838       3 -76.2093       4 -76.5579       5 -76.1083
       6 -76.3310       7 -76.2582       8 -76.0984       9 -76.4438      10 -76.5069
      11 -76.3146      12 -76.3827      13 -76.0986      14 -76.0925      15 -76.4873
      16 -76.7471      17 -76.1449      18 -76.1373      19 -76.1615      20 -76.3291
      21 -76.4463      22 -76.5197      23 -76.4680      24 -76.4105      25 -76.0573
      26 -76.1936      27 -76.1882      28 -76.6550      29 -76.1403      30 -76.7162
      31 -76.3051      32 -75.9005      33 -76.4020      34 -76.7544      35 -76.3179
      36 -76.4779      37 -76.0794      38 -75.9914      39 -76.1160      40 -76.4982
      41 -75.8369      42 -76.1945      43 -76.1667      44 -75.8215      45 -76.3588
      46 -76.4027      47 -76.3174      48 -76.2729      49 -76.1210      50 -76.0209
      51 -76.4050      52 -76.7551      53 -76.1381      54 -76.3325      55 -76.1108
      56 -76.2030      57 -76.4616      58 -76.6628      59 -76.4047      60 -76.3758
      61 -76.0557      62 -76.1332      63 -76.1361      64 -76.5916      65 -75.9203
      66 -75.8290      67 -76.1717      68 -75.8132      69 -76.3805      70 -76.3658
      71 -76.3155      72 -76.4236      73 -12.5115      74 -12.4744      75 -12.3991
      76 -56.6459      77 -56.8592      78 -56.6918      79 -56.7992      80 -56.8698
      81 -56.5055      82 -56.6723      83 -56.9050      84 -56.5008      85 -57.0990
      86 -56.7813      87 -56.8674      88 -56.5638      89 -56.5798      90 -56.5986
      91 -56.7936      92 -56.7681      93 -56.7568      94 -56.6454      95 -56.8581
      96 -56.4703      97 -55.7944      98 -56.7291      99 -56.8257     100 -79.0938
     101 -79.1875     102 -79.1284     103 -79.6093     104 -79.0140     105 -79.1623
     106 -79.1543     107 -79.1912     108 -79.5266     109 -74.5203     110 -75.1623
     111 -75.2242     112 -75.2537     113 -74.7906     114 -75.0717     115 -75.2802
     116 -75.2807     117 -91.4127     118 -91.3843     119 -91.3889     120 -91.4993
```

The point-charge model gives +0.107 eV for the images. Beyond 5.82 Å the 64 far atoms' potentials differ from the model's by −0.189 V, with a scatter of 0.198 V. So E_corr = 0.107 − (−1)(−0.189) = −0.082 eV.

E_defect − E_perfect = −1792.9203 − (−1785.1356) = −7.785 eV.

With the second sampling of k the same atoms gave this.

```
   1 F= -.17929139E+04 E0= -.17929139E+04  d E =-.568386E-12  mag=     1.0000
```

There the difference is −1792.9139 − (−1785.1307) = −7.783 eV. The error bar is √(0.001² + 0.198² + 0.001²), which is rounded to 0.20 eV.

Against the pure elements, with E_F = 0, E_f = −7.785 + (−0.082) + (−5.710) − (−21.035) + (−1)(1.759) = 5.70 ± 0.20 eV. It becomes 5.70 + (−3.69) − (−0.32) = 2.34 eV when fixed by the rival phases.

##### Charge −2

VASP printed this energy after each step of the relaxation, in eV, and then these last iterations.

```
   1 F= -.17866747E+04 E0= -.17866736E+04  d E =-.228925E-02  mag=    -0.0047
   1 F= -.17886315E+04 E0= -.17886293E+04  d E =-.178863E+04  mag=    -0.0655
   2 F= -.17886949E+04 E0= -.17886895E+04  d E =-.178869E+04  mag=    -0.7374
   3 F= -.17889423E+04 E0= -.17889374E+04  d E =-.178894E+04  mag=    -1.3093
   4 F= -.17890271E+04 E0= -.17890271E+04  d E =-.178903E+04  mag=    -2.0220
   5 F= -.17890867E+04 E0= -.17890867E+04  d E =-.178909E+04  mag=    -2.0752
   6 F= -.17891117E+04 E0= -.17891117E+04  d E =-.178911E+04  mag=    -2.0061
   7 F= -.17891329E+04 E0= -.17891329E+04  d E =-.178913E+04  mag=    -1.9985
   8 F= -.17891383E+04 E0= -.17891383E+04  d E =-.178914E+04  mag=    -1.9996
   9 F= -.17891449E+04 E0= -.17891449E+04  d E =-.178914E+04  mag=    -1.9998
  10 F= -.17891459E+04 E0= -.17891459E+04  d E =-.178915E+04  mag=    -1.9998
  11 F= -.17891500E+04 E0= -.17891500E+04  d E =-.178915E+04  mag=    -1.9998
  12 F= -.17891504E+04 E0= -.17891504E+04  d E =-.178915E+04  mag=    -1.9999
  13 F= -.17891525E+04 E0= -.17891525E+04  d E =-.178915E+04  mag=    -2.0004
  14 F= -.17891533E+04 E0= -.17891533E+04  d E =-.178915E+04  mag=    -2.0003
  15 F= -.17891552E+04 E0= -.17891552E+04  d E =-.178916E+04  mag=    -1.9992
  16 F= -.17891573E+04 E0= -.17891573E+04  d E =-.178916E+04  mag=    -1.9995
  17 F= -.17891606E+04 E0= -.17891606E+04  d E =-.178916E+04  mag=    -2.0002
  18 F= -.17891715E+04 E0= -.17891715E+04  d E =-.178917E+04  mag=    -1.9993
  19 F= -.17891541E+04 E0= -.17891541E+04  d E =-.178915E+04  mag=    -1.9999
  20 F= -.17891922E+04 E0= -.17891922E+04  d E =-.178919E+04  mag=    -2.0000
  21 F= -.17892052E+04 E0= -.17892052E+04  d E =-.178921E+04  mag=    -1.9999
  22 F= -.17892160E+04 E0= -.17892160E+04  d E =-.178922E+04  mag=    -2.0000
  23 F= -.17892231E+04 E0= -.17892231E+04  d E =-.178922E+04  mag=    -2.0000
  24 F= -.17892250E+04 E0= -.17892250E+04  d E =-.178922E+04  mag=    -1.9998
  25 F= -.17892267E+04 E0= -.17892267E+04  d E =-.178923E+04  mag=    -2.0001
   1 F= -.17892276E+04 E0= -.17892276E+04  d E =-.876218E-23  mag=    -2.0000

       N       E                     dE             d eps       ncg     rms          rms(c)
...
DAV:   4    -0.178923150104E+04    0.23309E-01   -0.21620E-01  2888   0.140E+00    0.811E-01
DAV:   5    -0.178923145936E+04    0.41683E-04   -0.12252E-01  2824   0.831E-01    0.707E-01
DAV:   6    -0.178922902642E+04    0.24329E-02   -0.39502E-02  2712   0.438E-01    0.445E-01
DAV:   7    -0.178922794364E+04    0.10828E-02   -0.19538E-02  2704   0.299E-01    0.233E-01
DAV:   8    -0.178922776782E+04    0.17582E-03   -0.61797E-03  2576   0.174E-01    0.181E-01
DAV:   9    -0.178922759529E+04    0.17253E-03   -0.23817E-03  2296   0.118E-01
   1 F= -.17892276E+04 E0= -.17892276E+04  d E =-.876218E-23  mag=    -2.0000

  free  energy   TOTEN  =     -1789.22759529 eV
  energy  without entropy=    -1789.22759529  energy(sigma->0) =    -1789.22759529
```

It has 2 electrons more than the nominal charges would give. It started from the perfect crystal's positions, with the bonds round one or two ions bent to hold the extra charge, slightly shaken. In 27 steps F fell by 2.55 eV, E0 ended at −1789.2276 eV, and the largest force ended at 0.052 eV/Å. The cell's moment is −2.00 μB. The relaxation and the second sampling of k took 147 min of wall time on 16 CPU cores.

Its atoms are O 1 to 72, K 73 to 75, V 76 to 99, Ag 100 to 108, Au 109 to 116 and Tl 117 to 120. These are the relaxed atoms nearest to the defect, and any others that moved far or hold much spin, with the moments that VASP found in their spheres.

| Atom | From the defect (Å) | Offset x, y, z (Å) | Moved (Å) | Moment (μB) |
|---|---|---|---|---|
| Ag104 (the defect's) | 0.00 | 0.00 0.00 0.00 | 0.46 | 0.00 |
| O8 | 2.39 | −1.26 0.64 −1.93 | 0.11 | 0.00 |
| O54 | 2.39 | 0.63 −2.17 0.78 | 0.13 | 0.00 |
| O20 | 2.53 | −2.04 −0.74 1.30 | 0.09 | 0.00 |
| O42 | 2.67 | 1.30 −1.07 −2.07 | 0.04 | 0.00 |
| O14 | 2.76 | 1.81 −0.24 2.07 | 0.13 | 0.00 |
| O4 | 2.94 | −0.04 2.84 −0.75 | 0.10 | 0.00 |
| O38 | 2.97 | 2.66 0.93 −0.96 | 0.06 | 0.00 |
| O1 | 3.03 | −2.43 1.80 0.23 | 0.02 | 0.00 |
| O52 | 3.17 | −0.93 1.58 2.58 | 0.05 | 0.00 |
| O53 | 3.48 | 3.14 −1.51 −0.01 | 0.06 | 0.00 |
| V93 | 3.51 | 2.19 −2.40 1.33 | 0.04 | −0.04 |
| V79 | 3.51 | −1.73 2.84 −1.13 | 0.05 | −0.01 |
| Tl117 | 3.57 | −0.57 −3.26 −1.33 | 0.06 | 0.00 |
| V85 | 5.89 | 1.16 −3.55 4.56 | 0.10 | −0.81 |
| V86 | 5.92 | −3.65 2.99 −3.57 | 0.02 | −0.11 |
| V97 | 6.28 | 3.78 0.30 −5.00 | 0.08 | −0.82 |
| V98 | 6.80 | 4.95 3.01 −3.56 | 0.01 | −0.10 |

VASP's levels round the last filled one were these, in eV.

```
 spin component 1
 k-point     1 :       0.2300   -0.2720    0.2500
  band No.  band energies     occupation
    473       2.0142      1.00000
    474       2.0800      1.00000
    475       2.1211      1.00000
    476       2.1639      1.00000
    477       2.2596      1.00000
    478       2.3069      1.00000
    479       3.9760      0.00000
    480       4.0048      0.00000
    481       4.0482      0.00000
    482       4.0682      0.00000
    483       4.1185      0.00000
    484       4.1436      0.00000
 spin component 2
 k-point     1 :       0.2300   -0.2720    0.2500
  band No.  band energies     occupation
    475       2.0634      1.00000
    476       2.0865      1.00000
    477       2.2523      1.00000
    478       2.3036      1.00000
    479       3.5264      1.00000
    480       3.5504      1.00000
    481       3.9484      0.00000
    482       3.9738      0.00000
    483       4.0110      0.00000
    484       4.0569      0.00000
    485       4.0718      0.00000
    486       4.1094      0.00000
```

The mean potential at the atoms differs from the perfect cell's so that −0.162 eV is added to each, and the perfect cell's highest filled level, 2.193 eV, is taken away. The shares are from VASP's projections on the atoms.

| Spin | Band | Level (eV) | Filling | Atoms spanned | Largest shares |
|---|---|---|---|---|---|
| up | 478 | −0.05 | 1.00 | 5.3 | Au109 41%, Ag108 7%, O32 6% |
| up | 479 | 1.62 | 0.00 | 9.7 | V80 29%, V99 7%, V95 7% |
| down | 479 | 1.17 | 1.00 | 3 | V85 56%, O34 8%, V86 6% |
| down | 480 | 1.20 | 1.00 | 3 | V97 57%, O70 8%, V98 6% |
| down | 481 | 1.59 | 0.00 | 8.5 | V80 32%, V95 6%, V99 5% |

An extra carrier sits on V97, 6.3 Å away, so this state is a polaron at a distance from the defect, and a nearer ion might bind it more strongly.

VASP's potentials at the atoms were these, in eV.

```
       1 -76.1473       2 -75.9504       3 -76.2713       4 -76.5618       5 -75.9119
       6 -76.2026       7 -76.2226       8 -76.0163       9 -76.3841      10 -76.3987
      11 -76.3216      12 -76.3045      13 -76.1217      14 -76.0219      15 -76.4968
      16 -76.6874      17 -76.0967      18 -76.1565      19 -76.1660      20 -76.3492
      21 -76.4278      22 -76.4398      23 -76.4194      24 -76.3560      25 -76.1055
      26 -76.1683      27 -76.1622      28 -76.6481      29 -75.9458      30 -76.3705
      31 -76.2031      32 -75.8600      33 -76.3733      34 -75.6830      35 -76.3195
      36 -76.4950      37 -76.1047      38 -75.9858      39 -76.1580      40 -76.5353
      41 -75.9164      42 -76.2290      43 -76.2154      44 -75.8750      45 -76.3758
      46 -76.4064      47 -76.3562      48 -76.2532      49 -76.1432      50 -75.9889
      51 -76.4869      52 -76.7095      53 -76.1265      54 -76.2331      55 -76.1181
      56 -76.2824      57 -76.4546      58 -76.5044      59 -76.3733      60 -76.3461
      61 -76.1153      62 -76.1626      63 -76.1466      64 -76.6278      65 -75.9288
      66 -76.3497      67 -76.1999      68 -75.8096      69 -76.3762      70 -75.6665
      71 -76.3195      72 -76.4853      73 -12.5612      74 -12.5873      75 -12.5577
      76 -56.6833      77 -56.6802      78 -56.6221      79 -56.8191      80 -56.8616
      81 -56.5682      82 -56.5933      83 -56.8505      84 -56.5005      85 -55.8338
      86 -56.7297      87 -56.8621      88 -56.5818      89 -56.6786      90 -56.5773
      91 -56.8204      92 -56.8566      93 -56.6266      94 -56.5935      95 -56.8284
      96 -56.4762      97 -55.8096      98 -56.7269      99 -56.8571     100 -78.9892
     101 -79.1710     102 -79.0694     103 -79.5686     104 -79.1584     105 -79.0022
     106 -79.1466     107 -79.0840     108 -79.5939     109 -74.7200     110 -75.1670
     111 -75.1134     112 -75.2639     113 -74.7137     114 -75.0905     115 -75.1209
     116 -75.2693     117 -91.4803     118 -91.5024     119 -91.4634     120 -91.4856
```

The point-charge model gives +0.428 eV for the images. Beyond 5.82 Å the 61 far atoms' potentials differ from the model's by −0.272 V, with a scatter of 0.286 V. So E_corr = 0.428 − (−2)(−0.272) = −0.117 eV.

E_defect − E_perfect = −1789.2276 − (−1785.1356) = −4.092 eV.

With the second sampling of k the same atoms gave this.

```
   1 F= -.17892232E+04 E0= -.17892232E+04  d E =-.649753E-31  mag=    -1.9988
```

There the difference is −1789.2232 − (−1785.1307) = −4.093 eV. The error bar is √(0.001² + 0.573² + 0.001²), which is rounded to 0.57 eV.

Against the pure elements, with E_F = 0, E_f = −4.092 + (−0.117) + (−5.710) − (−21.035) + (−2)(1.759) = 7.60 ± 0.57 eV. It becomes 7.60 + (−3.69) − (−0.32) = 4.24 eV when fixed by the rival phases.

##### Its transition levels

Its lowest states cross where E_F = (7.60 − (3.75))/2 = 1.93 eV, from 0 to −2.

#### The Ag-on-Tl antisite, on site Tl1

##### Charge +2, started with one Tl oxidised by two

VASP printed this energy after each step of the relaxation, in eV, and then these last iterations.

```
   1 F= -.17512921E+04 E0= -.17512883E+04  d E =-.759481E-02
   1 F= -.17543650E+04 E0= -.17543627E+04  d E =-.175437E+04
   2 F= -.17553748E+04 E0= -.17553729E+04  d E =-.175537E+04
   3 F= -.17553298E+04 E0= -.17553271E+04  d E =-.175533E+04
   4 F= -.17557190E+04 E0= -.17557167E+04  d E =-.175572E+04
   5 F= -.17557124E+04 E0= -.17557104E+04  d E =-.175571E+04
   6 F= -.17558811E+04 E0= -.17558796E+04  d E =-.175588E+04
   7 F= -.17560303E+04 E0= -.17560303E+04  d E =-.175603E+04
   8 F= -.17561603E+04 E0= -.17561603E+04  d E =-.175616E+04
   9 F= -.17552712E+04 E0= -.17552712E+04  d E =-.175527E+04
  10 F= -.17563778E+04 E0= -.17563778E+04  d E =-.175638E+04
  11 F= -.17556547E+04 E0= -.17556547E+04  d E =-.175565E+04
  12 F= -.17564149E+04 E0= -.17564149E+04  d E =-.175641E+04
  13 F= -.17564320E+04 E0= -.17564320E+04  d E =-.175643E+04
  14 F= -.17564239E+04 E0= -.17564239E+04  d E =-.175642E+04
  15 F= -.17564340E+04 E0= -.17564340E+04  d E =-.175643E+04
  16 F= -.17564388E+04 E0= -.17564388E+04  d E =-.175644E+04
  17 F= -.17564629E+04 E0= -.17564629E+04  d E =-.175646E+04
  18 F= -.17564579E+04 E0= -.17564579E+04  d E =-.175646E+04
  19 F= -.17564721E+04 E0= -.17564721E+04  d E =-.175647E+04
  20 F= -.17564694E+04 E0= -.17564694E+04  d E =-.175647E+04
  21 F= -.17564754E+04 E0= -.17564754E+04  d E =-.175648E+04
  22 F= -.17564728E+04 E0= -.17564728E+04  d E =-.175647E+04
  23 F= -.17564762E+04 E0= -.17564762E+04  d E =-.175648E+04
   1 F= -.17564755E+04 E0= -.17564755E+04  d E =-.241345E-15

       N       E                     dE             d eps       ncg     rms          rms(c)
...
DAV:   4    -0.175647757334E+04    0.23320E-01   -0.13828E-01  1408   0.118E+00    0.641E-01
DAV:   5    -0.175647835843E+04   -0.78508E-03   -0.91754E-02  1368   0.670E-01    0.559E-01
DAV:   6    -0.175647651152E+04    0.18469E-02   -0.21048E-02  1344   0.321E-01    0.350E-01
DAV:   7    -0.175647576980E+04    0.74172E-03   -0.11775E-02  1336   0.216E-01    0.176E-01
DAV:   8    -0.175647557616E+04    0.19364E-03   -0.27973E-03  1216   0.133E-01    0.128E-01
DAV:   9    -0.175647549658E+04    0.79581E-04   -0.11633E-03   784   0.846E-02
   1 F= -.17564755E+04 E0= -.17564755E+04  d E =-.241345E-15

  free  energy   TOTEN  =     -1756.47549658 eV
  energy  without entropy=    -1756.47549658  energy(sigma->0) =    -1756.47549658
```

It started from the atoms of charge 0, with that cation's neighbours drawn in. In 25 steps F fell by 5.18 eV, E0 ended at −1756.4755 eV, and the largest force ended at 0.088 eV/Å. Its electrons are even in number, and this run had no unpaired spins. The relaxation and the second sampling of k took 75 min of wall time on 16 CPU cores.

Its atoms are O 1 to 72, K 73 to 76, V 77 to 100, Ag 101 to 109, Au 110 to 117 and Tl 118 to 120. These are the relaxed atoms nearest to the defect, and any others that moved far.

| Atom | From the defect (Å) | Offset x, y, z (Å) | Moved (Å) |
|---|---|---|---|
| Ag109 (the defect's) | 0.00 | 0.00 0.00 0.00 | 1.72 |
| O11 | 2.18 | −1.01 −1.69 −0.93 | 0.07 |
| O18 | 2.18 | 1.61 1.39 0.48 | 0.11 |
| O51 | 2.44 | −2.29 0.81 −0.27 | 0.23 |
| Au110 | 2.90 | −0.35 1.59 2.40 | 0.10 |
| Au115 | 2.98 | 2.41 −1.73 −0.30 | 0.06 |
| O56 | 3.27 | −1.23 2.84 1.04 | 0.16 |
| V80 | 3.49 | −0.43 −3.13 −1.46 | 0.04 |
| O4 | 3.54 | 1.25 −3.14 −1.07 | 0.06 |
| V93 | 3.56 | −2.68 2.33 0.23 | 0.12 |
| V82 | 3.57 | 3.17 1.29 0.99 | 0.06 |
| O22 | 3.67 | 3.63 −0.33 0.46 | 0.06 |
| O66 | 3.75 | 0.61 0.34 3.68 | 0.04 |
| Ag102 | 3.79 | −3.49 −0.86 −1.21 | 0.17 |
| Tl120 | 5.29 | 1.18 1.79 −4.83 | 0.30 |
| O58 | 5.31 | −5.28 −0.16 0.54 | 0.30 |
| O54 | 7.58 | −7.37 1.46 1.06 | 0.64 |
| O68 | 7.93 | 6.79 1.73 3.71 | 0.60 |
| Au114 | 8.55 | 0.09 −8.21 2.39 | 0.06 |

VASP's levels round the last filled one were these, in eV.

```
 k-point     1 :       0.2300   -0.2720    0.2500
  band No.  band energies     occupation
    469       1.6949      2.00000
    470       1.7482      2.00000
    471       1.7858      2.00000
    472       1.8284      2.00000
    473       2.0121      2.00000
    474       2.1230      2.00000
    475       2.7136      0.00000
    476       3.5870      0.00000
    477       3.6029      0.00000
    478       3.6649      0.00000
    479       3.7166      0.00000
    480       3.7606      0.00000
```

The mean potential at the atoms differs from the perfect cell's so that +0.121 eV is added to each, and the perfect cell's highest filled level, 2.193 eV, is taken away. The shares are from VASP's projections on the atoms.

| Band | Level (eV) | Filling | Atoms spanned | Largest shares |
|---|---|---|---|---|
| 474 | 0.05 | 1.00 | 8.7 | Au115 24%, Ag109 20%, Au110 9% |
| 475 | 0.64 | 0.00 | 8.1 | Au114 29%, V97 10%, V94 9% |

The orbital that holds the hole, or part of it, spans 8.1 atoms and lies near the valence band's edge, so the hole has gone to the band. From this start the defect doesn't localise that carrier, so this isn't counted as a charge state of its own. The carrier is taken as free, which leaves out any weaker binding.

##### Charge 0, from the atoms of charge −1

VASP printed this energy after each step of the relaxation, in eV, and then these last iterations.

```
   1 F= -.17513034E+04 E0= -.17513034E+04  d E =-.434347E-22
   1 F= -.17512002E+04 E0= -.17512002E+04  d E =-.175120E+04
   2 F= -.17515787E+04 E0= -.17515787E+04  d E =-.175158E+04
   3 F= -.17515248E+04 E0= -.17515248E+04  d E =-.175152E+04
   4 F= -.17516301E+04 E0= -.17516301E+04  d E =-.175163E+04
   5 F= -.17516206E+04 E0= -.17516206E+04  d E =-.175162E+04
   6 F= -.17516389E+04 E0= -.17516389E+04  d E =-.175164E+04
   7 F= -.17516379E+04 E0= -.17516379E+04  d E =-.175164E+04
   8 F= -.17516427E+04 E0= -.17516427E+04  d E =-.175164E+04
   9 F= -.17516428E+04 E0= -.17516428E+04  d E =-.175164E+04
  10 F= -.17516436E+04 E0= -.17516436E+04  d E =-.175164E+04
  11 F= -.17516434E+04 E0= -.17516434E+04  d E =-.175164E+04
  12 F= -.17516439E+04 E0= -.17516439E+04  d E =-.175164E+04
   1 F= -.17516434E+04 E0= -.17516434E+04  d E =-.184859E-25

       N       E                     dE             d eps       ncg     rms          rms(c)
...
DAV:   3    -0.175165832359E+04    0.29748E-01   -0.17111E-01  1400   0.103E+00    0.850E-01
DAV:   4    -0.175164471833E+04    0.13605E-01   -0.79139E-02  1352   0.940E-01    0.496E-01
DAV:   5    -0.175164521871E+04   -0.50038E-03   -0.63669E-02  1360   0.527E-01    0.470E-01
DAV:   6    -0.175164385032E+04    0.13684E-02   -0.14404E-02  1352   0.263E-01    0.258E-01
DAV:   7    -0.175164348092E+04    0.36941E-03   -0.76921E-03  1304   0.178E-01    0.152E-01
DAV:   8    -0.175164337206E+04    0.10886E-03   -0.21077E-03  1104   0.115E-01
   1 F= -.17516434E+04 E0= -.17516434E+04  d E =-.184859E-25

  free  energy   TOTEN  =     -1751.64337206 eV
  energy  without entropy=    -1751.64337206  energy(sigma->0) =    -1751.64337206
```

At this charge every ion could keep its nominal one. It started from an earlier relaxed structure of charge −1, whose atoms had ended in other places. In 14 steps F fell by 0.34 eV, E0 ended at −1751.6434 eV, and the largest force ended at 0.053 eV/Å. Its electrons are even in number, and this run had no unpaired spins. The relaxation and the second sampling of k took 45 min of wall time on 16 CPU cores.

Its atoms are O 1 to 72, K 73 to 76, V 77 to 100, Ag 101 to 109, Au 110 to 117 and Tl 118 to 120. These are the relaxed atoms nearest to the defect, and any others that moved far.

| Atom | From the defect (Å) | Offset x, y, z (Å) | Moved (Å) |
|---|---|---|---|
| Ag109 (the defect's) | 0.00 | 0.00 0.00 0.00 | 1.23 |
| O11 | 2.27 | −0.17 −1.97 1.12 | 0.09 |
| O35 | 2.30 | 0.71 −0.68 −2.08 | 0.09 |
| O51 | 2.30 | −1.35 0.55 1.79 | 0.03 |
| O39 | 2.32 | −0.47 1.85 −1.31 | 0.05 |
| O36 | 2.95 | −1.97 −1.80 −1.25 | 0.05 |
| Ag103 | 3.02 | −1.81 0.22 −2.41 | 0.16 |
| Ag102 | 3.07 | −2.69 −1.16 0.89 | 0.12 |
| O25 | 3.42 | 0.47 −3.17 −1.17 | 0.04 |
| V80 | 3.53 | 0.37 −3.45 0.66 | 0.04 |
| V88 | 3.57 | 1.24 −2.19 −2.53 | 0.04 |
| O46 | 3.59 | −3.46 0.73 −0.61 | 0.02 |
| V93 | 3.59 | −1.81 2.02 2.36 | 0.02 |
| V89 | 3.61 | −0.94 3.39 −0.81 | 0.01 |

VASP's levels round the last filled one were these, in eV.

```
 k-point     1 :       0.2300   -0.2720    0.2500
  band No.  band energies     occupation
    470       1.7464      2.00000
    471       1.7711      2.00000
    472       1.8010      2.00000
    473       1.9016      2.00000
    474       2.1215      2.00000
    475       2.1510      2.00000
    476       3.7234      0.00000
    477       3.7637      0.00000
    478       3.7878      0.00000
    479       3.8345      0.00000
    480       3.8560      0.00000
    481       3.8849      0.00000
```

The mean potential at the atoms differs from the perfect cell's so that +0.064 eV is added to each, and the perfect cell's highest filled level, 2.193 eV, is taken away. The shares are from VASP's projections on the atoms.

| Band | Level (eV) | Filling | Atoms spanned | Largest shares |
|---|---|---|---|---|
| 475 | 0.02 | 1.00 | 7.6 | Au110 32%, Au114 13%, Ag108 5% |
| 476 | 1.59 | 0.00 | 19.7 | V90 11%, V98 11%, V93 8% |

E_defect − E_perfect = −1751.6434 − (−1785.1356) = 33.492 eV.

With the second sampling of k the same atoms gave this.

```
   1 F= -.17516391E+04 E0= -.17516391E+04  d E =-.132387E-31
```

There the difference is −1751.6391 − (−1785.1307) = 33.492 eV. The error bar is √(0.001² + 0.001²), which is rounded to 0.01 eV.

Against the pure elements, with E_F = 0, E_f = 33.492 + (−52.815) − (−21.035) = 1.71 ± 0.01 eV. It becomes 1.71 + (−1.46) − (−0.32) = 0.57 eV when fixed by the rival phases.

Another start ended at nearly the same energy, in 42 min of wall time on 16 CPU cores.

```
1 F= -.17516317E+04 E0= -.17516317E+04  d E =-.132232E-24
```

##### Charge −1, from the atoms of charge 0

VASP printed this energy after each step of the relaxation, in eV, and then these last iterations.

```
   1 F= -.17479759E+04 E0= -.17479758E+04  d E =-.786627E-04  mag=     0.9993
   1 F= -.17479977E+04 E0= -.17479977E+04  d E =-.174800E+04  mag=     1.0000
   2 F= -.17480493E+04 E0= -.17480493E+04  d E =-.174805E+04  mag=     1.0000
   3 F= -.17480587E+04 E0= -.17480587E+04  d E =-.174806E+04  mag=     1.0000
   4 F= -.17480773E+04 E0= -.17480773E+04  d E =-.174808E+04  mag=     1.0000
   5 F= -.17480811E+04 E0= -.17480811E+04  d E =-.174808E+04  mag=     1.0000
   6 F= -.17480883E+04 E0= -.17480883E+04  d E =-.174809E+04  mag=     1.0000
   7 F= -.17480883E+04 E0= -.17480883E+04  d E =-.174809E+04  mag=     1.0000
   8 F= -.17480912E+04 E0= -.17480912E+04  d E =-.174809E+04  mag=     1.0000
   9 F= -.17480915E+04 E0= -.17480915E+04  d E =-.174809E+04  mag=     1.0000
  10 F= -.17480929E+04 E0= -.17480929E+04  d E =-.174809E+04  mag=     1.0000
   1 F= -.17480915E+04 E0= -.17480915E+04  d E =-.208725E-23  mag=     1.0000
   1 F= -.17480937E+04 E0= -.17480937E+04  d E =-.103211E-22  mag=     1.0000

       N       E                     dE             d eps       ncg     rms          rms(c)
...
DAV:   4    -0.174810203793E+04    0.97667E-02   -0.22135E-01  2904   0.102E+00    0.106E+00
DAV:   5    -0.174809505813E+04    0.69798E-02   -0.94212E-02  2680   0.696E-01    0.439E-01
DAV:   6    -0.174809409461E+04    0.96352E-03   -0.25085E-02  2648   0.344E-01    0.277E-01
DAV:   7    -0.174809384894E+04    0.24567E-03   -0.89824E-03  2672   0.209E-01    0.180E-01
DAV:   8    -0.174809377931E+04    0.69624E-04   -0.33091E-03  2448   0.133E-01    0.129E-01
DAV:   9    -0.174809367823E+04    0.10108E-03   -0.10091E-03  1384   0.834E-02
   1 F= -.17480937E+04 E0= -.17480937E+04  d E =-.103211E-22  mag=     1.0000

  free  energy   TOTEN  =     -1748.09367823 eV
  energy  without entropy=    -1748.09367823  energy(sigma->0) =    -1748.09367823
```

It has 1 electron more than the nominal charges would give. It started from an earlier relaxed structure of charge 0, whose atoms had ended in other places. In 13 steps F fell by 0.12 eV, E0 ended at −1748.0937 eV, and the largest force ended at 0.033 eV/Å. The cell's moment is 1.00 μB. The relaxation and the second sampling of k took 59 min of wall time on 16 CPU cores.

Its atoms are O 1 to 72, K 73 to 76, V 77 to 100, Ag 101 to 109, Au 110 to 117 and Tl 118 to 120. These are the relaxed atoms nearest to the defect, and any others that moved far or hold much spin, with the moments that VASP found in their spheres.

| Atom | From the defect (Å) | Offset x, y, z (Å) | Moved (Å) | Moment (μB) |
|---|---|---|---|---|
| Ag109 (the defect's) | 0.00 | 0.00 0.00 0.00 | 2.08 | 0.01 |
| O11 | 2.21 | −0.98 −1.54 −1.24 | 0.09 | 0.00 |
| O18 | 2.24 | 1.60 1.57 0.03 | 0.20 | −0.02 |
| O51 | 2.42 | −2.13 0.99 −0.58 | 0.11 | −0.01 |
| Au110 | 2.78 | −0.33 1.75 2.14 | 0.13 | 0.02 |
| Au115 | 2.93 | 2.41 −1.56 −0.59 | 0.09 | 0.00 |
| O56 | 3.34 | −1.14 3.05 0.75 | 0.10 | 0.00 |
| V80 | 3.51 | −0.41 −2.99 −1.78 | 0.01 | 0.02 |
| V82 | 3.52 | 3.13 1.47 0.64 | 0.06 | 0.14 |
| O4 | 3.52 | 1.27 −2.98 −1.38 | 0.06 | 0.00 |
| O66 | 3.57 | 0.45 0.49 3.51 | 0.21 | −0.03 |
| V93 | 3.59 | −2.57 2.50 −0.08 | 0.03 | 0.05 |
| O22 | 3.65 | 3.65 −0.15 0.14 | 0.09 | −0.01 |
| Ag102 | 3.77 | −3.37 −0.66 −1.56 | 0.02 | 0.00 |
| V98 | 4.47 | 2.18 0.30 3.89 | 0.03 | 0.75 |

VASP's levels round the last filled one were these, in eV.

```
 spin component 1
 k-point     1 :       0.2300   -0.2720    0.2500
  band No.  band energies     occupation
    471       1.7575      1.00000
    472       1.7848      1.00000
    473       1.9628      1.00000
    474       2.0927      1.00000
    475       2.1313      1.00000
    476       3.3978      1.00000
    477       3.7355      0.00000
    478       3.7886      0.00000
    479       3.8049      0.00000
    480       3.8438      0.00000
    481       3.8817      0.00000
    482       3.9067      0.00000
 spin component 2
 k-point     1 :       0.2300   -0.2720    0.2500
  band No.  band energies     occupation
    470       1.7259      1.00000
    471       1.7593      1.00000
    472       1.7870      1.00000
    473       1.9753      1.00000
    474       2.0961      1.00000
    475       2.1410      1.00000
    476       3.7490      0.00000
    477       3.8070      0.00000
    478       3.8297      0.00000
    479       3.8573      0.00000
    480       3.9004      0.00000
    481       3.9231      0.00000
```

The mean potential at the atoms differs from the perfect cell's so that +0.031 eV is added to each, and the perfect cell's highest filled level, 2.193 eV, is taken away. The shares are from VASP's projections on the atoms.

| Spin | Band | Level (eV) | Filling | Atoms spanned | Largest shares |
|---|---|---|---|---|---|
| up | 476 | 1.24 | 1.00 | 3 | V98 56%, V82 10%, V90 6% |
| up | 477 | 1.57 | 0.00 | 18.2 | V86 13%, V80 11%, V82 8% |
| down | 475 | −0.02 | 1.00 | 10.7 | Au110 25%, Ag109 11%, Au115 7% |
| down | 476 | 1.59 | 0.00 | 16.2 | V86 16%, V81 10%, V78 8% |

VASP's potentials at the atoms were these, in eV.

```
       1 -76.2857       2 -76.1388       3 -76.3175       4 -76.7127       5 -76.2680
       6 -76.4365       7 -76.3669       8 -76.0532       9 -76.5799      10 -76.6478
      11 -76.6534      12 -76.4674      13 -76.2403      14 -76.1810      15 -76.6112
      16 -76.8935      17 -76.3232      18 -76.4490      19 -76.2728      20 -76.4269
      21 -76.6235      22 -76.6380      23 -76.6063      24 -76.5411      25 -76.2695
      26 -76.3281      27 -76.3270      28 -76.7511      29 -76.3291      30 -76.8531
      31 -76.4566      32 -76.0346      33 -76.5600      34 -76.9111      35 -76.4461
      36 -76.6437      37 -76.2442      38 -76.1176      39 -76.2603      40 -76.6795
      41 -76.0581      42 -76.3828      43 -76.3005      44 -75.9054      45 -76.5346
      46 -76.5755      47 -76.4603      48 -76.4627      49 -76.2862      50 -76.1825
      51 -76.6014      52 -76.9289      53 -76.2847      54 -76.4317      55 -76.2617
      56 -76.3565      57 -76.6148      58 -76.7746      59 -76.6304      60 -76.5633
      61 -76.2152      62 -76.3027      63 -76.2669      64 -76.7858      65 -76.1106
      66 -76.0615      67 -76.3540      68 -75.9675      69 -76.5396      70 -76.6688
      71 -76.4689      72 -76.5919      73 -12.6475      74 -12.5903      75 -12.5884
      76 -12.6545      77 -56.7397      78 -56.9333      79 -56.7954      80 -57.0682
      81 -57.0051      82 -56.7730      83 -56.8274      84 -57.0231      85 -56.6458
      86 -57.2135      87 -56.9264      88 -56.9446      89 -56.6671      90 -56.8117
      91 -56.7829      92 -56.9647      93 -56.9331      94 -56.8909      95 -56.8347
      96 -57.0590      97 -56.5892      98 -56.0769      99 -56.9182     100 -56.9941
     101 -79.2381     102 -79.3262     103 -79.2709     104 -79.7811     105 -79.3121
     106 -79.3158     107 -79.3310     108 -79.7584     109 -79.6784     110 -75.0429
     111 -75.2810     112 -75.4478     113 -75.4323     114 -74.9302     115 -75.3592
     116 -75.3425     117 -75.3301     118 -91.5966     119 -91.5525     120 -91.4568
```

The point-charge model gives +0.107 eV for the images. Beyond 5.82 Å the 55 far atoms' potentials differ from the model's by +0.013 V, with a scatter of 0.043 V. So E_corr = 0.107 − (−1)(0.013) = +0.120 eV.

E_defect − E_perfect = −1748.0937 − (−1785.1356) = 37.042 eV.

With the second sampling of k the same atoms gave this.

```
   1 F= -.17480855E+04 E0= -.17480855E+04  d E =-.197280E-14  mag=     1.0000
```

There the difference is −1748.0855 − (−1785.1307) = 37.045 eV. The error bar is √(0.003² + 0.043² + 0.001²), which is rounded to 0.05 eV.

Against the pure elements, with E_F = 0, E_f = 37.042 + (0.120) + (−52.815) − (−21.035) + (−1)(1.759) = 3.62 ± 0.05 eV. It becomes 3.62 + (−1.46) − (−0.32) = 2.48 eV when fixed by the rival phases.

##### Charge −1, another start

VASP printed this energy after each step of the relaxation, in eV, and then these last iterations.

```
   1 F= -.17466050E+04 E0= -.17466047E+04  d E =-.657916E-03  mag=     0.9983
   1 F= -.17471271E+04 E0= -.17471271E+04  d E =-.174713E+04  mag=     1.0000
   2 F= -.17476239E+04 E0= -.17476239E+04  d E =-.174762E+04  mag=     1.0002
   3 F= -.17477127E+04 E0= -.17477127E+04  d E =-.174771E+04  mag=     1.0001
   4 F= -.17478253E+04 E0= -.17478253E+04  d E =-.174783E+04  mag=     1.0000
   5 F= -.17478285E+04 E0= -.17478285E+04  d E =-.174783E+04  mag=     1.0000
   6 F= -.17478527E+04 E0= -.17478527E+04  d E =-.174785E+04  mag=     1.0000
   7 F= -.17478520E+04 E0= -.17478520E+04  d E =-.174785E+04  mag=     1.0000
   8 F= -.17478606E+04 E0= -.17478606E+04  d E =-.174786E+04  mag=     1.0000
   9 F= -.17478612E+04 E0= -.17478612E+04  d E =-.174786E+04  mag=     1.0000
  10 F= -.17478644E+04 E0= -.17478644E+04  d E =-.174786E+04  mag=     1.0000
  11 F= -.17478654E+04 E0= -.17478654E+04  d E =-.174787E+04  mag=     1.0000
  12 F= -.17478668E+04 E0= -.17478668E+04  d E =-.174787E+04  mag=     1.0001
  13 F= -.17478681E+04 E0= -.17478681E+04  d E =-.174787E+04  mag=     1.0000
  14 F= -.17478692E+04 E0= -.17478692E+04  d E =-.174787E+04  mag=     1.0000
  15 F= -.17478715E+04 E0= -.17478715E+04  d E =-.174787E+04  mag=     1.0000
  16 F= -.17478737E+04 E0= -.17478737E+04  d E =-.174787E+04  mag=     1.0000
  17 F= -.17478779E+04 E0= -.17478779E+04  d E =-.174788E+04  mag=     1.0000
  18 F= -.17478820E+04 E0= -.17478820E+04  d E =-.174788E+04  mag=     1.0000
  19 F= -.17478808E+04 E0= -.17478808E+04  d E =-.174788E+04  mag=     1.0000
  20 F= -.17478860E+04 E0= -.17478860E+04  d E =-.174789E+04  mag=     1.0000
  21 F= -.17478873E+04 E0= -.17478873E+04  d E =-.174789E+04  mag=     1.0000
  22 F= -.17478923E+04 E0= -.17478923E+04  d E =-.174789E+04  mag=     1.0000
  23 F= -.17478956E+04 E0= -.17478956E+04  d E =-.174790E+04  mag=     1.0000
  24 F= -.17479041E+04 E0= -.17479041E+04  d E =-.174790E+04  mag=     1.0000
  25 F= -.17479154E+04 E0= -.17479154E+04  d E =-.174792E+04  mag=     1.0000
  26 F= -.17479106E+04 E0= -.17479106E+04  d E =-.174791E+04  mag=     1.0000
  27 F= -.17479295E+04 E0= -.17479295E+04  d E =-.174793E+04  mag=     1.0000
  28 F= -.17479516E+04 E0= -.17479516E+04  d E =-.174795E+04  mag=     1.0000
  29 F= -.17479603E+04 E0= -.17479603E+04  d E =-.174796E+04  mag=     1.0000
  30 F= -.17479732E+04 E0= -.17479732E+04  d E =-.174797E+04  mag=     1.0000
  31 F= -.17479921E+04 E0= -.17479921E+04  d E =-.174799E+04  mag=     1.0000
  32 F= -.17479966E+04 E0= -.17479966E+04  d E =-.174800E+04  mag=     1.0000
  33 F= -.17480072E+04 E0= -.17480072E+04  d E =-.174801E+04  mag=     1.0000
  34 F= -.17480084E+04 E0= -.17480084E+04  d E =-.174801E+04  mag=     1.0000
  35 F= -.17480150E+04 E0= -.17480150E+04  d E =-.174801E+04  mag=     1.0000
  36 F= -.17480118E+04 E0= -.17480118E+04  d E =-.174801E+04  mag=     1.0000
  37 F= -.17480178E+04 E0= -.17480178E+04  d E =-.174802E+04  mag=     1.0000
  38 F= -.17480169E+04 E0= -.17480169E+04  d E =-.174802E+04  mag=     1.0000
  39 F= -.17480189E+04 E0= -.17480189E+04  d E =-.174802E+04  mag=     1.0000
   1 F= -.17480168E+04 E0= -.17480168E+04  d E =-.184773E-21  mag=     1.0000

       N       E                     dE             d eps       ncg     rms          rms(c)
...
DAV:   7    -0.174801779135E+04    0.37243E-02   -0.72902E-02  2712   0.544E-01    0.388E-01
DAV:   8    -0.174801766966E+04    0.12169E-03   -0.17848E-02  2680   0.325E-01    0.347E-01
DAV:   9    -0.174801708444E+04    0.58522E-03   -0.90951E-03  2704   0.222E-01    0.250E-01
DAV:  10    -0.174801680439E+04    0.28005E-03   -0.33237E-03  2376   0.179E-01    0.981E-02
DAV:  11    -0.174801689672E+04   -0.92329E-04   -0.24531E-03  2192   0.998E-02    0.116E-01
DAV:  12    -0.174801683726E+04    0.59458E-04   -0.58292E-04  1128   0.625E-02
   1 F= -.17480168E+04 E0= -.17480168E+04  d E =-.184773E-21  mag=     1.0000

  free  energy   TOTEN  =     -1748.01683726 eV
  energy  without entropy=    -1748.01683726  energy(sigma->0) =    -1748.01683726
```

It has 1 electron more than the nominal charges would give. It started from the perfect crystal's positions, with the bonds round one or two ions bent to hold the extra charge, slightly shaken. In 41 steps F fell by 1.41 eV, E0 ended at −1748.0168 eV, and the largest force ended at 0.058 eV/Å. The cell's moment is 1.00 μB. The relaxation and the second sampling of k took 227 min of wall time on 16 CPU cores.

Its atoms are O 1 to 72, K 73 to 76, V 77 to 100, Ag 101 to 109, Au 110 to 117 and Tl 118 to 120. These are the relaxed atoms nearest to the defect, and any others that moved far or hold much spin, with the moments that VASP found in their spheres.

| Atom | From the defect (Å) | Offset x, y, z (Å) | Moved (Å) | Moment (μB) |
|---|---|---|---|---|
| Ag109 (the defect's) | 0.00 | 0.00 0.00 0.00 | 1.22 | 0.00 |
| O11 | 2.27 | −0.20 −1.97 1.11 | 0.08 | 0.00 |
| O35 | 2.28 | 0.67 −0.69 −2.07 | 0.07 | 0.00 |
| O51 | 2.30 | −1.32 0.58 1.79 | 0.03 | 0.00 |
| O39 | 2.32 | −0.49 1.87 −1.29 | 0.05 | 0.00 |
| Ag103 | 3.00 | −1.80 0.22 −2.39 | 0.14 | 0.00 |
| O36 | 3.02 | −2.04 −1.84 −1.27 | 0.03 | −0.01 |
| Ag102 | 3.03 | −2.65 −1.16 0.89 | 0.07 | 0.00 |
| O25 | 3.42 | 0.41 −3.19 −1.18 | 0.03 | 0.00 |
| V80 | 3.54 | 0.34 −3.46 0.67 | 0.01 | 0.00 |
| V88 | 3.57 | 1.20 −2.20 −2.54 | 0.02 | 0.00 |
| O46 | 3.61 | −3.47 0.75 −0.62 | 0.01 | 0.00 |
| V93 | 3.62 | −1.81 2.05 2.37 | 0.03 | 0.00 |
| V89 | 3.62 | −0.95 3.40 −0.80 | 0.01 | 0.00 |
| V87 | 4.11 | −1.57 −3.36 −1.77 | 0.02 | 0.12 |
| V86 | 7.38 | 5.49 3.75 −3.19 | 0.08 | 0.80 |

VASP's levels round the last filled one were these, in eV.

```
 spin component 1
 k-point     1 :       0.2300   -0.2720    0.2500
  band No.  band energies     occupation
    471       1.8858      1.00000
    472       1.9114      1.00000
    473       1.9568      1.00000
    474       2.1190      1.00000
    475       2.1658      1.00000
    476       3.4297      1.00000
    477       3.7294      0.00000
    478       3.7801      0.00000
    479       3.8175      0.00000
    480       3.8413      0.00000
    481       3.8867      0.00000
    482       3.8953      0.00000
 spin component 2
 k-point     1 :       0.2300   -0.2720    0.2500
  band No.  band energies     occupation
    470       1.7844      1.00000
    471       1.8919      1.00000
    472       1.9512      1.00000
    473       2.0164      1.00000
    474       2.1221      1.00000
    475       2.1683      1.00000
    476       3.7355      0.00000
    477       3.7871      0.00000
    478       3.8284      0.00000
    479       3.8566      0.00000
    480       3.8996      0.00000
    481       3.9191      0.00000
```

The mean potential at the atoms differs from the perfect cell's so that +0.029 eV is added to each, and the perfect cell's highest filled level, 2.193 eV, is taken away. The shares are from VASP's projections on the atoms.

| Spin | Band | Level (eV) | Filling | Atoms spanned | Largest shares |
|---|---|---|---|---|---|
| up | 476 | 1.27 | 1.00 | 3 | V86 56%, O34 8%, V87 7% |
| up | 477 | 1.56 | 0.00 | 11.5 | V98 19%, V93 15%, V90 14% |
| down | 475 | 0.00 | 1.00 | 4.8 | Au114 44%, Ag104 6%, O68 6% |
| down | 476 | 1.57 | 0.00 | 10.8 | V98 20%, V93 15%, V90 14% |

The extra carrier sits on V86, 7.4 Å away, so this state is a polaron at a distance from the defect, and a nearer ion might bind it more strongly.

VASP's potentials at the atoms were these, in eV.

```
       1 -76.2796       2 -76.0878       3 -76.3088       4 -76.6984       5 -76.0356
       6 -76.2882       7 -76.2894       8 -75.9611       9 -76.5243      10 -76.5118
      11 -76.5794      12 -76.4145      13 -76.3030      14 -76.1775      15 -76.5713
      16 -76.8473      17 -76.2606      18 -76.3526      19 -76.3049      20 -76.4030
      21 -76.6296      22 -76.6345      23 -76.5626      24 -76.5685      25 -76.3511
      26 -76.3484      27 -76.3221      28 -76.8235      29 -76.0970      30 -76.4719
      31 -76.3293      32 -75.9816      33 -76.5320      34 -75.8116      35 -76.5707
      36 -76.6507      37 -76.2855      38 -76.1494      39 -76.4522      40 -76.6943
      41 -76.2559      42 -76.5267      43 -76.4255      44 -76.1670      45 -76.5952
      46 -76.7014      47 -76.5101      48 -76.5181      49 -76.2994      50 -76.1706
      51 -76.7365      52 -76.9239      53 -76.2995      54 -76.2907      55 -76.2408
      56 -76.4893      57 -76.6101      58 -76.6375      59 -76.6200      60 -76.5142
      61 -76.2492      62 -76.3156      63 -76.2853      64 -76.8109      65 -76.2796
      66 -76.8707      67 -76.4615      68 -75.9898      69 -76.5730      70 -76.9283
      71 -76.5099      72 -76.6278      73 -12.6421      74 -12.6305      75 -12.6984
      76 -12.6410      77 -56.7276      78 -56.7629      79 -56.7494      80 -56.9963
      81 -56.9643      82 -56.7901      83 -56.8308      84 -56.9704      85 -56.6581
      86 -55.9582      87 -56.9078      88 -57.0681      89 -56.8335      90 -57.0380
      91 -56.8178      92 -56.9507      93 -57.0619      94 -56.7226      95 -56.7830
      96 -57.0716      97 -56.6027      98 -57.2533      99 -56.9124     100 -57.0324
     101 -79.2732     102 -79.4484     103 -79.5362     104 -79.7483     105 -79.1193
     106 -79.2902     107 -79.1790     108 -79.7309     109 -79.8286     110 -74.9197
     111 -75.2682     112 -75.4765     113 -75.4903     114 -74.8337     115 -75.0643
     116 -75.1946     117 -75.2877     118 -91.5829     119 -91.6467     120 -91.5285
```

The point-charge model gives +0.107 eV for the images. Beyond 5.82 Å the 61 far atoms' potentials differ from the model's by −0.038 V, with a scatter of 0.223 V. So E_corr = 0.107 − (−1)(−0.038) = +0.069 eV.

E_defect − E_perfect = −1748.0168 − (−1785.1356) = 37.119 eV.

With the second sampling of k the same atoms gave this.

```
   1 F= -.17480100E+04 E0= -.17480100E+04  d E =-.119574E-22  mag=     1.0000
```

There the difference is −1748.0100 − (−1785.1307) = 37.121 eV. The error bar is √(0.002² + 0.223² + 0.004²), which is rounded to 0.22 eV.

Against the pure elements, with E_F = 0, E_f = 37.119 + (0.069) + (−52.815) − (−21.035) + (−1)(1.759) = 3.65 ± 0.22 eV. It becomes 3.65 + (−1.46) − (−0.32) = 2.51 eV when fixed by the rival phases. The first start shown for this charge has a formation energy lower by 0.026 eV, and that one counts.

##### Charge −2

VASP printed this energy after each step of the relaxation, in eV, and then these last iterations.

```
   1 F= -.17426974E+04 E0= -.17426951E+04  d E =-.456501E-02  mag=     2.0089
   1 F= -.17435274E+04 E0= -.17435250E+04  d E =-.174353E+04  mag=     1.9996
   2 F= -.17439322E+04 E0= -.17439315E+04  d E =-.174393E+04  mag=     1.9983
   3 F= -.17440243E+04 E0= -.17440243E+04  d E =-.174402E+04  mag=     2.0003
   4 F= -.17441807E+04 E0= -.17441807E+04  d E =-.174418E+04  mag=     1.9996
   5 F= -.17442085E+04 E0= -.17442085E+04  d E =-.174421E+04  mag=     2.0004
   6 F= -.17442591E+04 E0= -.17442591E+04  d E =-.174426E+04  mag=     2.0010
   7 F= -.17442715E+04 E0= -.17442715E+04  d E =-.174427E+04  mag=     1.9998
   8 F= -.17442970E+04 E0= -.17442970E+04  d E =-.174430E+04  mag=     1.9993
   9 F= -.17443077E+04 E0= -.17443077E+04  d E =-.174431E+04  mag=     2.0002
  10 F= -.17443295E+04 E0= -.17443295E+04  d E =-.174433E+04  mag=     2.0001
  11 F= -.17443386E+04 E0= -.17443386E+04  d E =-.174434E+04  mag=     1.9998
  12 F= -.17443481E+04 E0= -.17443481E+04  d E =-.174435E+04  mag=     1.9999
  13 F= -.17443518E+04 E0= -.17443518E+04  d E =-.174435E+04  mag=     2.0001
  14 F= -.17443551E+04 E0= -.17443551E+04  d E =-.174436E+04  mag=     2.0001
  15 F= -.17443565E+04 E0= -.17443565E+04  d E =-.174436E+04  mag=     2.0002
  16 F= -.17443583E+04 E0= -.17443583E+04  d E =-.174436E+04  mag=     2.0001
  17 F= -.17443598E+04 E0= -.17443598E+04  d E =-.174436E+04  mag=     2.0001
  18 F= -.17443632E+04 E0= -.17443632E+04  d E =-.174436E+04  mag=     2.0002
  19 F= -.17443350E+04 E0= -.17443350E+04  d E =-.174433E+04  mag=     1.9999
  20 F= -.17443703E+04 E0= -.17443703E+04  d E =-.174437E+04  mag=     2.0001
  21 F= -.17443479E+04 E0= -.17443479E+04  d E =-.174435E+04  mag=     1.9999
  22 F= -.17443794E+04 E0= -.17443794E+04  d E =-.174438E+04  mag=     2.0000
  23 F= -.17443659E+04 E0= -.17443659E+04  d E =-.174437E+04  mag=     1.9999
  24 F= -.17443896E+04 E0= -.17443896E+04  d E =-.174439E+04  mag=     2.0000
  25 F= -.17443910E+04 E0= -.17443910E+04  d E =-.174439E+04  mag=     2.0000
  26 F= -.17443939E+04 E0= -.17443939E+04  d E =-.174439E+04  mag=     1.9999
   1 F= -.17443948E+04 E0= -.17443948E+04  d E =-.767766E-42  mag=     2.0000

       N       E                     dE             d eps       ncg     rms          rms(c)
...
DAV:   4    -0.174440394069E+04    0.15615E-01   -0.24922E-01  2832   0.125E+00    0.103E+00
DAV:   5    -0.174439722427E+04    0.67164E-02   -0.98281E-02  2720   0.747E-01    0.555E-01
DAV:   6    -0.174439593796E+04    0.12863E-02   -0.38288E-02  2712   0.424E-01    0.377E-01
DAV:   7    -0.174439491362E+04    0.10243E-02   -0.14416E-02  2840   0.277E-01    0.187E-01
DAV:   8    -0.174439489806E+04    0.15559E-04   -0.49024E-03  2624   0.159E-01    0.169E-01
DAV:   9    -0.174439480853E+04    0.89526E-04   -0.19901E-03  2152   0.107E-01
   1 F= -.17443948E+04 E0= -.17443948E+04  d E =-.767766E-42  mag=     2.0000

  free  energy   TOTEN  =     -1744.39480853 eV
  energy  without entropy=    -1744.39480853  energy(sigma->0) =    -1744.39480853
```

It has 2 electrons more than the nominal charges would give. It started from the perfect crystal's positions, with the bonds round one or two ions bent to hold the extra charge, slightly shaken. In 28 steps F fell by 1.70 eV, E0 ended at −1744.3948 eV, and the largest force ended at 0.058 eV/Å. The cell's moment is 2.00 μB. The relaxation and the second sampling of k took 145 min of wall time on 16 CPU cores.

Its atoms are O 1 to 72, K 73 to 76, V 77 to 100, Ag 101 to 109, Au 110 to 117 and Tl 118 to 120. These are the relaxed atoms nearest to the defect, and any others that moved far or hold much spin, with the moments that VASP found in their spheres.

| Atom | From the defect (Å) | Offset x, y, z (Å) | Moved (Å) | Moment (μB) |
|---|---|---|---|---|
| Ag109 (the defect's) | 0.00 | 0.00 0.00 0.00 | 0.26 | 0.00 |
| O11 | 2.43 | −1.00 −2.11 0.69 | 0.14 | 0.00 |
| O51 | 2.47 | −2.03 0.46 1.33 | 0.18 | 0.00 |
| O35 | 2.52 | −0.14 −0.85 −2.37 | 0.22 | 0.00 |
| O39 | 2.61 | −1.24 1.67 −1.58 | 0.19 | 0.00 |
| O18 | 2.63 | 1.44 0.84 2.04 | 0.24 | 0.00 |
| O6 | 3.15 | 2.16 2.17 −0.75 | 0.05 | 0.00 |
| Au115 | 3.41 | 2.32 −2.17 1.24 | 0.13 | 0.00 |
| Ag102 | 3.59 | −3.31 −1.29 0.52 | 0.14 | 0.00 |
| Au117 | 3.65 | 3.09 −0.95 −1.69 | 0.12 | 0.00 |
| V80 | 3.67 | −0.52 −3.62 0.25 | 0.03 | 0.01 |
| Ag103 | 3.71 | −2.54 0.09 −2.71 | 0.07 | 0.00 |
| V93 | 3.75 | −2.60 1.88 1.95 | 0.09 | 0.01 |
| V88 | 3.76 | 0.34 −2.35 −2.92 | 0.06 | 0.01 |
| V87 | 4.81 | −2.42 −3.52 −2.19 | 0.01 | 0.10 |
| V98 | 6.28 | 2.04 −0.32 5.93 | 0.05 | 0.83 |
| V86 | 6.90 | 4.65 3.59 −3.63 | 0.09 | 0.81 |
| V99 | 7.20 | −2.80 6.25 −2.21 | 0.03 | 0.10 |

VASP's levels round the last filled one were these, in eV.

```
 spin component 1
 k-point     1 :       0.2300   -0.2720    0.2500
  band No.  band energies     occupation
    472       1.9354      1.00000
    473       1.9838      1.00000
    474       2.1077      1.00000
    475       2.1470      1.00000
    476       3.3460      1.00000
    477       3.3973      1.00000
    478       3.7885      0.00000
    479       3.8213      0.00000
    480       3.8479      0.00000
    481       3.8812      0.00000
    482       3.8879      0.00000
    483       3.9318      0.00000
 spin component 2
 k-point     1 :       0.2300   -0.2720    0.2500
  band No.  band energies     occupation
    470       1.8821      1.00000
    471       1.9569      1.00000
    472       1.9852      1.00000
    473       2.0521      1.00000
    474       2.1146      1.00000
    475       2.1489      1.00000
    476       3.8087      0.00000
    477       3.8586      0.00000
    478       3.8719      0.00000
    479       3.9094      0.00000
    480       3.9176      0.00000
    481       3.9689      0.00000
```

The mean potential at the atoms differs from the perfect cell's so that −0.012 eV is added to each, and the perfect cell's highest filled level, 2.193 eV, is taken away. The shares are from VASP's projections on the atoms.

| Spin | Band | Level (eV) | Filling | Atoms spanned | Largest shares |
|---|---|---|---|---|---|
| up | 476 | 1.14 | 1.00 | 2.9 | V98 57%, O70 8%, V99 6% |
| up | 477 | 1.19 | 1.00 | 2.9 | V86 57%, O34 8%, V87 6% |
| up | 478 | 1.58 | 0.00 | 16.3 | V88 15%, V84 12%, V80 9% |
| down | 475 | −0.06 | 1.00 | 9.9 | Au110 28%, Au114 12%, Ag108 6% |
| down | 476 | 1.60 | 0.00 | 14.5 | V88 16%, V84 12%, V80 11% |

An extra carrier sits on V86, 6.9 Å away, so this state is a polaron at a distance from the defect, and a nearer ion might bind it more strongly.

VASP's potentials at the atoms were these, in eV.

```
       1 -76.2954       2 -76.1287       3 -76.2866       4 -76.7128       5 -76.0176
       6 -76.3130       7 -76.3143       8 -75.9968       9 -76.5559      10 -76.5366
      11 -76.5919      12 -76.4145      13 -76.2976      14 -76.1338      15 -76.6076
      16 -76.8589      17 -76.2327      18 -76.3208      19 -76.2344      20 -76.4054
      21 -76.6160      22 -76.5030      23 -76.5685      24 -76.5288      25 -76.3608
      26 -76.3389      27 -76.2723      28 -76.8045      29 -76.0958      30 -76.4829
      31 -76.3241      32 -75.9362      33 -76.5577      34 -75.8400      35 -76.5458
      36 -76.6416      37 -76.2796      38 -76.1386      39 -76.4031      40 -76.7059
      41 -76.0770      42 -76.3663      43 -76.3779      44 -76.0730      45 -76.5533
      46 -76.5594      47 -76.5201      48 -76.4056      49 -76.3137      50 -76.1849
      51 -76.6726      52 -76.8878      53 -76.2655      54 -76.2723      55 -76.2178
      56 -76.4450      57 -76.6208      58 -76.6246      59 -76.6032      60 -76.5268
      61 -76.2969      62 -76.3287      63 -76.2432      64 -76.8052      65 -76.0015
      66 -76.5154      67 -76.3241      68 -75.9387      69 -76.5527      70 -75.8475
      71 -76.4936      72 -76.6775      73 -12.7066      74 -12.7328      75 -12.7177
      76 -12.7356      77 -56.7057      78 -56.7962      79 -56.7723      80 -57.0234
      81 -56.9945      82 -56.7872      83 -56.7436      84 -57.0101      85 -56.5974
      86 -55.9402      87 -56.8929      88 -57.0735      89 -56.8187      90 -56.8154
      91 -56.7679      92 -56.9905      93 -57.0281      94 -56.7258      95 -56.8158
      96 -57.0338      97 -56.5980      98 -55.9775      99 -56.8880     100 -57.0096
     101 -79.1305     102 -79.3037     103 -79.2267     104 -79.7629     105 -79.1449
     106 -79.2927     107 -79.2267     108 -79.7398     109 -79.5594     110 -74.8525
     111 -75.2759     112 -75.2930     113 -75.4022     114 -74.8757     115 -75.1889
     116 -75.2584     117 -75.3673     118 -91.6357     119 -91.6300     120 -91.6269
```

The point-charge model gives +0.428 eV for the images. Beyond 5.82 Å the 62 far atoms' potentials differ from the model's by −0.102 V, with a scatter of 0.260 V. So E_corr = 0.428 − (−2)(−0.102) = +0.224 eV.

E_defect − E_perfect = −1744.3948 − (−1785.1356) = 40.741 eV.

With the second sampling of k the same atoms gave this.

```
   1 F= -.17443887E+04 E0= -.17443887E+04  d E =-.362652E-13  mag=     2.0000
```

There the difference is −1744.3887 − (−1785.1307) = 40.742 eV. The error bar is √(0.001² + 0.520² + 0.001²), which is rounded to 0.52 eV.

Against the pure elements, with E_F = 0, E_f = 40.741 + (0.224) + (−52.815) − (−21.035) + (−2)(1.759) = 5.67 ± 0.52 eV. It becomes 5.67 + (−1.46) − (−0.32) = 4.53 eV when fixed by the rival phases.

##### Its transition levels

Its lowest states cross where E_F = (3.62 − (1.71))/1 = 1.91 eV, from 0 to −1 and E_F = (5.67 − (3.62))/1 = 2.04 eV, from −1 to −2.

#### The Ag-on-V antisite, on site V6

##### Charge 0

VASP printed this energy after each step of the relaxation, in eV, and then these last iterations.

```
   1 F= -.17811156E+04 E0= -.17811156E+04  d E =-.774567E-12  mag=    -0.0003
   1 F= -.17821690E+04 E0= -.17821690E+04  d E =-.178217E+04  mag=     0.0000
   2 F= -.17826689E+04 E0= -.17826689E+04  d E =-.178267E+04  mag=     0.0000
   3 F= -.17827046E+04 E0= -.17827046E+04  d E =-.178270E+04  mag=    -0.0000
   4 F= -.17829611E+04 E0= -.17829611E+04  d E =-.178296E+04  mag=    -0.0000
   5 F= -.17829668E+04 E0= -.17829668E+04  d E =-.178297E+04  mag=    -0.0000
   6 F= -.17830300E+04 E0= -.17830300E+04  d E =-.178303E+04  mag=     0.0000
   7 F= -.17830199E+04 E0= -.17830199E+04  d E =-.178302E+04  mag=     0.0000
   8 F= -.17830418E+04 E0= -.17830418E+04  d E =-.178304E+04  mag=    -0.0000
   9 F= -.17830387E+04 E0= -.17830387E+04  d E =-.178304E+04  mag=    -0.0000
  10 F= -.17830472E+04 E0= -.17830472E+04  d E =-.178305E+04  mag=    -0.0000
  11 F= -.17830466E+04 E0= -.17830466E+04  d E =-.178305E+04  mag=     0.0000
  12 F= -.17830483E+04 E0= -.17830483E+04  d E =-.178305E+04  mag=    -0.0000
   1 F= -.17830479E+04 E0= -.17830479E+04  d E =-.827917E-37  mag=     0.0000

       N       E                     dE             d eps       ncg     rms          rms(c)
...
DAV:   4    -0.178305535648E+04    0.35806E-01   -0.24625E-01  2832   0.148E+00    0.940E-01
DAV:   5    -0.178305174306E+04    0.36134E-02   -0.14488E-01  2800   0.887E-01    0.656E-01
DAV:   6    -0.178304904698E+04    0.26961E-02   -0.39773E-02  2736   0.428E-01    0.360E-01
DAV:   7    -0.178304823372E+04    0.81326E-03   -0.13237E-02  2752   0.264E-01    0.226E-01
DAV:   8    -0.178304815474E+04    0.78980E-04   -0.51565E-03  2608   0.165E-01    0.184E-01
DAV:   9    -0.178304794119E+04    0.21355E-03   -0.13053E-03  1728   0.952E-02
   1 F= -.17830479E+04 E0= -.17830479E+04  d E =-.827917E-37  mag=     0.0000

  free  energy   TOTEN  =     -1783.04794119 eV
  energy  without entropy=    -1783.04794119  energy(sigma->0) =    -1783.04794119
```

It has 4 holes more than the nominal charges would give. It started from PET-MAD's structure, with the bonds round one or two ions bent to hold the extra charge, slightly shaken. In 14 steps F fell by 1.93 eV, E0 ended at −1783.0479 eV, and the largest force ended at 0.065 eV/Å. The cell's moment is 0.00 μB. The relaxation and the second sampling of k took 69 min of wall time on 16 CPU cores.

Its atoms are O 1 to 72, K 73 to 76, V 77 to 99, Ag 100 to 108, Au 109 to 116 and Tl 117 to 120. These are the relaxed atoms nearest to the defect, and any others that moved far or hold much spin, with the moments that VASP found in their spheres.

| Atom | From the defect (Å) | Offset x, y, z (Å) | Moved (Å) | Moment (μB) |
|---|---|---|---|---|
| Ag104 (the defect's) | 0.00 | 0.00 0.00 0.00 | 0.47 | 0.00 |
| O58 | 2.01 | 0.74 −1.80 −0.52 | 0.23 | 0.00 |
| O53 | 2.03 | 1.44 0.75 −1.22 | 0.15 | 0.00 |
| O54 | 2.04 | −1.95 −0.53 0.24 | 1.08 | 0.00 |
| O14 | 2.16 | −0.07 1.93 0.97 | 0.16 | 0.00 |
| O29 | 2.27 | 0.31 −0.59 2.17 | 0.16 | 0.00 |
| O19 | 2.66 | 2.37 0.56 1.07 | 0.11 | 0.00 |
| K76 | 3.25 | −1.69 2.61 −0.97 | 0.12 | 0.00 |
| V83 | 3.34 | 1.39 2.58 1.61 | 0.13 | 0.00 |
| V90 | 3.41 | 1.24 1.14 −2.97 | 0.09 | 0.00 |
| Au110 | 3.42 | −0.46 −3.17 −1.19 | 0.12 | 0.00 |
| V93 | 3.44 | 3.30 0.81 −0.51 | 0.07 | 0.00 |
| Tl117 | 3.46 | −2.44 −1.00 −2.23 | 0.19 | 0.00 |
| O42 | 3.47 | −0.39 1.19 −3.23 | 0.07 | 0.00 |
| O68 | 5.61 | −4.70 0.29 3.05 | 0.40 | 0.00 |

VASP's levels round the last filled one were these, in eV. The second spin's were the same.

```
 spin component 1
 k-point     1 :       0.2300   -0.2720    0.2500
  band No.  band energies     occupation
    471       1.8469      1.00000
    472       1.8849      1.00000
    473       1.9072      1.00000
    474       2.0128      1.00000
    475       2.1815      1.00000
    476       2.2916      1.00000
    477       2.9321      0.00000
    478       3.3752      0.00000
    479       3.8297      0.00000
    480       3.9138      0.00000
    481       3.9291      0.00000
    482       3.9366      0.00000
```

The mean potential at the atoms differs from the perfect cell's so that −0.030 eV is added to each, and the perfect cell's highest filled level, 2.193 eV, is taken away. The shares are from VASP's projections on the atoms.

| Band | Level (eV) | Filling | Atoms spanned | Largest shares |
|---|---|---|---|---|
| 476 | 0.07 | 1.00 | 11.1 | Au109 18%, O58 16%, Ag101 11% |
| 477 | 0.71 | 0.00 | 7.6 | Ag104 29%, O58 16%, O54 9% |
| 478 | 1.15 | 0.00 | 8.6 | Au113 21%, V81 18%, V96 14% |

E_defect − E_perfect = −1783.0479 − (−1785.1356) = 2.088 eV.

With the second sampling of k the same atoms gave this.

```
   1 F= -.17830542E+04 E0= -.17830542E+04  d E =-.609595E-21  mag=    -0.0000
```

There the difference is −1783.0542 − (−1785.1307) = 2.076 eV. The error bar is √(0.011² + 0.002²), which is rounded to 0.01 eV.

Against the pure elements, with E_F = 0, E_f = 2.088 + (−13.814) − (−21.035) = 9.31 ± 0.01 eV. It becomes 9.31 + (−7.66) − (−0.32) = 1.97 eV when fixed by the rival phases.

##### Charge −1

VASP printed this energy after each step of the relaxation, in eV, and then these last iterations.

```
   1 F= -.17749176E+04 E0= -.17749176E+04  d E =-.255908E-45  mag=     0.9996
   1 F= -.17785117E+04 E0= -.17785117E+04  d E =-.177851E+04  mag=     1.0029
   2 F= -.17789861E+04 E0= -.17789861E+04  d E =-.177899E+04  mag=     1.0140
   3 F= -.17791794E+04 E0= -.17791794E+04  d E =-.177918E+04  mag=     1.1678
   4 F= -.17794976E+04 E0= -.17794976E+04  d E =-.177950E+04  mag=     0.9963
   5 F= -.17798478E+04 E0= -.17798478E+04  d E =-.177985E+04  mag=     1.0013
   6 F= -.17799536E+04 E0= -.17799536E+04  d E =-.177995E+04  mag=     0.9992
   7 F= -.17799063E+04 E0= -.17799063E+04  d E =-.177991E+04  mag=     0.9993
   8 F= -.17801483E+04 E0= -.17801483E+04  d E =-.178015E+04  mag=     0.9997
   9 F= -.17800860E+04 E0= -.17800860E+04  d E =-.178009E+04  mag=     0.9996
  10 F= -.17802007E+04 E0= -.17802007E+04  d E =-.178020E+04  mag=     1.0003
  11 F= -.17801980E+04 E0= -.17801980E+04  d E =-.178020E+04  mag=     0.9996
  12 F= -.17802343E+04 E0= -.17802343E+04  d E =-.178023E+04  mag=     1.0005
  13 F= -.17802333E+04 E0= -.17802333E+04  d E =-.178023E+04  mag=     0.9997
  14 F= -.17802471E+04 E0= -.17802471E+04  d E =-.178025E+04  mag=     0.9993
  15 F= -.17802469E+04 E0= -.17802469E+04  d E =-.178025E+04  mag=     0.9994
  16 F= -.17802538E+04 E0= -.17802538E+04  d E =-.178025E+04  mag=     0.9997
  17 F= -.17802550E+04 E0= -.17802550E+04  d E =-.178025E+04  mag=     1.0003
  18 F= -.17802582E+04 E0= -.17802582E+04  d E =-.178026E+04  mag=     1.0001
   1 F= -.17802585E+04 E0= -.17802585E+04  d E =-.415791E-16  mag=     1.0000

       N       E                     dE             d eps       ncg     rms          rms(c)
...
DAV:   5    -0.178026340393E+04    0.28207E-02   -0.15155E-01  2768   0.887E-01    0.739E-01
DAV:   6    -0.178026048394E+04    0.29200E-02   -0.49802E-02  2752   0.460E-01    0.446E-01
DAV:   7    -0.178025914565E+04    0.13383E-02   -0.19670E-02  2776   0.318E-01    0.260E-01
DAV:   8    -0.178025886952E+04    0.27613E-03   -0.63364E-03  2704   0.183E-01    0.186E-01
DAV:   9    -0.178025861468E+04    0.25485E-03   -0.15546E-03  1824   0.108E-01    0.984E-02
DAV:  10    -0.178025854145E+04    0.73226E-04   -0.90280E-04  1352   0.822E-02
   1 F= -.17802585E+04 E0= -.17802585E+04  d E =-.415791E-16  mag=     1.0000

  free  energy   TOTEN  =     -1780.25854145 eV
  energy  without entropy=    -1780.25854145  energy(sigma->0) =    -1780.25854145
```

It has 3 holes more than the nominal charges would give. It started from the perfect crystal's positions, with the bonds round one or two ions bent to hold the extra charge, slightly shaken. In 20 steps F fell by 5.34 eV, E0 ended at −1780.2585 eV, and the largest force ended at 0.064 eV/Å. The cell's moment is 1.00 μB. The relaxation and the second sampling of k took 150 min of wall time on 16 CPU cores.

Its atoms are O 1 to 72, K 73 to 76, V 77 to 99, Ag 100 to 108, Au 109 to 116 and Tl 117 to 120. These are the relaxed atoms nearest to the defect, and any others that moved far or hold much spin, with the moments that VASP found in their spheres.

| Atom | From the defect (Å) | Offset x, y, z (Å) | Moved (Å) | Moment (μB) |
|---|---|---|---|---|
| Ag104 (the defect's) | 0.00 | 0.00 0.00 0.00 | 0.47 | 0.28 |
| O54 | 2.08 | −2.04 −0.33 0.20 | 1.11 | 0.09 |
| O53 | 2.09 | 1.44 0.87 −1.25 | 0.16 | 0.04 |
| O58 | 2.13 | 0.96 −1.85 −0.43 | 0.27 | 0.31 |
| O29 | 2.24 | 0.32 −0.42 2.18 | 0.15 | 0.01 |
| O14 | 2.44 | −0.06 2.19 1.07 | 0.20 | 0.02 |
| O19 | 2.72 | 2.38 0.72 1.09 | 0.13 | 0.00 |
| K76 | 3.26 | −1.65 2.64 −0.95 | 0.16 | 0.00 |
| Tl117 | 3.31 | −2.34 −0.92 −2.15 | 0.27 | 0.01 |
| Au110 | 3.35 | −0.32 −3.13 −1.15 | 0.11 | 0.05 |
| V93 | 3.46 | 3.28 0.96 −0.51 | 0.07 | 0.00 |
| V90 | 3.46 | 1.25 1.28 −2.97 | 0.08 | 0.00 |
| V83 | 3.51 | 1.41 2.77 1.64 | 0.08 | 0.01 |
| O42 | 3.54 | −0.37 1.34 −3.26 | 0.08 | 0.01 |
| O68 | 5.67 | −4.72 0.45 3.11 | 0.33 | 0.00 |

VASP's levels round the last filled one were these, in eV.

```
 spin component 1
 k-point     1 :       0.2300   -0.2720    0.2500
  band No.  band energies     occupation
    472       1.9554      1.00000
    473       2.0051      1.00000
    474       2.1518      1.00000
    475       2.2139      1.00000
    476       2.5043      1.00000
    477       2.6639      1.00000
    478       3.4030      0.00000
    479       3.8176      0.00000
    480       3.9090      0.00000
    481       3.9281      0.00000
    482       3.9503      0.00000
    483       3.9972      0.00000
 spin component 2
 k-point     1 :       0.2300   -0.2720    0.2500
  band No.  band energies     occupation
    471       1.9284      1.00000
    472       2.0584      1.00000
    473       2.1399      1.00000
    474       2.2158      1.00000
    475       2.3220      1.00000
    476       2.6515      1.00000
    477       3.3413      0.00000
    478       3.4875      0.00000
    479       3.8203      0.00000
    480       3.9098      0.00000
    481       3.9334      0.00000
    482       3.9511      0.00000
```

The mean potential at the atoms differs from the perfect cell's so that −0.048 eV is added to each, and the perfect cell's highest filled level, 2.193 eV, is taken away. The shares are from VASP's projections on the atoms.

| Spin | Band | Level (eV) | Filling | Atoms spanned | Largest shares |
|---|---|---|---|---|---|
| up | 476 | 0.26 | 1.00 | 7.1 | O58 24%, Ag105 18%, Ag101 18% |
| up | 477 | 0.42 | 1.00 | 8 | Ag104 26%, O58 18%, O54 10% |
| up | 478 | 1.16 | 0.00 | 8.2 | V81 21%, Au113 20%, V96 14% |
| down | 476 | 0.41 | 1.00 | 6.8 | O58 25%, Ag105 18%, Ag101 17% |
| down | 477 | 1.10 | 0.00 | 13.1 | Ag104 16%, Au113 12%, O58 11% |
| down | 478 | 1.25 | 0.00 | 11.8 | Ag104 17%, V81 14%, O58 11% |

VASP's potentials at the atoms were these, in eV.

```
       1 -76.1780       2 -75.9950       3 -76.1893       4 -76.5764       5 -76.0436
       6 -76.4278       7 -76.4374       8 -75.8829       9 -76.4546      10 -76.5344
      11 -76.3696      12 -76.3352      13 -76.1166      14 -76.1456      15 -76.6960
      16 -76.7572      17 -76.3349      18 -76.3458      19 -75.9812      20 -76.4944
      21 -76.5550      22 -76.8079      23 -76.4202      24 -76.2925      25 -76.0859
      26 -76.2026      27 -76.1042      28 -76.6640      29 -76.0847      30 -76.4899
      31 -76.1717      32 -75.7573      33 -76.4050      34 -76.5205      35 -76.3375
      36 -76.4733      37 -76.1304      38 -76.0110      39 -76.1694      40 -76.5389
      41 -76.1021      42 -76.0606      43 -76.0330      44 -75.8764      45 -76.4913
      46 -76.3233      47 -76.3457      48 -76.3821      49 -76.2042      50 -76.0662
      51 -76.3864      52 -76.8032      53 -75.9465      54 -75.4820      55 -76.3215
      56 -76.0331      57 -76.4361      58 -75.8266      59 -76.5005      60 -76.4505
      61 -76.1377      62 -76.2843      63 -76.6509      64 -76.6915      65 -76.3408
      66 -76.7861      67 -76.4146      68 -76.3979      69 -76.5339      70 -76.7625
      71 -76.4737      72 -76.5827      73 -12.5828      74 -12.4593      75 -12.5235
      76 -12.7829      77 -56.5960      78 -56.8647      79 -56.6031      80 -56.8616
      81 -57.0593      82 -56.8222      83 -56.6962      84 -56.9185      85 -56.4402
      86 -56.8491      87 -56.8147      88 -56.9097      89 -56.5969      90 -56.5966
      91 -56.6957      92 -56.7837      93 -56.7757      94 -56.6963      95 -56.9108
      96 -57.0418      97 -57.1133      98 -56.8645      99 -56.8708     100 -79.3191
     101 -79.1395     102 -79.1867     103 -79.6925     104 -80.0138     105 -79.0954
     106 -79.3214     107 -79.2278     108 -79.6649     109 -74.7748     110 -75.1114
     111 -75.2835     112 -75.2213     113 -77.0381     114 -75.2424     115 -75.2956
     116 -75.3884     117 -91.2999     118 -91.4490     119 -91.5097     120 -91.5474
```

The point-charge model gives +0.107 eV for the images. Beyond 5.82 Å the 68 far atoms' potentials differ from the model's by −0.047 V, with a scatter of 0.095 V. So E_corr = 0.107 − (−1)(−0.047) = +0.060 eV.

E_defect − E_perfect = −1780.2585 − (−1785.1356) = 4.877 eV.

With the second sampling of k the same atoms gave this.

```
   1 F= -.17802636E+04 E0= -.17802636E+04  d E =-.248044E-23  mag=     1.0000
```

There the difference is −1780.2636 − (−1785.1307) = 4.867 eV. The error bar is √(0.010² + 0.095² + 0.001²), which is rounded to 0.10 eV.

Against the pure elements, with E_F = 0, E_f = 4.877 + (0.060) + (−13.814) − (−21.035) + (−1)(1.759) = 10.40 ± 0.10 eV. It becomes 10.40 + (−7.66) − (−0.32) = 3.06 eV when fixed by the rival phases.

##### Charge −2

VASP printed this energy after each step of the relaxation, in eV, and then these last iterations.

```
   1 F= -.17714296E+04 E0= -.17714296E+04  d E =-.211945E-04  mag=    -0.0003
   1 F= -.17755460E+04 E0= -.17755460E+04  d E =-.177555E+04  mag=    -0.0005
   2 F= -.17757621E+04 E0= -.17757621E+04  d E =-.177576E+04  mag=     0.0000
   3 F= -.17762375E+04 E0= -.17762375E+04  d E =-.177624E+04  mag=     0.0001
   4 F= -.17764591E+04 E0= -.17764591E+04  d E =-.177646E+04  mag=    -0.0000
   5 F= -.17765393E+04 E0= -.17765393E+04  d E =-.177654E+04  mag=     0.0000
   6 F= -.17765507E+04 E0= -.17765507E+04  d E =-.177655E+04  mag=    -0.0000
   7 F= -.17767110E+04 E0= -.17767110E+04  d E =-.177671E+04  mag=    -0.0000
   8 F= -.17768710E+04 E0= -.17768710E+04  d E =-.177687E+04  mag=    -0.0000
   9 F= -.17769011E+04 E0= -.17769011E+04  d E =-.177690E+04  mag=    -0.0000
  10 F= -.17769493E+04 E0= -.17769493E+04  d E =-.177695E+04  mag=    -0.0000
  11 F= -.17769557E+04 E0= -.17769557E+04  d E =-.177696E+04  mag=     0.0000
  12 F= -.17769767E+04 E0= -.17769767E+04  d E =-.177698E+04  mag=    -0.0000
  13 F= -.17769803E+04 E0= -.17769803E+04  d E =-.177698E+04  mag=    -0.0000
  14 F= -.17769893E+04 E0= -.17769893E+04  d E =-.177699E+04  mag=    -0.0000
  15 F= -.17769927E+04 E0= -.17769927E+04  d E =-.177699E+04  mag=     0.0000
  16 F= -.17769975E+04 E0= -.17769975E+04  d E =-.177700E+04  mag=     0.0000
  17 F= -.17769997E+04 E0= -.17769997E+04  d E =-.177700E+04  mag=    -0.0000
  18 F= -.17770023E+04 E0= -.17770023E+04  d E =-.177700E+04  mag=     0.0000
  19 F= -.17770033E+04 E0= -.17770033E+04  d E =-.177700E+04  mag=    -0.0000
   1 F= -.17770047E+04 E0= -.17770047E+04  d E =-.122448E-33  mag=    -0.0000

       N       E                     dE             d eps       ncg     rms          rms(c)
...
DAV:   4    -0.177700929811E+04    0.15231E-01   -0.15602E-01  2912   0.105E+00    0.798E-01
DAV:   5    -0.177700686348E+04    0.24346E-02   -0.83778E-02  2760   0.630E-01    0.464E-01
DAV:   6    -0.177700549915E+04    0.13643E-02   -0.24211E-02  2696   0.334E-01    0.298E-01
DAV:   7    -0.177700486986E+04    0.62929E-03   -0.74387E-03  2696   0.193E-01    0.136E-01
DAV:   8    -0.177700481053E+04    0.59337E-04   -0.24458E-03  2448   0.112E-01    0.117E-01
DAV:   9    -0.177700471583E+04    0.94698E-04   -0.78600E-04  1304   0.762E-02
   1 F= -.17770047E+04 E0= -.17770047E+04  d E =-.122448E-33  mag=    -0.0000

  free  energy   TOTEN  =     -1777.00471583 eV
  energy  without entropy=    -1777.00471583  energy(sigma->0) =    -1777.00471583
```

It has 2 holes more than the nominal charges would give. It started from the perfect crystal's positions, with the bonds round one or two ions bent to hold the extra charge, slightly shaken. In 21 steps F fell by 5.58 eV, E0 ended at −1777.0047 eV, and the largest force ended at 0.065 eV/Å. The cell's moment is 0.00 μB. The relaxation and the second sampling of k took 129 min of wall time on 16 CPU cores.

Its atoms are O 1 to 72, K 73 to 76, V 77 to 99, Ag 100 to 108, Au 109 to 116 and Tl 117 to 120. These are the relaxed atoms nearest to the defect, and any others that moved far or hold much spin, with the moments that VASP found in their spheres.

| Atom | From the defect (Å) | Offset x, y, z (Å) | Moved (Å) | Moment (μB) |
|---|---|---|---|---|
| Ag104 (the defect's) | 0.00 | 0.00 0.00 0.00 | 0.53 | −0.25 |
| O54 | 2.05 | −2.01 −0.36 0.22 | 1.14 | 0.01 |
| O53 | 2.11 | 1.48 0.92 −1.18 | 0.14 | −0.03 |
| O58 | 2.13 | 1.02 −1.83 −0.40 | 0.29 | −0.27 |
| O29 | 2.28 | 0.38 −0.35 2.23 | 0.15 | 0.01 |
| O14 | 2.52 | −0.01 2.26 1.12 | 0.22 | −0.01 |
| O19 | 2.79 | 2.43 0.78 1.13 | 0.15 | 0.00 |
| K76 | 3.24 | −1.60 2.67 −0.91 | 0.15 | 0.00 |
| Tl117 | 3.25 | −2.33 −0.87 −2.09 | 0.29 | 0.01 |
| Au110 | 3.32 | −0.26 −3.12 −1.13 | 0.14 | −0.04 |
| V90 | 3.44 | 1.29 1.32 −2.90 | 0.07 | 0.00 |
| O42 | 3.49 | −0.33 1.39 −3.19 | 0.06 | −0.01 |
| V93 | 3.49 | 3.32 1.00 −0.46 | 0.08 | 0.00 |
| V83 | 3.60 | 1.45 2.82 1.69 | 0.07 | −0.01 |
| Au113 | 3.62 | −3.18 0.21 1.72 | 0.26 | 0.25 |
| V81 | 5.43 | −5.31 1.01 −0.54 | 0.06 | 0.20 |
| V96 | 6.75 | −6.19 −0.25 2.67 | 0.03 | 0.13 |

VASP's levels round the last filled one were these, in eV.

```
 spin component 1
 k-point     1 :       0.2300   -0.2720    0.2500
  band No.  band energies     occupation
    472       2.1409      1.00000
    473       2.1968      1.00000
    474       2.2834      1.00000
    475       2.4459      1.00000
    476       2.7012      1.00000
    477       3.1195      1.00000
    478       3.5076      0.00000
    479       3.8196      0.00000
    480       3.8938      0.00000
    481       3.9299      0.00000
    482       3.9452      0.00000
    483       3.9915      0.00000
 spin component 2
 k-point     1 :       0.2300   -0.2720    0.2500
  band No.  band energies     occupation
    472       2.0554      1.00000
    473       2.1639      1.00000
    474       2.1915      1.00000
    475       2.3374      1.00000
    476       2.5707      1.00000
    477       2.8047      1.00000
    478       3.6345      0.00000
    479       3.8848      0.00000
    480       3.8989      0.00000
    481       3.9486      0.00000
    482       3.9870      0.00000
    483       4.0091      0.00000
```

The mean potential at the atoms differs from the perfect cell's so that −0.075 eV is added to each, and the perfect cell's highest filled level, 2.193 eV, is taken away. The shares are from VASP's projections on the atoms.

| Spin | Band | Level (eV) | Filling | Atoms spanned | Largest shares |
|---|---|---|---|---|---|
| up | 475 | 0.18 | 1.00 | 7.3 | Ag104 27%, O54 21%, Au110 8% |
| up | 476 | 0.43 | 1.00 | 6.8 | O58 26%, Ag105 18%, Ag101 17% |
| up | 477 | 0.85 | 1.00 | 8.9 | Au113 25%, V81 15%, O54 10% |
| up | 478 | 1.24 | 0.00 | 7.4 | Ag104 28%, O58 19%, O54 9% |
| down | 476 | 0.30 | 1.00 | 7 | O58 25%, Ag105 19%, Ag101 17% |
| down | 477 | 0.54 | 1.00 | 7.3 | Ag104 27%, O58 17%, O54 14% |
| down | 478 | 1.37 | 0.00 | 8.5 | Au113 25%, V81 13%, V96 13% |

VASP's potentials at the atoms were these, in eV.

```
       1 -76.1768       2 -75.9612       3 -76.1588       4 -76.5843       5 -76.0169
       6 -76.3662       7 -76.2401       8 -75.8321       9 -76.4411      10 -76.5502
      11 -76.3842      12 -76.2885      13 -76.1270      14 -76.1397      15 -76.3823
      16 -76.7879      17 -76.2635      18 -76.3933      19 -75.9865      20 -76.2726
      21 -76.5480      22 -76.7886      23 -76.4285      24 -76.2680      25 -76.0953
      26 -76.1987      27 -76.1122      28 -76.6839      29 -75.8298      30 -76.2887
      31 -76.1299      32 -75.6844      33 -76.4040      34 -76.4570      35 -76.3345
      36 -76.4593      37 -76.1610      38 -76.0407      39 -76.2010      40 -76.5574
      41 -76.1034      42 -76.0671      43 -76.0484      44 -75.9163      45 -76.5178
      46 -76.3550      47 -76.3473      48 -76.4157      49 -76.2292      50 -76.1148
      51 -76.3959      52 -76.8222      53 -75.9505      54 -75.1229      55 -76.3032
      56 -76.0270      57 -76.4560      58 -75.6746      59 -76.5028      60 -76.4880
      61 -76.1639      62 -76.3181      63 -76.4886      64 -76.7153      65 -76.3003
      66 -76.7715      67 -76.3620      68 -76.2595      69 -76.5435      70 -76.7911
      71 -76.4791      72 -76.6029      73 -12.5750      74 -12.5477      75 -12.5992
      76 -12.7748      77 -56.5557      78 -56.8560      79 -56.5618      80 -56.8911
      81 -56.6593      82 -56.8506      83 -56.6675      84 -56.9402      85 -56.4234
      86 -56.6420      87 -56.7870      88 -56.9315      89 -56.6169      90 -56.6108
      91 -56.7274      92 -56.7695      93 -56.7810      94 -56.7323      95 -56.9304
      96 -56.8045      97 -57.1293      98 -56.8944      99 -56.8810     100 -79.3264
     101 -79.1404     102 -79.2285     103 -79.7026     104 -79.8031     105 -79.0598
     106 -79.2995     107 -79.2534     108 -79.7299     109 -74.8081     110 -75.0349
     111 -75.3314     112 -75.2455     113 -76.1191     114 -75.2818     115 -75.3196
     116 -75.4265     117 -91.1434     118 -91.5265     119 -91.5843     120 -91.5948
```

The point-charge model gives +0.428 eV for the images. Beyond 5.82 Å the 68 far atoms' potentials differ from the model's by −0.079 V, with a scatter of 0.066 V. So E_corr = 0.428 − (−2)(−0.079) = +0.269 eV.

E_defect − E_perfect = −1777.0047 − (−1785.1356) = 8.131 eV.

With the second sampling of k the same atoms gave this.

```
   1 F= -.17770044E+04 E0= -.17770044E+04  d E =-.826452E-33  mag=    -0.0000
```

There the difference is −1777.0044 − (−1785.1307) = 8.126 eV. The error bar is √(0.005² + 0.131² + 0.001²), which is rounded to 0.13 eV.

Against the pure elements, with E_F = 0, E_f = 8.131 + (0.269) + (−13.814) − (−21.035) + (−2)(1.759) = 12.10 ± 0.13 eV. It becomes 12.10 + (−7.66) − (−0.32) = 4.76 eV when fixed by the rival phases.

##### Charge −3, from the atoms of charge −4

VASP printed this energy after each step of the relaxation, in eV, and then these last iterations.

```
   1 F= -.17737164E+04 E0= -.17737164E+04  d E =-.176052E-13  mag=     0.9999
   1 F= -.17737379E+04 E0= -.17737379E+04  d E =-.177374E+04  mag=     1.0000
   2 F= -.17738761E+04 E0= -.17738761E+04  d E =-.177388E+04  mag=     1.0000
   3 F= -.17738784E+04 E0= -.17738784E+04  d E =-.177388E+04  mag=     1.0000
   4 F= -.17739109E+04 E0= -.17739109E+04  d E =-.177391E+04  mag=     1.0000
   5 F= -.17739120E+04 E0= -.17739120E+04  d E =-.177391E+04  mag=     1.0000
   6 F= -.17739203E+04 E0= -.17739203E+04  d E =-.177392E+04  mag=     1.0000
   7 F= -.17739188E+04 E0= -.17739188E+04  d E =-.177392E+04  mag=     1.0000
   8 F= -.17739220E+04 E0= -.17739220E+04  d E =-.177392E+04  mag=     1.0000
   9 F= -.17739205E+04 E0= -.17739205E+04  d E =-.177392E+04  mag=     1.0000
  10 F= -.17739223E+04 E0= -.17739223E+04  d E =-.177392E+04  mag=     1.0000
   1 F= -.17739211E+04 E0= -.17739211E+04  d E =-.330048E-43  mag=     1.0000

       N       E                     dE             d eps       ncg     rms          rms(c)
...
DAV:   7    -0.177392262303E+04    0.30805E-02   -0.36864E-02  2792   0.410E-01    0.372E-01
DAV:   8    -0.177392167556E+04    0.94747E-03   -0.11612E-02  2752   0.254E-01    0.252E-01
DAV:   9    -0.177392133406E+04    0.34150E-03   -0.61272E-03  2656   0.177E-01    0.171E-01
DAV:  10    -0.177392121195E+04    0.12210E-03   -0.39319E-03  2480   0.129E-01    0.139E-01
DAV:  11    -0.177392111201E+04    0.99943E-04   -0.25253E-03  2336   0.109E-01    0.127E-01
DAV:  12    -0.177392107768E+04    0.34325E-04   -0.14350E-03  1768   0.751E-02
   1 F= -.17739211E+04 E0= -.17739211E+04  d E =-.330048E-43  mag=     1.0000

  free  energy   TOTEN  =     -1773.92107768 eV
  energy  without entropy=    -1773.92107768  energy(sigma->0) =    -1773.92107768
```

It has 1 hole more than the nominal charges would give. It started from an earlier relaxed structure of charge −4, whose atoms had ended in other places. In 12 steps F fell by 0.20 eV, E0 ended at −1773.9211 eV, and the largest force ended at 0.046 eV/Å. The cell's moment is 1.00 μB. The relaxation and the second sampling of k took 62 min of wall time on 16 CPU cores.

Its atoms are O 1 to 72, K 73 to 76, V 77 to 99, Ag 100 to 108, Au 109 to 116 and Tl 117 to 120. These are the relaxed atoms nearest to the defect, and any others that moved far or hold much spin, with the moments that VASP found in their spheres.

| Atom | From the defect (Å) | Offset x, y, z (Å) | Moved (Å) | Moment (μB) |
|---|---|---|---|---|
| Ag104 (the defect's) | 0.00 | 0.00 0.00 0.00 | 0.83 | 0.31 |
| O58 | 2.05 | 1.37 −1.53 −0.12 | 0.54 | 0.16 |
| O54 | 2.07 | −1.90 0.81 −0.15 | 0.89 | 0.15 |
| O53 | 2.21 | 1.43 1.36 −1.00 | 0.07 | 0.05 |
| O29 | 2.43 | 0.53 −0.01 2.37 | 0.17 | 0.01 |
| Au113 | 2.78 | −2.27 −0.02 1.60 | 1.05 | 0.06 |
| Au110 | 2.83 | −0.07 −2.70 −0.85 | 0.23 | 0.07 |
| O14 | 3.02 | 0.04 2.71 1.34 | 0.25 | 0.00 |
| O19 | 3.07 | 2.49 1.22 1.30 | 0.14 | 0.00 |
| Tl117 | 3.18 | −2.26 −0.35 −2.22 | 0.05 | 0.00 |
| V90 | 3.49 | 1.30 1.77 −2.72 | 0.03 | 0.01 |
| O42 | 3.56 | −0.32 1.85 −3.03 | 0.04 | 0.00 |
| K76 | 3.65 | −1.42 3.28 −0.72 | 0.05 | 0.00 |
| V93 | 3.65 | 3.33 1.47 −0.29 | 0.11 | 0.01 |
| O30 | 4.16 | −2.14 −0.77 3.48 | 0.49 | 0.00 |
| Ag103 | 4.18 | −1.84 2.52 2.78 | 0.53 | 0.00 |

These pairs are much closer than any of their kind in the perfect crystal: Tl–Ag at 3.18 Å.

VASP's levels round the last filled one were these, in eV.

```
 spin component 1
 k-point     1 :       0.2300   -0.2720    0.2500
  band No.  band energies     occupation
    473       2.0193      1.00000
    474       2.1832      1.00000
    475       2.3481      1.00000
    476       2.5352      1.00000
    477       2.6227      1.00000
    478       2.7661      1.00000
    479       3.8706      0.00000
    480       3.8776      0.00000
    481       3.9166      0.00000
    482       3.9485      0.00000
    483       3.9834      0.00000
    484       4.0201      0.00000
 spin component 2
 k-point     1 :       0.2300   -0.2720    0.2500
  band No.  band energies     occupation
    472       1.9036      1.00000
    473       2.1243      1.00000
    474       2.2027      1.00000
    475       2.4827      1.00000
    476       2.6488      1.00000
    477       2.6993      1.00000
    478       3.3297      0.00000
    479       3.8735      0.00000
    480       3.8805      0.00000
    481       3.9214      0.00000
    482       3.9523      0.00000
    483       3.9876      0.00000
```

The mean potential at the atoms differs from the perfect cell's so that −0.100 eV is added to each, and the perfect cell's highest filled level, 2.193 eV, is taken away. The shares are from VASP's projections on the atoms.

| Spin | Band | Level (eV) | Filling | Atoms spanned | Largest shares |
|---|---|---|---|---|---|
| up | 476 | 0.24 | 1.00 | 5.8 | O54 36%, Au113 14%, Ag104 9% |
| up | 477 | 0.33 | 1.00 | 7.8 | O58 21%, Ag105 20%, Ag101 18% |
| up | 478 | 0.47 | 1.00 | 7.2 | Ag104 29%, O58 14%, O54 11% |
| up | 479 | 1.58 | 0.00 | 14.3 | V97 13%, V86 13%, V78 12% |
| down | 475 | 0.19 | 1.00 | 10.1 | O54 18%, Ag105 15%, O58 12% |
| down | 476 | 0.36 | 1.00 | 6.6 | O54 32%, Ag104 12%, Au113 11% |
| down | 477 | 0.41 | 1.00 | 8.4 | O58 21%, Ag105 18%, Ag101 16% |
| down | 478 | 1.04 | 0.00 | 6.2 | Ag104 34%, O58 12%, O54 11% |

VASP's potentials at the atoms were these, in eV.

```
       1 -76.1673       2 -75.9393       3 -76.1957       4 -76.6101       5 -76.0660
       6 -76.3435       7 -76.1731       8 -75.8524       9 -76.3937      10 -76.5915
      11 -76.4030      12 -76.2451      13 -76.1428      14 -76.0298      15 -76.0874
      16 -76.8204      17 -76.1926      18 -76.3906      19 -76.0204      20 -75.7818
      21 -76.4565      22 -76.7358      23 -76.4630      24 -76.1607      25 -76.1197
      26 -76.1745      27 -76.1646      28 -76.6996      29 -75.7989      30 -76.3633
      31 -76.1751      32 -75.6816      33 -76.4005      34 -76.5946      35 -76.3254
      36 -76.5026      37 -76.1694      38 -76.0597      39 -76.2259      40 -76.5923
      41 -76.0642      42 -76.0655      43 -76.1065      44 -75.9521      45 -76.5159
      46 -76.3699      47 -76.3994      48 -76.3913      49 -76.1900      50 -76.1225
      51 -76.4224      52 -76.8231      53 -75.8573      54 -75.0743      55 -76.2074
      56 -76.0244      57 -76.4550      58 -75.6527      59 -76.3776      60 -76.5359
      61 -76.1476      62 -76.3101      63 -76.2490      64 -76.6953      65 -76.2234
      66 -76.7150      67 -76.3199      68 -75.9127      69 -76.5023      70 -76.8041
      71 -76.4180      72 -76.5857      73 -12.5868      74 -12.6990      75 -12.6453
      76 -12.3156      77 -56.5875      78 -56.9048      79 -56.5114      80 -56.8991
      81 -56.4553      82 -56.8634      83 -56.5446      84 -56.9741      85 -56.4472
      86 -56.8592      87 -56.7656      88 -56.9420      89 -56.6520      90 -56.5902
      91 -56.7383      92 -56.8223      93 -56.8053      94 -56.7633      95 -56.9654
      96 -56.6137      97 -57.1260      98 -56.8881      99 -56.8863     100 -79.2799
     101 -79.1354     102 -79.2525     103 -79.4112     104 -80.1981     105 -79.0540
     106 -79.2445     107 -79.3299     108 -79.7904     109 -74.8338     110 -75.2254
     111 -75.3551     112 -75.2421     113 -75.0436     114 -75.2920     115 -75.3963
     116 -75.4287     117 -91.1018     118 -91.6195     119 -91.6508     120 -91.5672
```

The point-charge model gives +0.963 eV for the images. Beyond 5.82 Å the 65 far atoms' potentials differ from the model's by −0.122 V, with a scatter of 0.069 V. So E_corr = 0.963 − (−3)(−0.122) = +0.596 eV.

E_defect − E_perfect = −1773.9211 − (−1785.1356) = 11.215 eV.

With the second sampling of k the same atoms gave this.

```
   1 F= -.17739209E+04 E0= -.17739209E+04  d E =-.299240E-11  mag=     1.0000
```

There the difference is −1773.9209 − (−1785.1307) = 11.210 eV. The error bar is √(0.005² + 0.207² + 0.002²), which is rounded to 0.21 eV.

Against the pure elements, with E_F = 0, E_f = 11.215 + (0.596) + (−13.814) − (−21.035) + (−3)(1.759) = 13.75 ± 0.21 eV. It becomes 13.75 + (−7.66) − (−0.32) = 6.41 eV when fixed by the rival phases.

##### Charge −3, another start

VASP printed this energy after each step of the relaxation, in eV, and then these last iterations.

```
   1 F= -.17678188E+04 E0= -.17678186E+04  d E =-.513513E-03  mag=    -0.9051
   1 F= -.17718579E+04 E0= -.17718535E+04  d E =-.177186E+04  mag=    -1.0010
   2 F= -.17727082E+04 E0= -.17727082E+04  d E =-.177271E+04  mag=    -0.9990
   3 F= -.17729955E+04 E0= -.17729955E+04  d E =-.177300E+04  mag=    -1.0027
   4 F= -.17730765E+04 E0= -.17730765E+04  d E =-.177308E+04  mag=    -0.9980
   5 F= -.17732181E+04 E0= -.17732181E+04  d E =-.177322E+04  mag=    -0.9992
   6 F= -.17732595E+04 E0= -.17732595E+04  d E =-.177326E+04  mag=    -1.0001
   7 F= -.17733160E+04 E0= -.17733160E+04  d E =-.177332E+04  mag=    -1.0001
   8 F= -.17733667E+04 E0= -.17733667E+04  d E =-.177337E+04  mag=    -1.0000
   9 F= -.17733344E+04 E0= -.17733344E+04  d E =-.177333E+04  mag=    -1.0002
  10 F= -.17734761E+04 E0= -.17734761E+04  d E =-.177348E+04  mag=    -0.9999
  11 F= -.17735608E+04 E0= -.17735608E+04  d E =-.177356E+04  mag=    -0.9999
  12 F= -.17735758E+04 E0= -.17735758E+04  d E =-.177358E+04  mag=    -1.0000
  13 F= -.17736017E+04 E0= -.17736017E+04  d E =-.177360E+04  mag=    -1.0001
  14 F= -.17736526E+04 E0= -.17736526E+04  d E =-.177365E+04  mag=    -1.0001
  15 F= -.17736572E+04 E0= -.17736572E+04  d E =-.177366E+04  mag=    -1.0000
  16 F= -.17736775E+04 E0= -.17736775E+04  d E =-.177368E+04  mag=    -1.0000
  17 F= -.17736795E+04 E0= -.17736795E+04  d E =-.177368E+04  mag=    -1.0001
  18 F= -.17736857E+04 E0= -.17736857E+04  d E =-.177369E+04  mag=    -1.0000
  19 F= -.17736864E+04 E0= -.17736864E+04  d E =-.177369E+04  mag=    -1.0000
  20 F= -.17736894E+04 E0= -.17736894E+04  d E =-.177369E+04  mag=    -1.0000
  21 F= -.17736902E+04 E0= -.17736902E+04  d E =-.177369E+04  mag=    -1.0000
   1 F= -.17736921E+04 E0= -.17736921E+04  d E =-.145561E-46  mag=    -1.0000

       N       E                     dE             d eps       ncg     rms          rms(c)
...
DAV:   4    -0.177369866332E+04    0.18238E-01   -0.20748E-01  2736   0.126E+00    0.760E-01
DAV:   5    -0.177369427081E+04    0.43925E-02   -0.80081E-02  2736   0.669E-01    0.511E-01
DAV:   6    -0.177369288398E+04    0.13868E-02   -0.27567E-02  2688   0.333E-01    0.306E-01
DAV:   7    -0.177369240182E+04    0.48216E-03   -0.88761E-03  2704   0.212E-01    0.208E-01
DAV:   8    -0.177369221925E+04    0.18258E-03   -0.40429E-03  2448   0.139E-01    0.155E-01
DAV:   9    -0.177369208746E+04    0.13179E-03   -0.10871E-03  1240   0.871E-02
   1 F= -.17736921E+04 E0= -.17736921E+04  d E =-.145561E-46  mag=    -1.0000

  free  energy   TOTEN  =     -1773.69208746 eV
  energy  without entropy=    -1773.69208746  energy(sigma->0) =    -1773.69208746
```

It has 1 hole more than the nominal charges would give. It started from the perfect crystal's positions, with the bonds round one or two ions bent to hold the extra charge, slightly shaken. In 23 steps F fell by 5.87 eV, E0 ended at −1773.6921 eV, and the largest force ended at 0.066 eV/Å. The cell's moment is −1.00 μB. The relaxation and the second sampling of k took 111 min of wall time on 16 CPU cores.

Its atoms are O 1 to 72, K 73 to 76, V 77 to 99, Ag 100 to 108, Au 109 to 116 and Tl 117 to 120. These are the relaxed atoms nearest to the defect, and any others that moved far or hold much spin, with the moments that VASP found in their spheres.

| Atom | From the defect (Å) | Offset x, y, z (Å) | Moved (Å) | Moment (μB) |
|---|---|---|---|---|
| Ag104 (the defect's) | 0.00 | 0.00 0.00 0.00 | 0.56 | −0.27 |
| O54 | 2.08 | −2.05 −0.33 0.18 | 1.24 | −0.20 |
| O58 | 2.14 | 1.05 −1.82 −0.42 | 0.26 | −0.26 |
| O53 | 2.15 | 1.49 0.93 −1.24 | 0.08 | −0.02 |
| O29 | 2.28 | 0.51 −0.41 2.19 | 0.20 | 0.00 |
| O14 | 2.48 | 0.06 2.24 1.06 | 0.20 | −0.01 |
| O19 | 2.82 | 2.50 0.79 1.06 | 0.15 | 0.00 |
| Tl117 | 3.19 | −2.24 −0.85 −2.11 | 0.34 | 0.00 |
| K76 | 3.25 | −1.46 2.74 −0.98 | 0.08 | 0.00 |
| Au110 | 3.33 | −0.21 −3.12 −1.16 | 0.14 | −0.04 |
| V90 | 3.51 | 1.34 1.32 −2.96 | 0.05 | 0.00 |
| V93 | 3.54 | 3.35 1.01 −0.53 | 0.11 | 0.00 |
| O42 | 3.57 | −0.29 1.42 −3.26 | 0.04 | −0.01 |
| V83 | 3.60 | 1.52 2.83 1.62 | 0.08 | −0.01 |
| Au113 | 3.68 | −3.26 −0.02 1.71 | 0.54 | −0.04 |
| Ag103 | 3.80 | −1.73 2.17 2.60 | 0.39 | 0.00 |
| O30 | 4.06 | −1.92 −1.29 3.33 | 0.62 | 0.00 |
| O20 | 4.30 | −3.85 1.92 0.07 | 0.31 | 0.00 |

These pairs are much closer than any of their kind in the perfect crystal: Tl–Ag at 3.19 Å.

VASP's levels round the last filled one were these, in eV.

```
 spin component 1
 k-point     1 :       0.2300   -0.2720    0.2500
  band No.  band energies     occupation
    472       2.1651      1.00000
    473       2.1903      1.00000
    474       2.6217      1.00000
    475       2.7051      1.00000
    476       2.7359      1.00000
    477       2.9138      1.00000
    478       3.5822      0.00000
    479       3.8251      0.00000
    480       3.8629      0.00000
    481       3.9271      0.00000
    482       3.9661      0.00000
    483       3.9897      0.00000
 spin component 2
 k-point     1 :       0.2300   -0.2720    0.2500
  band No.  band energies     occupation
    473       2.1791      1.00000
    474       2.3110      1.00000
    475       2.5064      1.00000
    476       2.5969      1.00000
    477       2.8276      1.00000
    478       2.8832      1.00000
    479       3.8228      0.00000
    480       3.8615      0.00000
    481       3.9261      0.00000
    482       3.9643      0.00000
    483       3.9889      0.00000
    484       4.0432      0.00000
```

The mean potential at the atoms differs from the perfect cell's so that −0.097 eV is added to each, and the perfect cell's highest filled level, 2.193 eV, is taken away. The shares are from VASP's projections on the atoms.

| Spin | Band | Level (eV) | Filling | Atoms spanned | Largest shares |
|---|---|---|---|---|---|
| up | 474 | 0.33 | 1.00 | 4 | O54 40%, Au113 22%, Ag104 18% |
| up | 475 | 0.42 | 1.00 | 10.1 | O58 16%, Ag101 15%, O54 13% |
| up | 476 | 0.45 | 1.00 | 9.1 | O58 20%, Ag105 18%, Ag104 12% |
| up | 477 | 0.62 | 1.00 | 4.8 | Au113 43%, O54 9%, O30 7% |
| up | 478 | 1.29 | 0.00 | 6.8 | Ag104 28%, O58 19%, O54 15% |
| down | 475 | 0.22 | 1.00 | 5.5 | O54 31%, Ag104 22%, Au113 18% |
| down | 476 | 0.31 | 1.00 | 7.2 | O58 25%, Ag105 18%, Ag101 16% |
| down | 477 | 0.54 | 1.00 | 9.2 | Ag104 21%, O58 15%, O54 14% |
| down | 478 | 0.59 | 1.00 | 5.2 | Au113 40%, Ag104 10%, O54 9% |
| down | 479 | 1.53 | 0.00 | 7.5 | V97 33%, V96 9%, V82 9% |

VASP's potentials at the atoms were these, in eV.

```
       1 -76.1619       2 -75.9178       3 -76.1799       4 -76.5721       5 -76.0869
       6 -76.3024       7 -76.2067       8 -75.7715       9 -76.3859      10 -76.6203
      11 -76.3358      12 -76.2573      13 -76.1482      14 -76.1833      15 -76.1730
      16 -76.8232      17 -76.2909      18 -76.4362      19 -76.0232      20 -75.9327
      21 -76.4973      22 -76.7824      23 -76.4433      24 -76.3004      25 -76.0847
      26 -76.1050      27 -76.1347      28 -76.7113      29 -75.4834      30 -75.8651
      31 -76.1109      32 -75.6160      33 -76.3866      34 -76.4377      35 -76.3192
      36 -76.3523      37 -76.1987      38 -76.0950      39 -76.2662      40 -76.5918
      41 -76.1173      42 -76.0727      43 -76.1053      44 -75.9726      45 -76.5839
      46 -76.3873      47 -76.4022      48 -76.4608      49 -76.2198      50 -76.1235
      51 -76.4147      52 -76.8159      53 -75.9132      54 -74.8986      55 -76.3150
      56 -76.0340      57 -76.4744      58 -75.5703      59 -76.3829      60 -76.4612
      61 -76.2104      62 -76.3610      63 -76.5343      64 -76.7216      65 -76.3247
      66 -76.7887      67 -76.3942      68 -76.3827      69 -76.5573      70 -76.8401
      71 -76.5469      72 -76.6475      73 -12.5239      74 -12.6629      75 -12.7039
      76 -12.7532      77 -56.5340      78 -56.8525      79 -56.5298      80 -56.8987
      81 -56.5340      82 -56.8886      83 -56.6870      84 -56.9464      85 -56.4298
      86 -56.2344      87 -56.6553      88 -56.9553      89 -56.6671      90 -56.6099
      91 -56.7806      92 -56.7988      93 -56.7917      94 -56.7344      95 -56.9573
      96 -56.8639      97 -57.1674      98 -56.9206      99 -56.8964     100 -79.4210
     101 -79.1349     102 -79.2571     103 -79.4864     104 -79.6149     105 -78.9975
     106 -79.2834     107 -79.2691     108 -79.7725     109 -74.8480     110 -75.0145
     111 -75.3800     112 -75.2319     113 -74.6320     114 -75.3403     115 -75.3337
     116 -75.4525     117 -91.0485     118 -91.5731     119 -91.6399     120 -91.6391
```

The point-charge model gives +0.963 eV for the images. Beyond 5.82 Å the 69 far atoms' potentials differ from the model's by −0.097 V, with a scatter of 0.090 V. So E_corr = 0.963 − (−3)(−0.097) = +0.673 eV.

E_defect − E_perfect = −1773.6921 − (−1785.1356) = 11.444 eV.

With the second sampling of k the same atoms gave this.

```
   1 F= -.17736915E+04 E0= -.17736915E+04  d E =-.501838E-13  mag=    -0.9986
```

There the difference is −1773.6915 − (−1785.1307) = 11.439 eV. The error bar is √(0.004² + 0.269² + 0.003²), which is rounded to 0.27 eV.

Against the pure elements, with E_F = 0, E_f = 11.444 + (0.673) + (−13.814) − (−21.035) + (−3)(1.759) = 14.06 ± 0.27 eV. It becomes 14.06 + (−7.66) − (−0.32) = 6.72 eV when fixed by the rival phases. The first start shown for this charge has a formation energy lower by 0.306 eV, and that one counts.

##### Charge −4

VASP printed this energy after each step of the relaxation, in eV, and then these last iterations.

```
   1 F= -.17634493E+04 E0= -.17634406E+04  d E =-.174895E-01
   1 F= -.17677887E+04 E0= -.17677779E+04  d E =-.176779E+04
   2 F= -.17686161E+04 E0= -.17686090E+04  d E =-.176862E+04
   3 F= -.17691255E+04 E0= -.17691240E+04  d E =-.176913E+04
   4 F= -.17694231E+04 E0= -.17694231E+04  d E =-.176942E+04
   5 F= -.17694255E+04 E0= -.17694255E+04  d E =-.176943E+04
   6 F= -.17696784E+04 E0= -.17696784E+04  d E =-.176968E+04
   7 F= -.17695668E+04 E0= -.17695668E+04  d E =-.176957E+04
   8 F= -.17697981E+04 E0= -.17697981E+04  d E =-.176980E+04
   9 F= -.17698084E+04 E0= -.17698084E+04  d E =-.176981E+04
  10 F= -.17698854E+04 E0= -.17698854E+04  d E =-.176989E+04
  11 F= -.17699052E+04 E0= -.17699052E+04  d E =-.176991E+04
  12 F= -.17699496E+04 E0= -.17699496E+04  d E =-.176995E+04
  13 F= -.17699546E+04 E0= -.17699546E+04  d E =-.176995E+04
  14 F= -.17700317E+04 E0= -.17700317E+04  d E =-.177003E+04
  15 F= -.17701596E+04 E0= -.17701596E+04  d E =-.177016E+04
  16 F= -.17701501E+04 E0= -.17701501E+04  d E =-.177015E+04
  17 F= -.17703106E+04 E0= -.17703106E+04  d E =-.177031E+04
  18 F= -.17702912E+04 E0= -.17702912E+04  d E =-.177029E+04
  19 F= -.17704450E+04 E0= -.17704450E+04  d E =-.177045E+04
  20 F= -.17703711E+04 E0= -.17703711E+04  d E =-.177037E+04
  21 F= -.17704742E+04 E0= -.17704742E+04  d E =-.177047E+04
  22 F= -.17705024E+04 E0= -.17705024E+04  d E =-.177050E+04
  23 F= -.17705389E+04 E0= -.17705389E+04  d E =-.177054E+04
  24 F= -.17705394E+04 E0= -.17705394E+04  d E =-.177054E+04
  25 F= -.17705508E+04 E0= -.17705508E+04  d E =-.177055E+04
  26 F= -.17705501E+04 E0= -.17705501E+04  d E =-.177055E+04
  27 F= -.17705529E+04 E0= -.17705529E+04  d E =-.177055E+04
   1 F= -.17705525E+04 E0= -.17705525E+04  d E =-.729465E-14

       N       E                     dE             d eps       ncg     rms          rms(c)
...
DAV:   4    -0.177055700121E+04    0.20447E-01   -0.18796E-01  1392   0.120E+00    0.779E-01
DAV:   5    -0.177055433399E+04    0.26672E-02   -0.84972E-02  1360   0.688E-01    0.496E-01
DAV:   6    -0.177055321810E+04    0.11159E-02   -0.26621E-02  1344   0.351E-01    0.331E-01
DAV:   7    -0.177055262175E+04    0.59635E-03   -0.11179E-02  1360   0.230E-01    0.165E-01
DAV:   8    -0.177055259799E+04    0.23761E-04   -0.35197E-03  1248   0.129E-01    0.136E-01
DAV:   9    -0.177055253066E+04    0.67331E-04   -0.76253E-04   648   0.778E-02
   1 F= -.17705525E+04 E0= -.17705525E+04  d E =-.729465E-14

  free  energy   TOTEN  =     -1770.55253066 eV
  energy  without entropy=    -1770.55253066  energy(sigma->0) =    -1770.55253066
```

At this charge every ion could keep its nominal one. It started from the perfect crystal's positions, slightly shaken. In 29 steps F fell by 7.10 eV, E0 ended at −1770.5525 eV, and the largest force ended at 0.074 eV/Å. Its electrons are even in number, and this run had no unpaired spins. The relaxation and the second sampling of k took 86 min of wall time on 16 CPU cores.

Its atoms are O 1 to 72, K 73 to 76, V 77 to 99, Ag 100 to 108, Au 109 to 116 and Tl 117 to 120. These are the relaxed atoms nearest to the defect, and any others that moved far.

| Atom | From the defect (Å) | Offset x, y, z (Å) | Moved (Å) |
|---|---|---|---|
| Ag104 (the defect's) | 0.00 | 0.00 0.00 0.00 | 0.73 |
| O58 | 2.14 | 1.36 −1.64 −0.22 | 0.56 |
| O54 | 2.16 | −2.06 0.58 −0.32 | 1.03 |
| O53 | 2.26 | 1.50 1.29 −1.10 | 0.11 |
| O29 | 2.37 | 0.53 −0.08 2.31 | 0.19 |
| Au113 | 2.76 | −2.33 −0.18 1.47 | 1.08 |
| O14 | 2.89 | 0.04 2.61 1.25 | 0.23 |
| Au110 | 2.97 | −0.06 −2.81 −0.95 | 0.25 |
| O19 | 3.00 | 2.51 1.11 1.22 | 0.13 |
| Tl117 | 3.11 | −2.01 −0.53 −2.31 | 0.27 |
| K76 | 3.50 | −1.46 3.07 −0.82 | 0.10 |
| V90 | 3.54 | 1.33 1.68 −2.81 | 0.06 |
| O42 | 3.56 | −0.30 1.75 −3.09 | 0.03 |
| V93 | 3.61 | 3.32 1.36 −0.39 | 0.11 |
| Ag103 | 3.99 | −1.89 2.33 2.63 | 0.66 |
| O30 | 4.09 | −2.12 −0.84 3.39 | 0.48 |

These pairs are much closer than any of their kind in the perfect crystal: Tl–Ag at 3.11 Å.

VASP's levels round the last filled one were these, in eV.

```
 k-point     1 :       0.2300   -0.2720    0.2500
  band No.  band energies     occupation
    473       2.1602      2.00000
    474       2.4351      2.00000
    475       2.7770      2.00000
    476       2.9159      2.00000
    477       3.0270      2.00000
    478       3.3451      2.00000
    479       3.8513      0.00000
    480       3.8764      0.00000
    481       3.9174      0.00000
    482       3.9342      0.00000
    483       3.9742      0.00000
    484       4.0159      0.00000
```

The mean potential at the atoms differs from the perfect cell's so that −0.107 eV is added to each, and the perfect cell's highest filled level, 2.193 eV, is taken away. The shares are from VASP's projections on the atoms.

| Band | Level (eV) | Filling | Atoms spanned | Largest shares |
|---|---|---|---|---|
| 474 | 0.13 | 1.00 | 7.5 | Ag104 26%, Au113 22%, Au110 8% |
| 475 | 0.48 | 1.00 | 9 | O54 24%, Au113 13%, Tl117 12% |
| 476 | 0.62 | 1.00 | 7.7 | O58 23%, Ag101 19%, Ag105 14% |
| 477 | 0.73 | 1.00 | 6.2 | O54 28%, Ag104 23%, O58 11% |
| 478 | 1.04 | 1.00 | 5.7 | Ag104 36%, O58 14%, O54 10% |
| 479 | 1.55 | 0.00 | 8.1 | V97 25%, V82 22%, V78 6% |

VASP's potentials at the atoms were these, in eV.

```
       1 -76.1907       2 -75.9041       3 -76.1985       4 -76.6266       5 -76.0987
       6 -76.3950       7 -76.1815       8 -75.8680       9 -76.4151      10 -76.6114
      11 -76.4229      12 -76.1849      13 -76.1812      14 -76.0991      15 -76.0285
      16 -76.8561      17 -76.2441      18 -76.4411      19 -76.0277      20 -75.7227
      21 -76.4669      22 -76.7818      23 -76.4743      24 -76.2151      25 -76.1373
      26 -76.1944      27 -76.1683      28 -76.7438      29 -75.8208      30 -76.3232
      31 -76.1804      32 -75.6681      33 -76.4339      34 -76.5556      35 -76.3645
      36 -76.5031      37 -76.1944      38 -76.0914      39 -76.2242      40 -76.5512
      41 -76.0854      42 -75.9953      43 -76.0774      44 -76.0055      45 -76.5451
      46 -76.3471      47 -76.3597      48 -76.4348      49 -76.2036      50 -76.1379
      51 -76.3819      52 -76.8239      53 -75.8426      54 -74.5781      55 -76.2539
      56 -75.9177      57 -76.4848      58 -75.0318      59 -76.3358      60 -76.5425
      61 -76.1590      62 -76.3362      63 -76.2864      64 -76.6769      65 -76.2560
      66 -76.7380      67 -76.3691      68 -75.9618      69 -76.5210      70 -76.8217
      71 -76.3980      72 -76.6329      73 -12.6487      74 -12.7441      75 -12.7177
      76 -12.3708      77 -56.5905      78 -56.9303      79 -56.4184      80 -56.9349
      81 -56.3741      82 -56.9018      83 -56.6017      84 -57.0007      85 -56.4525
      86 -56.7364      87 -56.7668      88 -56.9890      89 -56.6416      90 -56.5184
      91 -56.7718      92 -56.7328      93 -56.7279      94 -56.7692      95 -56.9675
      96 -56.6454      97 -57.1349      98 -56.9090      99 -56.8364     100 -79.3548
     101 -79.0667     102 -79.3025     103 -79.3804     104 -78.8099     105 -78.9899
     106 -79.2720     107 -79.3428     108 -79.8356     109 -74.8601     110 -74.8969
     111 -75.3948     112 -75.2413     113 -74.7367     114 -75.3535     115 -75.4147
     116 -75.4796     117 -90.9851     118 -91.6625     119 -91.7207     120 -91.6469
```

The point-charge model gives +1.712 eV for the images. Beyond 5.82 Å the 66 far atoms' potentials differ from the model's by −0.132 V, with a scatter of 0.089 V. So E_corr = 1.712 − (−4)(−0.132) = +1.183 eV.

E_defect − E_perfect = −1770.5525 − (−1785.1356) = 14.583 eV.

With the second sampling of k the same atoms gave this.

```
   1 F= -.17705469E+04 E0= -.17705469E+04  d E =-.189014E-12
```

There the difference is −1770.5469 − (−1785.1307) = 14.584 eV. The error bar is √(0.001² + 0.356² + 0.001²), which is rounded to 0.36 eV.

Against the pure elements, with E_F = 0, E_f = 14.583 + (1.183) + (−13.814) − (−21.035) + (−4)(1.759) = 15.95 ± 0.36 eV. It becomes 15.95 + (−7.66) − (−0.32) = 8.61 eV when fixed by the rival phases.

##### Charge −4, another start, from the atoms of charge −3

VASP printed this energy after each step of the relaxation, in eV, and then these last iterations.

```
   1 F= -.17699948E+04 E0= -.17699947E+04  d E =-.208892E-03
   1 F= -.17700537E+04 E0= -.17700537E+04  d E =-.177005E+04
   2 F= -.17701170E+04 E0= -.17701170E+04  d E =-.177012E+04
   3 F= -.17701270E+04 E0= -.17701270E+04  d E =-.177013E+04
   4 F= -.17701473E+04 E0= -.17701473E+04  d E =-.177015E+04
   5 F= -.17701478E+04 E0= -.17701478E+04  d E =-.177015E+04
   6 F= -.17701558E+04 E0= -.17701558E+04  d E =-.177016E+04
   7 F= -.17701647E+04 E0= -.17701647E+04  d E =-.177016E+04
   8 F= -.17701765E+04 E0= -.17701765E+04  d E =-.177018E+04
   9 F= -.17701903E+04 E0= -.17701903E+04  d E =-.177019E+04
  10 F= -.17701648E+04 E0= -.17701648E+04  d E =-.177016E+04
  11 F= -.17701944E+04 E0= -.17701944E+04  d E =-.177019E+04
  12 F= -.17701987E+04 E0= -.17701987E+04  d E =-.177020E+04
  13 F= -.17702059E+04 E0= -.17702059E+04  d E =-.177021E+04
  14 F= -.17702084E+04 E0= -.17702084E+04  d E =-.177021E+04
  15 F= -.17702113E+04 E0= -.17702113E+04  d E =-.177021E+04
  16 F= -.17702114E+04 E0= -.17702114E+04  d E =-.177021E+04
  17 F= -.17702129E+04 E0= -.17702129E+04  d E =-.177021E+04
  18 F= -.17702127E+04 E0= -.17702127E+04  d E =-.177021E+04
   1 F= -.17702138E+04 E0= -.17702138E+04  d E =-.311135E-42

       N       E                     dE             d eps       ncg     rms          rms(c)
...
DAV:   4    -0.177021789143E+04    0.24861E-01   -0.18184E-01  1392   0.125E+00    0.697E-01
DAV:   5    -0.177021671576E+04    0.11757E-02   -0.93465E-02  1376   0.713E-01    0.570E-01
DAV:   6    -0.177021461665E+04    0.20991E-02   -0.29506E-02  1344   0.334E-01    0.297E-01
DAV:   7    -0.177021407660E+04    0.54005E-03   -0.10205E-02  1368   0.233E-01    0.203E-01
DAV:   8    -0.177021395116E+04    0.12544E-03   -0.31861E-03  1240   0.132E-01    0.144E-01
DAV:   9    -0.177021377343E+04    0.17773E-03   -0.62790E-04   568   0.760E-02
   1 F= -.17702138E+04 E0= -.17702138E+04  d E =-.311135E-42

  free  energy   TOTEN  =     -1770.21377343 eV
  energy  without entropy=    -1770.21377343  energy(sigma->0) =    -1770.21377343
```

At this charge every ion could keep its nominal one. It started from an earlier relaxed structure of charge −3, whose atoms had ended in other places. In 20 steps F fell by 0.22 eV, E0 ended at −1770.2138 eV, and the largest force ended at 0.026 eV/Å. Its electrons are even in number, and this run had no unpaired spins. The relaxation and the second sampling of k took 45 min of wall time on 16 CPU cores.

Its atoms are O 1 to 72, K 73 to 76, V 77 to 99, Ag 100 to 108, Au 109 to 116 and Tl 117 to 120. These are the relaxed atoms nearest to the defect, and any others that moved far.

| Atom | From the defect (Å) | Offset x, y, z (Å) | Moved (Å) |
|---|---|---|---|
| Ag104 (the defect's) | 0.00 | 0.00 0.00 0.00 | 0.76 |
| O54 | 2.19 | −1.95 −0.95 0.29 | 1.78 |
| O29 | 2.27 | 0.71 −0.32 2.13 | 0.22 |
| O53 | 2.28 | 1.57 1.01 −1.31 | 0.09 |
| O58 | 2.31 | 1.35 −1.82 −0.48 | 0.35 |
| O14 | 2.57 | 0.23 2.35 1.02 | 0.27 |
| Tl117 | 2.96 | −1.98 −0.84 −2.04 | 0.50 |
| O19 | 2.97 | 2.66 0.88 1.00 | 0.18 |
| K76 | 3.28 | −1.19 2.85 −1.08 | 0.06 |
| Au110 | 3.33 | 0.05 −3.11 −1.20 | 0.21 |
| Ag103 | 3.41 | −1.64 1.87 2.32 | 0.82 |
| Au113 | 3.63 | −3.22 −0.32 1.64 | 0.92 |
| V86 | 3.64 | −0.02 −1.28 3.41 | 0.30 |
| V90 | 3.65 | 1.48 1.41 −3.03 | 0.04 |
| O30 | 3.93 | −1.66 −1.14 3.38 | 0.70 |
| O5 | 5.52 | −0.03 −1.60 5.28 | 0.37 |

These pairs are much closer than any of their kind in the perfect crystal: Tl–Ag at 2.96 Å.

VASP's levels round the last filled one were these, in eV.

```
 k-point     1 :       0.2300   -0.2720    0.2500
  band No.  band energies     occupation
    473       2.3512      2.00000
    474       2.6874      2.00000
    475       2.8016      2.00000
    476       2.9256      2.00000
    477       2.9920      2.00000
    478       3.3781      2.00000
    479       3.8177      0.00000
    480       3.8550      0.00000
    481       3.9256      0.00000
    482       3.9566      0.00000
    483       3.9746      0.00000
    484       4.0386      0.00000
```

The mean potential at the atoms differs from the perfect cell's so that −0.100 eV is added to each, and the perfect cell's highest filled level, 2.193 eV, is taken away. The shares are from VASP's projections on the atoms.

| Band | Level (eV) | Filling | Atoms spanned | Largest shares |
|---|---|---|---|---|
| 474 | 0.39 | 1.00 | 5.9 | Au113 33%, O54 20%, Ag104 11% |
| 475 | 0.51 | 1.00 | 8.7 | Ag104 20%, O54 18%, Au113 17% |
| 476 | 0.63 | 1.00 | 4.8 | O54 37%, Au113 18%, Ag104 17% |
| 477 | 0.70 | 1.00 | 6.7 | O58 27%, Ag105 17%, Ag101 17% |
| 478 | 1.08 | 1.00 | 7 | O58 24%, Ag104 24%, O54 11% |
| 479 | 1.52 | 0.00 | 7.8 | V97 30%, V82 16%, V98 5% |

VASP's potentials at the atoms were these, in eV.

```
       1 -76.1792       2 -75.9228       3 -76.2280       4 -76.5950       5 -76.1254
       6 -76.3742       7 -76.2097       8 -75.8009       9 -76.4081      10 -76.6079
      11 -76.3586      12 -76.2038      13 -76.1561      14 -76.1926      15 -76.2441
      16 -76.8365      17 -76.3149      18 -76.4511      19 -76.0697      20 -75.9503
      21 -76.5779      22 -76.8110      23 -76.4454      24 -76.2720      25 -76.0795
      26 -76.0730      27 -76.1405      28 -76.7154      29 -75.5347      30 -75.8661
      31 -76.1807      32 -75.6122      33 -76.3926      34 -76.5089      35 -76.3134
      36 -76.3446      37 -76.2089      38 -76.1217      39 -76.3124      40 -76.5667
      41 -76.0784      42 -75.9910      43 -76.1501      44 -76.0279      45 -76.5870
      46 -76.3337      47 -76.3575      48 -76.5124      49 -76.2443      50 -76.1556
      51 -76.4119      52 -76.7618      53 -75.7957      54 -74.4118      55 -76.3559
      56 -75.9593      57 -76.4763      58 -74.7379      59 -76.4555      60 -76.5259
      61 -76.2350      62 -76.4103      63 -76.5462      64 -76.7051      65 -76.3236
      66 -76.7647      67 -76.4110      68 -76.3609      69 -76.5894      70 -76.8365
      71 -76.5670      72 -76.6807      73 -12.6185      74 -12.7795      75 -12.7062
      76 -12.7983      77 -56.5596      78 -56.8775      79 -56.4511      80 -56.9259
      81 -56.6260      82 -56.9163      83 -56.6584      84 -56.9514      85 -56.4212
      86 -56.1844      87 -56.6169      88 -56.9653      89 -56.7067      90 -56.5287
      91 -56.8116      92 -56.7089      93 -56.7793      94 -56.7593      95 -56.9627
      96 -56.8375      97 -57.1547      98 -56.9556      99 -56.8950     100 -79.4890
     101 -79.0563     102 -79.2902     103 -79.3400     104 -78.7030     105 -78.8534
     106 -79.3302     107 -79.3127     108 -79.8351     109 -74.8874     110 -74.7542
     111 -75.3898     112 -75.2081     113 -74.7735     114 -75.4062     115 -75.3602
     116 -75.4684     117 -90.9308     118 -91.5938     119 -91.7180     120 -91.6781
```

The point-charge model gives +1.712 eV for the images. Beyond 5.82 Å the 66 far atoms' potentials differ from the model's by −0.108 V, with a scatter of 0.099 V. So E_corr = 1.712 − (−4)(−0.108) = +1.279 eV.

E_defect − E_perfect = −1770.2138 − (−1785.1356) = 14.922 eV.

With the second sampling of k the same atoms gave this.

```
   1 F= -.17702134E+04 E0= -.17702134E+04  d E =-.144835E-39
```

There the difference is −1770.2134 − (−1785.1307) = 14.917 eV. The error bar is √(0.005² + 0.397² + 0.001²), which is rounded to 0.40 eV.

Against the pure elements, with E_F = 0, E_f = 14.922 + (1.279) + (−13.814) − (−21.035) + (−4)(1.759) = 16.39 ± 0.40 eV. It becomes 16.39 + (−7.66) − (−0.32) = 9.05 eV when fixed by the rival phases. The first start shown for this charge has a formation energy lower by 0.435 eV, and that one counts.

##### Its transition levels

Its lowest states cross where E_F = (10.40 − (9.31))/1 = 1.09 eV, from 0 to −1, E_F = (13.75 − (10.40))/2 = 1.68 eV, from −1 to −3 and E_F = (15.95 − (13.75))/1 = 2.20 eV, from −3 to −4.

#### The Ag-on-Au antisite, on site Au1

##### Charge +2, started with one Tl oxidised by two

VASP printed this energy after each step of the relaxation, in eV, and then these last iterations.

```
   1 F= -.17553569E+04 E0= -.17553477E+04  d E =-.185534E-01
   1 F= -.17593052E+04 E0= -.17592968E+04  d E =-.175931E+04
   2 F= -.17604778E+04 E0= -.17604750E+04  d E =-.176048E+04
   3 F= -.17605843E+04 E0= -.17605828E+04  d E =-.176058E+04
   4 F= -.17608697E+04 E0= -.17608694E+04  d E =-.176087E+04
   5 F= -.17613108E+04 E0= -.17613108E+04  d E =-.176131E+04
   6 F= -.17612630E+04 E0= -.17612630E+04  d E =-.176126E+04
   7 F= -.17614615E+04 E0= -.17614615E+04  d E =-.176146E+04
   8 F= -.17615395E+04 E0= -.17615395E+04  d E =-.176154E+04
   9 F= -.17612162E+04 E0= -.17612162E+04  d E =-.176122E+04
  10 F= -.17616036E+04 E0= -.17616036E+04  d E =-.176160E+04
  11 F= -.17616502E+04 E0= -.17616502E+04  d E =-.176165E+04
  12 F= -.17616321E+04 E0= -.17616321E+04  d E =-.176163E+04
  13 F= -.17616689E+04 E0= -.17616689E+04  d E =-.176167E+04
  14 F= -.17616245E+04 E0= -.17616245E+04  d E =-.176162E+04
  15 F= -.17616767E+04 E0= -.17616767E+04  d E =-.176168E+04
  16 F= -.17616846E+04 E0= -.17616846E+04  d E =-.176168E+04
  17 F= -.17616904E+04 E0= -.17616904E+04  d E =-.176169E+04
  18 F= -.17616914E+04 E0= -.17616914E+04  d E =-.176169E+04
  19 F= -.17616941E+04 E0= -.17616941E+04  d E =-.176169E+04
   1 F= -.17616945E+04 E0= -.17616945E+04  d E =-.272085E-19

       N       E                     dE             d eps       ncg     rms          rms(c)
...
DAV:   4    -0.176169754782E+04    0.14585E-01   -0.13470E-01  1384   0.107E+00    0.614E-01
DAV:   5    -0.176169554296E+04    0.20049E-02   -0.45209E-02  1368   0.524E-01    0.371E-01
DAV:   6    -0.176169528374E+04    0.25922E-03   -0.21571E-02  1336   0.294E-01    0.294E-01
DAV:   7    -0.176169462324E+04    0.66050E-03   -0.75131E-03  1320   0.201E-01    0.145E-01
DAV:   8    -0.176169452439E+04    0.98851E-04   -0.25366E-03  1152   0.107E-01    0.123E-01
DAV:   9    -0.176169445070E+04    0.73690E-04   -0.42687E-04   536   0.676E-02
   1 F= -.17616945E+04 E0= -.17616945E+04  d E =-.272085E-19

  free  energy   TOTEN  =     -1761.69445070 eV
  energy  without entropy=    -1761.69445070  energy(sigma->0) =    -1761.69445070
```

It started from the atoms of charge 0, with that cation's neighbours drawn in. In 21 steps F fell by 6.34 eV, E0 ended at −1761.6944 eV, and the largest force ended at 0.070 eV/Å. Its electrons are even in number, and this run had no unpaired spins. The relaxation and the second sampling of k took 89 min of wall time on 16 CPU cores.

Its atoms are O 1 to 72, K 73 to 76, V 77 to 100, Ag 101 to 109, Au 110 to 116 and Tl 117 to 120. These are the relaxed atoms nearest to the defect, and any others that moved far.

| Atom | From the defect (Å) | Offset x, y, z (Å) | Moved (Å) |
|---|---|---|---|
| Ag109 (the defect's) | 0.00 | 0.00 0.00 0.00 | 0.09 |
| O30 | 2.20 | 0.95 −1.40 1.40 | 0.22 |
| O20 | 2.21 | −0.87 1.43 −1.44 | 0.13 |
| O68 | 2.40 | −1.76 0.19 1.63 | 0.17 |
| O54 | 2.43 | 1.83 −0.12 −1.60 | 0.28 |
| Ag104 | 2.87 | 1.42 2.19 1.19 | 0.02 |
| V81 | 3.22 | −2.27 0.80 −2.15 | 0.09 |
| O15 | 3.31 | −1.82 −0.69 −2.68 | 0.11 |
| V97 | 3.37 | −3.16 −0.53 1.03 | 0.03 |
| O55 | 3.41 | −3.33 0.40 −0.63 | 0.15 |
| O63 | 3.45 | −2.70 −2.05 0.60 | 0.11 |
| O49 | 3.48 | −2.09 2.71 0.64 | 0.05 |
| V86 | 3.49 | 2.55 −1.53 1.82 | 0.07 |
| O26 | 3.49 | 2.36 0.59 2.50 | 0.19 |
| O17 | 5.32 | −4.51 0.71 −2.74 | 0.31 |
| O31 | 5.44 | 4.70 −0.81 2.63 | 0.32 |
| O18 | 7.12 | −6.99 −0.12 −1.35 | 0.61 |
| O32 | 7.28 | 7.16 0.11 1.29 | 0.64 |
| Au110 | 8.53 | −8.53 0.00 −0.04 | 0.06 |

These pairs are much closer than any of their kind in the perfect crystal: Ag–Ag at 2.87 Å.

VASP's levels round the last filled one were these, in eV.

```
 k-point     1 :       0.2300   -0.2720    0.2500
  band No.  band energies     occupation
    470       1.7217      2.00000
    471       1.7406      2.00000
    472       1.8088      2.00000
    473       1.8402      2.00000
    474       1.8926      2.00000
    475       2.0171      2.00000
    476       2.7902      0.00000
    477       3.6518      0.00000
    478       3.6739      0.00000
    479       3.7636      0.00000
    480       3.8092      0.00000
    481       3.8263      0.00000
```

The mean potential at the atoms differs from the perfect cell's so that +0.057 eV is added to each, and the perfect cell's highest filled level, 2.193 eV, is taken away. The shares are from VASP's projections on the atoms.

| Band | Level (eV) | Filling | Atoms spanned | Largest shares |
|---|---|---|---|---|
| 475 | −0.12 | 1.00 | 7.5 | Ag109 34%, Au111 7%, Au115 6% |
| 476 | 0.65 | 0.00 | 8 | Au110 29%, V93 9%, V98 9% |

The orbital that holds the hole, or part of it, spans 8 atoms and lies near the valence band's edge, so the hole has gone to the band. From this start the defect doesn't localise that carrier, so this isn't counted as a charge state of its own. The carrier is taken as free, which leaves out any weaker binding.

##### Charge 0

VASP printed this energy after each step of the relaxation, in eV, and then these last iterations.

```
   1 F= -.17565192E+04 E0= -.17565192E+04  d E =-.257403E-12
   1 F= -.17562994E+04 E0= -.17562994E+04  d E =-.175630E+04
   2 F= -.17566627E+04 E0= -.17566627E+04  d E =-.175666E+04
   3 F= -.17566712E+04 E0= -.17566712E+04  d E =-.175667E+04
   4 F= -.17566946E+04 E0= -.17566946E+04  d E =-.175669E+04
   5 F= -.17566953E+04 E0= -.17566953E+04  d E =-.175670E+04
   6 F= -.17567002E+04 E0= -.17567002E+04  d E =-.175670E+04
   7 F= -.17567002E+04 E0= -.17567002E+04  d E =-.175670E+04
   8 F= -.17567015E+04 E0= -.17567015E+04  d E =-.175670E+04
   1 F= -.17567014E+04 E0= -.17567014E+04  d E =-.102729E-37
   1 F= -.17567019E+04 E0= -.17567019E+04  d E =-.327556E-37

       N       E                     dE             d eps       ncg     rms          rms(c)
...
DAV:   3    -0.175671173168E+04    0.25362E-01   -0.15840E-01  1440   0.989E-01    0.769E-01
DAV:   4    -0.175670448959E+04    0.72421E-02   -0.67898E-02  1312   0.782E-01    0.464E-01
DAV:   5    -0.175670389555E+04    0.59404E-03   -0.48563E-02  1368   0.479E-01    0.432E-01
DAV:   6    -0.175670220100E+04    0.16945E-02   -0.12561E-02  1344   0.253E-01    0.162E-01
DAV:   7    -0.175670209731E+04    0.10369E-03   -0.53916E-03  1296   0.151E-01    0.156E-01
DAV:   8    -0.175670194928E+04    0.14804E-03   -0.20727E-03  1040   0.111E-01
   1 F= -.17567019E+04 E0= -.17567019E+04  d E =-.327556E-37

  free  energy   TOTEN  =     -1756.70194928 eV
  energy  without entropy=    -1756.70194928  energy(sigma->0) =    -1756.70194928
```

At this charge every ion could keep its nominal one. It started from PET-MAD's structure, slightly shaken. In 11 steps F fell by 0.18 eV, E0 ended at −1756.7019 eV, and the largest force ended at 0.030 eV/Å. Its electrons are even in number, and this run had no unpaired spins. The relaxation and the second sampling of k took 40 min of wall time on 16 CPU cores.

Its atoms are O 1 to 72, K 73 to 76, V 77 to 100, Ag 101 to 109, Au 110 to 116 and Tl 117 to 120. These are the relaxed atoms nearest to the defect, and any others that moved far.

| Atom | From the defect (Å) | Offset x, y, z (Å) | Moved (Å) |
|---|---|---|---|
| Ag109 (the defect's) | 0.00 | 0.00 0.00 0.00 | 0.06 |
| O30 | 2.19 | 0.91 −1.40 1.41 | 0.20 |
| O20 | 2.20 | −0.82 1.46 −1.43 | 0.14 |
| O68 | 2.44 | −1.74 0.16 1.70 | 0.14 |
| O54 | 2.46 | 1.79 −0.15 −1.68 | 0.22 |
| Ag104 | 2.85 | 1.37 2.19 1.19 | 0.01 |
| V81 | 3.17 | −2.20 0.75 −2.16 | 0.05 |
| O15 | 3.26 | −1.67 −0.71 −2.70 | 0.09 |
| O55 | 3.26 | −3.19 0.35 −0.59 | 0.02 |
| V97 | 3.35 | −3.13 −0.55 1.06 | 0.04 |
| O49 | 3.44 | −2.06 2.67 0.66 | 0.01 |
| O26 | 3.44 | 2.19 0.65 2.57 | 0.02 |
| O63 | 3.46 | −2.67 −2.09 0.68 | 0.04 |
| V86 | 3.48 | 2.52 −1.55 1.84 | 0.06 |

These pairs are much closer than any of their kind in the perfect crystal: Ag–Ag at 2.85 Å.

VASP's levels round the last filled one were these, in eV.

```
 k-point     1 :       0.2300   -0.2720    0.2500
  band No.  band energies     occupation
    471       1.7514      2.00000
    472       1.7795      2.00000
    473       1.8095      2.00000
    474       1.8545      2.00000
    475       1.9656      2.00000
    476       2.1854      2.00000
    477       3.7997      0.00000
    478       3.8305      0.00000
    479       3.8649      0.00000
    480       3.8978      0.00000
    481       3.9204      0.00000
    482       3.9455      0.00000
```

The mean potential at the atoms differs from the perfect cell's so that −0.001 eV is added to each, and the perfect cell's highest filled level, 2.193 eV, is taken away. The shares are from VASP's projections on the atoms.

| Band | Level (eV) | Filling | Atoms spanned | Largest shares |
|---|---|---|---|---|
| 476 | −0.01 | 1.00 | 4.2 | Au110 47%, O32 6%, Ag108 6% |
| 477 | 1.61 | 0.00 | 14.1 | V98 18%, V90 13%, V93 9% |

E_defect − E_perfect = −1756.7019 − (−1785.1356) = 28.434 eV.

With the second sampling of k the same atoms gave this.

```
   1 F= -.17566972E+04 E0= -.17566972E+04  d E =-.256747E-45
```

There the difference is −1756.6972 − (−1785.1307) = 28.433 eV. The error bar is √(0.000² + 0.001²), which is rounded to 0.01 eV.

Against the pure elements, with E_F = 0, E_f = 28.434 − (−21.035) + (−50.383) = −0.91 ± 0.01 eV. It becomes −0.91 − (−0.32) + (0.03) = −0.56 eV when fixed by the rival phases.

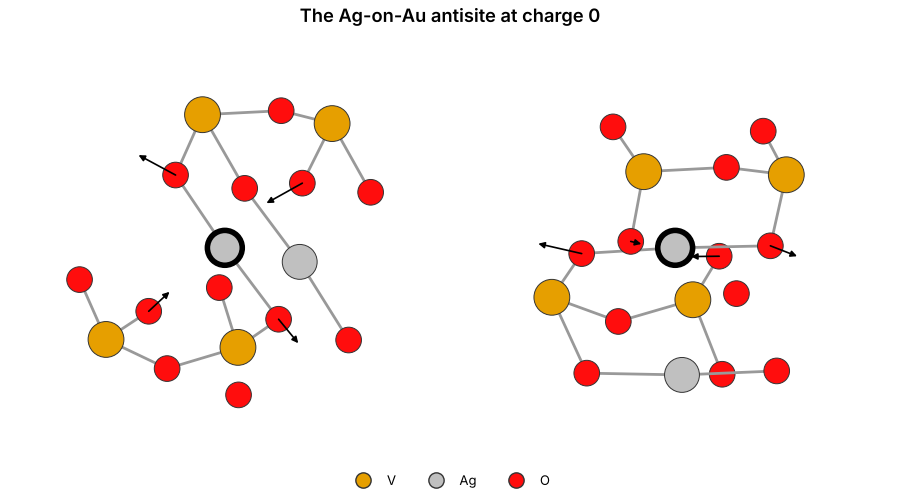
The relaxed atoms within 3.7 Å of the Ag-on-Au antisite at charge 0, in two views. The defect's own atom has a thick black ring. An arrow starts at an atom's new place and shows the move that brought it there, 5 times enlarged, where that is over 0.1 Å.

##### Its transition levels

Only charge 0 counts as a state of its own, so no level is found.

#### The Au vacancy, on site Au1

##### Charge +1, started with one Tl oxidised by two

VASP printed this energy after each step of the relaxation, in eV, and then these last iterations.

```
   1 F= -.17318848E+04 E0= -.17318801E+04  d E =-.946961E-02
   1 F= -.17354945E+04 E0= -.17354939E+04  d E =-.173549E+04
   2 F= -.17368382E+04 E0= -.17368382E+04  d E =-.173684E+04
   3 F= -.17369017E+04 E0= -.17369017E+04  d E =-.173690E+04
   4 F= -.17371194E+04 E0= -.17371194E+04  d E =-.173712E+04
   5 F= -.17371571E+04 E0= -.17371571E+04  d E =-.173716E+04
   6 F= -.17372183E+04 E0= -.17372183E+04  d E =-.173722E+04
   7 F= -.17371776E+04 E0= -.17371776E+04  d E =-.173718E+04
   8 F= -.17372332E+04 E0= -.17372332E+04  d E =-.173723E+04
   9 F= -.17372334E+04 E0= -.17372334E+04  d E =-.173723E+04
  10 F= -.17372449E+04 E0= -.17372449E+04  d E =-.173724E+04
  11 F= -.17372428E+04 E0= -.17372428E+04  d E =-.173724E+04
  12 F= -.17372499E+04 E0= -.17372499E+04  d E =-.173725E+04
  13 F= -.17372459E+04 E0= -.17372459E+04  d E =-.173725E+04
  14 F= -.17372519E+04 E0= -.17372519E+04  d E =-.173725E+04
  15 F= -.17372493E+04 E0= -.17372493E+04  d E =-.173725E+04
  16 F= -.17372539E+04 E0= -.17372539E+04  d E =-.173725E+04
  17 F= -.17372525E+04 E0= -.17372525E+04  d E =-.173725E+04
  18 F= -.17372547E+04 E0= -.17372547E+04  d E =-.173725E+04
   1 F= -.17372541E+04 E0= -.17372541E+04  d E =-.305737E-25

       N       E                     dE             d eps       ncg     rms          rms(c)
...
DAV:   4    -0.173725891742E+04    0.22413E-01   -0.12476E-01  1352   0.115E+00    0.606E-01
DAV:   5    -0.173725762408E+04    0.12933E-02   -0.87317E-02  1360   0.653E-01    0.554E-01
DAV:   6    -0.173725520864E+04    0.24154E-02   -0.20356E-02  1320   0.318E-01    0.278E-01
DAV:   7    -0.173725464289E+04    0.56575E-03   -0.10095E-02  1312   0.220E-01    0.204E-01
DAV:   8    -0.173725430785E+04    0.33504E-03   -0.30278E-03  1216   0.139E-01    0.115E-01
DAV:   9    -0.173725414641E+04    0.16144E-03   -0.10754E-03   768   0.793E-02
   1 F= -.17372541E+04 E0= -.17372541E+04  d E =-.305737E-25

  free  energy   TOTEN  =     -1737.25414641 eV
  energy  without entropy=    -1737.25414641  energy(sigma->0) =    -1737.25414641
```

It started from the atoms of charge 0, with that cation's neighbours drawn in. In 20 steps F fell by 5.37 eV, E0 ended at −1737.2541 eV, and the largest force ended at 0.046 eV/Å. Its electrons are even in number, and this run had no unpaired spins. The relaxation and the second sampling of k took 73 min of wall time on 16 CPU cores.

Its atoms are O 1 to 72, K 73 to 76, V 77 to 100, Ag 101 to 108, Au 109 to 115 and Tl 116 to 119. These are the relaxed atoms nearest to the defect, and any others that moved far.

| Atom | From the defect (Å) | Offset x, y, z (Å) | Moved (Å) |
|---|---|---|---|
| Ag104 | 0.22 | 0.04 0.14 0.17 | 2.62 |
| O20 | 2.16 | −0.90 1.39 −1.38 | 0.14 |
| O30 | 2.25 | 0.90 −1.48 1.44 | 0.22 |
| O54 | 2.36 | 1.79 −0.20 −1.53 | 0.31 |
| O68 | 2.47 | −1.81 0.13 1.67 | 0.17 |
| V81 | 3.19 | −2.29 0.75 −2.09 | 0.10 |
| O15 | 3.29 | −1.84 −0.74 −2.62 | 0.11 |
| V97 | 3.44 | −3.21 −0.59 1.08 | 0.04 |
| O55 | 3.45 | −3.38 0.33 −0.59 | 0.16 |
| O49 | 3.48 | −2.16 2.64 0.69 | 0.08 |
| V86 | 3.49 | 2.49 −1.58 1.87 | 0.06 |
| O26 | 3.51 | 2.36 0.41 2.56 | 0.29 |
| O63 | 3.53 | −2.75 −2.12 0.65 | 0.11 |
| O29 | 3.64 | 3.52 −0.78 0.53 | 0.16 |
| O17 | 5.38 | −4.61 0.64 −2.71 | 0.37 |
| O31 | 5.52 | 4.74 −0.89 2.70 | 0.40 |
| O18 | 7.16 | −7.04 −0.22 −1.31 | 0.61 |
| O32 | 7.27 | 7.14 0.05 1.36 | 0.64 |
| Au109 | 8.56 | −8.56 −0.07 0.01 | 0.07 |

Ag104 has moved to within 0.22 Å of the emptied site, so the defect has ended as Ag on the Au site. Its own old place is the empty one.

VASP's levels round the last filled one were these, in eV.

```
 k-point     1 :       0.2300   -0.2720    0.2500
  band No.  band energies     occupation
    465       1.5708      2.00000
    466       1.5981      2.00000
    467       1.6184      2.00000
    468       1.6783      2.00000
    469       1.7627      2.00000
    470       1.9056      2.00000
    471       2.6561      0.00000
    472       3.5047      0.00000
    473       3.5345      0.00000
    474       3.6168      0.00000
    475       3.6485      0.00000
    476       3.6873      0.00000
```

The mean potential at the atoms differs from the perfect cell's so that +0.185 eV is added to each, and the perfect cell's highest filled level, 2.193 eV, is taken away. The shares are from VASP's projections on the atoms.

| Band | Level (eV) | Filling | Atoms spanned | Largest shares |
|---|---|---|---|---|
| 470 | −0.10 | 1.00 | 6.8 | Ag104 36%, Au110 7%, Au114 5% |
| 471 | 0.65 | 0.00 | 8.1 | Au109 28%, V93 10%, V98 9% |
| 472 | 1.50 | 0.00 | 7.1 | V82 29%, V98 21%, V93 9% |

The orbital that holds the hole, or part of it, spans 8.1 atoms and lies near the valence band's edge, so the hole has gone to the band. From this start the defect doesn't localise that carrier, so this isn't counted as a charge state of its own. The carrier is taken as free, which leaves out any weaker binding.

##### Charge +1, another start

VASP printed this energy after each step of the relaxation, in eV, and then these last iterations.

```
   1 F= -.17345622E+04 E0= -.17345566E+04  d E =-.112047E-01  mag=     1.1233
   1 F= -.17337957E+04 E0= -.17337928E+04  d E =-.173380E+04  mag=     0.0026
   2 F= -.17352542E+04 E0= -.17352526E+04  d E =-.173525E+04  mag=     0.1054
   3 F= -.17361667E+04 E0= -.17361656E+04  d E =-.173617E+04  mag=     0.0055
   4 F= -.17364611E+04 E0= -.17364611E+04  d E =-.173646E+04  mag=    -0.0027
   5 F= -.17363835E+04 E0= -.17363835E+04  d E =-.173638E+04  mag=     0.0024
   6 F= -.17367698E+04 E0= -.17367698E+04  d E =-.173677E+04  mag=    -0.0061
   7 F= -.17368929E+04 E0= -.17368929E+04  d E =-.173689E+04  mag=    -0.0013
   8 F= -.17359169E+04 E0= -.17359169E+04  d E =-.173592E+04  mag=     0.0001
   9 F= -.17369468E+04 E0= -.17369468E+04  d E =-.173695E+04  mag=     0.0008
  10 F= -.17369686E+04 E0= -.17369686E+04  d E =-.173697E+04  mag=    -0.0012
  11 F= -.17369299E+04 E0= -.17369299E+04  d E =-.173693E+04  mag=     0.0003
  12 F= -.17370881E+04 E0= -.17370881E+04  d E =-.173709E+04  mag=    -0.0007
  13 F= -.17370850E+04 E0= -.17370850E+04  d E =-.173708E+04  mag=     0.0005
  14 F= -.17371153E+04 E0= -.17371153E+04  d E =-.173712E+04  mag=     0.0002
  15 F= -.17371081E+04 E0= -.17371081E+04  d E =-.173711E+04  mag=     0.0002
  16 F= -.17371230E+04 E0= -.17371230E+04  d E =-.173712E+04  mag=     0.0000
  17 F= -.17371214E+04 E0= -.17371214E+04  d E =-.173712E+04  mag=    -0.0001
  18 F= -.17371301E+04 E0= -.17371301E+04  d E =-.173713E+04  mag=    -0.0004
  19 F= -.17371314E+04 E0= -.17371314E+04  d E =-.173713E+04  mag=    -0.0005
  20 F= -.17371358E+04 E0= -.17371358E+04  d E =-.173714E+04  mag=    -0.0003
  21 F= -.17371387E+04 E0= -.17371387E+04  d E =-.173714E+04  mag=    -0.0002
  22 F= -.17371422E+04 E0= -.17371422E+04  d E =-.173714E+04  mag=     0.0008
  23 F= -.17371428E+04 E0= -.17371428E+04  d E =-.173714E+04  mag=    -0.0001
   1 F= -.17371442E+04 E0= -.17371442E+04  d E =-.678598E-12  mag=     0.0000

       N       E                     dE             d eps       ncg     rms          rms(c)
...
DAV:   4    -0.173714708503E+04    0.19486E-01   -0.14751E-01  2816   0.118E+00    0.714E-01
DAV:   5    -0.173714652249E+04    0.56255E-03   -0.76158E-02  2736   0.646E-01    0.518E-01
DAV:   6    -0.173714524235E+04    0.12801E-02   -0.27004E-02  2624   0.333E-01    0.328E-01
DAV:   7    -0.173714429693E+04    0.94541E-03   -0.12583E-02  2752   0.243E-01    0.176E-01
DAV:   8    -0.173714426096E+04    0.35979E-04   -0.32134E-03  2464   0.130E-01    0.130E-01
DAV:   9    -0.173714416363E+04    0.97325E-04   -0.72806E-04  1296   0.741E-02
   1 F= -.17371442E+04 E0= -.17371442E+04  d E =-.678598E-12  mag=     0.0000

  free  energy   TOTEN  =     -1737.14416363 eV
  energy  without entropy=    -1737.14416363  energy(sigma->0) =    -1737.14416363
```

It started from the perfect crystal's positions, with the bonds round one or two ions bent to hold the extra charge, slightly shaken. In 25 steps F fell by 2.58 eV, E0 ended at −1737.1442 eV, and the largest force ended at 0.052 eV/Å. The cell's moment is 0.00 μB. The relaxation and the second sampling of k took 70 min of wall time on 16 CPU cores.

Its atoms are O 1 to 72, K 73 to 76, V 77 to 100, Ag 101 to 108, Au 109 to 115 and Tl 116 to 119. These are the relaxed atoms nearest to the defect, and any others that moved far or hold much spin, with the moments that VASP found in their spheres.

| Atom | From the defect (Å) | Offset x, y, z (Å) | Moved (Å) | Moment (μB) |
|---|---|---|---|---|
| O20 | 2.16 | −0.83 1.45 −1.37 | 0.15 | 0.00 |
| O30 | 2.32 | 0.89 −1.51 1.53 | 0.31 | 0.00 |
| Ag104 | 2.39 | 1.18 1.80 1.03 | 0.43 | 0.00 |
| O54 | 2.49 | 1.83 −0.17 −1.68 | 0.15 | 0.00 |
| O68 | 2.56 | −1.89 0.19 1.72 | 0.11 | 0.00 |
| V81 | 3.09 | −2.19 0.79 −2.04 | 0.16 | 0.00 |
| O15 | 3.21 | −1.75 −0.71 −2.60 | 0.13 | 0.00 |
| V97 | 3.43 | −3.22 −0.55 1.05 | 0.05 | 0.00 |
| O26 | 3.46 | 2.32 0.49 2.52 | 0.22 | 0.00 |
| O55 | 3.47 | −3.39 0.36 −0.64 | 0.18 | 0.00 |
| O49 | 3.48 | −2.17 2.64 0.67 | 0.08 | 0.00 |
| V86 | 3.48 | 2.48 −1.59 1.86 | 0.07 | 0.00 |
| O63 | 3.50 | −2.74 −2.08 0.65 | 0.11 | 0.00 |
| O29 | 3.60 | 3.48 −0.77 0.51 | 0.14 | 0.00 |
| O6 | 5.18 | 0.06 −2.67 4.44 | 0.38 | 0.00 |
| O31 | 5.48 | 4.70 −0.87 2.68 | 0.37 | 0.00 |
| O17 | 5.59 | −4.81 0.65 −2.76 | 0.56 | 0.00 |
| O18 | 7.19 | −7.07 −0.20 −1.30 | 0.64 | 0.00 |
| O32 | 7.23 | 7.10 0.07 1.36 | 0.62 | 0.00 |
| Au109 | 8.60 | −8.60 −0.06 0.01 | 0.06 | 0.00 |

VASP's levels round the last filled one were these, in eV. The second spin's were the same.

```
 spin component 1
 k-point     1 :       0.2300   -0.2720    0.2500
  band No.  band energies     occupation
    465       1.5780      1.00000
    466       1.5882      1.00000
    467       1.6090      1.00000
    468       1.6755      1.00000
    469       1.7417      1.00000
    470       1.7933      1.00000
    471       2.6781      0.00000
    472       3.5208      0.00000
    473       3.5742      0.00000
    474       3.6228      0.00000
    475       3.6563      0.00000
    476       3.7029      0.00000
```

The mean potential at the atoms differs from the perfect cell's so that +0.191 eV is added to each, and the perfect cell's highest filled level, 2.193 eV, is taken away. The shares are from VASP's projections on the atoms.

| Band | Level (eV) | Filling | Atoms spanned | Largest shares |
|---|---|---|---|---|
| 470 | −0.21 | 1.00 | 16.6 | Ag104 14%, Au110 13%, Au112 8% |
| 471 | 0.68 | 0.00 | 8.1 | Au109 28%, V93 10%, V98 10% |

The orbital that holds the hole, or part of it, spans 8.1 atoms and lies near the valence band's edge, so the hole has gone to the band. From this start the defect doesn't localise that carrier, so this isn't counted as a charge state of its own. The carrier is taken as free, which leaves out any weaker binding.

##### Charge 0

VASP printed this energy after each step of the relaxation, in eV, and then these last iterations.

```
   1 F= -.17340155E+04 E0= -.17340136E+04  d E =-.377920E-02  mag=     1.0000
   1 F= -.17339408E+04 E0= -.17339407E+04  d E =-.173394E+04  mag=     1.0000
   2 F= -.17344487E+04 E0= -.17344483E+04  d E =-.173445E+04  mag=     1.0000
   3 F= -.17345586E+04 E0= -.17345586E+04  d E =-.173456E+04  mag=     1.0000
   4 F= -.17346791E+04 E0= -.17346791E+04  d E =-.173468E+04  mag=     1.0000
   5 F= -.17347674E+04 E0= -.17347674E+04  d E =-.173477E+04  mag=     1.0000
   6 F= -.17348346E+04 E0= -.17348346E+04  d E =-.173483E+04  mag=     1.0000
   7 F= -.17348298E+04 E0= -.17348298E+04  d E =-.173483E+04  mag=     1.0000
   8 F= -.17348559E+04 E0= -.17348559E+04  d E =-.173486E+04  mag=     1.0000
   9 F= -.17348387E+04 E0= -.17348387E+04  d E =-.173484E+04  mag=     1.0000
  10 F= -.17348590E+04 E0= -.17348590E+04  d E =-.173486E+04  mag=     1.0000
  11 F= -.17347219E+04 E0= -.17347219E+04  d E =-.173472E+04  mag=     1.0000
  12 F= -.17348698E+04 E0= -.17348698E+04  d E =-.173487E+04  mag=     1.0000
  13 F= -.17348480E+04 E0= -.17348480E+04  d E =-.173485E+04  mag=     1.0000
  14 F= -.17348747E+04 E0= -.17348747E+04  d E =-.173487E+04  mag=     1.0000
  15 F= -.17348682E+04 E0= -.17348682E+04  d E =-.173487E+04  mag=     1.0000
  16 F= -.17348575E+04 E0= -.17348575E+04  d E =-.173486E+04  mag=     1.0000
  17 F= -.17348258E+04 E0= -.17348258E+04  d E =-.173483E+04  mag=     1.0000
  18 F= -.17348651E+04 E0= -.17348651E+04  d E =-.173487E+04  mag=     1.0000
  19 F= -.17348544E+04 E0= -.17348544E+04  d E =-.173485E+04  mag=     1.0000
   1 F= -.17348552E+04 E0= -.17348552E+04  d E =-.162303E-34  mag=     1.0000
   1 F= -.17348754E+04 E0= -.17348754E+04  d E =-.181986E-44  mag=     1.0000

       N       E                     dE             d eps       ncg     rms          rms(c)
DAV:   1    -0.173487532913E+04   -0.17349E+04   -0.82348E-04  1088   0.637E-02    0.906E-02
DAV:   2    -0.173487534543E+04   -0.16298E-04   -0.20191E-04  1088   0.391E-02    0.405E-02
DAV:   3    -0.173487535317E+04   -0.77404E-05   -0.87779E-05  1040   0.194E-02
   1 F= -.17348754E+04 E0= -.17348754E+04  d E =-.181986E-44  mag=     1.0000

  free  energy   TOTEN  =     -1734.87535317 eV
  energy  without entropy=    -1734.87535317  energy(sigma->0) =    -1734.87535317
```

It has 1 hole more than the nominal charges would give. It started from PET-MAD's structure, with the bonds round one or two ions bent to hold the extra charge, slightly shaken. In 22 steps F fell by 0.86 eV, E0 ended at −1734.8754 eV, and the largest force ended at 0.129 eV/Å. The cell's moment is 1.00 μB. The relaxation and the second sampling of k took 148 min of wall time on 16 CPU cores.

Its atoms are O 1 to 72, K 73 to 76, V 77 to 100, Ag 101 to 108, Au 109 to 115 and Tl 116 to 119. These are the relaxed atoms nearest to the defect, and any others that moved far or hold much spin, with the moments that VASP found in their spheres.

| Atom | From the defect (Å) | Offset x, y, z (Å) | Moved (Å) | Moment (μB) |
|---|---|---|---|---|
| Ag104 | 0.25 | 0.05 0.18 0.16 | 2.58 | 0.00 |
| O20 | 2.20 | −0.91 1.43 −1.40 | 0.16 | 0.00 |
| O30 | 2.22 | 0.89 −1.44 1.44 | 0.20 | 0.00 |
| O54 | 2.37 | 1.76 −0.18 −1.59 | 0.27 | 0.00 |
| O68 | 2.47 | −1.79 0.14 1.70 | 0.16 | 0.00 |
| V81 | 3.20 | −2.30 0.75 −2.10 | 0.08 | 0.00 |
| O15 | 3.28 | −1.80 −0.73 −2.64 | 0.08 | 0.00 |
| O55 | 3.38 | −3.32 0.34 −0.56 | 0.08 | 0.01 |
| V97 | 3.41 | −3.18 −0.57 1.09 | 0.03 | 0.00 |
| O26 | 3.46 | 2.27 0.47 2.58 | 0.19 | 0.00 |
| O49 | 3.48 | −2.15 2.65 0.69 | 0.05 | 0.00 |
| V86 | 3.48 | 2.48 −1.56 1.87 | 0.04 | 0.00 |
| O63 | 3.52 | −2.73 −2.11 0.68 | 0.07 | 0.00 |
| O29 | 3.56 | 3.44 −0.74 0.50 | 0.09 | 0.00 |
| O18 | 7.11 | −6.96 −0.19 −1.44 | 0.45 | 0.05 |
| O32 | 7.18 | 7.02 0.08 1.49 | 0.46 | 0.09 |
| Au109 | 8.60 | −8.60 −0.04 0.01 | 0.05 | 0.42 |

Ag104 has moved to within 0.25 Å of the emptied site, so the defect has ended as Ag on the Au site. Its own old place is the empty one.

VASP's levels round the last filled one were these, in eV.

```
 spin component 1
 k-point     1 :       0.2300   -0.2720    0.2500
  band No.  band energies     occupation
    466       1.5873      1.00000
    467       1.6091      1.00000
    468       1.6594      1.00000
    469       1.7460      1.00000
    470       1.8844      1.00000
    471       2.0415      1.00000
    472       3.5593      0.00000
    473       3.6107      0.00000
    474       3.6889      0.00000
    475       3.7219      0.00000
    476       3.7475      0.00000
    477       3.7630      0.00000
 spin component 2
 k-point     1 :       0.2300   -0.2720    0.2500
  band No.  band energies     occupation
    465       1.5743      1.00000
    466       1.5902      1.00000
    467       1.6139      1.00000
    468       1.6636      1.00000
    469       1.7544      1.00000
    470       1.8913      1.00000
    471       2.6768      0.00000
    472       3.6401      0.00000
    473       3.6657      0.00000
    474       3.7255      0.00000
    475       3.7495      0.00000
    476       3.7864      0.00000
```

The mean potential at the atoms differs from the perfect cell's so that +0.150 eV is added to each, and the perfect cell's highest filled level, 2.193 eV, is taken away. The shares are from VASP's projections on the atoms.

| Spin | Band | Level (eV) | Filling | Atoms spanned | Largest shares |
|---|---|---|---|---|---|
| up | 471 | 0.00 | 1.00 | 7.7 | Au109 32%, O32 8%, V82 6% |
| up | 472 | 1.52 | 0.00 | 8.6 | V98 22%, V82 21%, V93 12% |
| down | 470 | −0.15 | 1.00 | 6.4 | Ag104 37%, Au110 6%, O20 5% |
| down | 471 | 0.63 | 0.00 | 5.7 | Au109 37%, V85 9%, V82 8% |

The extra carrier sits on Au109, 8.6 Å away, so this state is a polaron at a distance from the defect, and a nearer ion might bind it more strongly.

E_defect − E_perfect = −1734.8754 − (−1785.1356) = 50.260 eV.

With the second sampling of k the same atoms gave this.

```
   1 F= -.17348773E+04 E0= -.17348773E+04  d E =-.119096E-30  mag=     1.0000
```

There the difference is −1734.8773 − (−1785.1307) = 50.253 eV. The error bar is √(0.007² + 0.006²), which is rounded to 0.01 eV.

Against the pure elements, with E_F = 0, E_f = 50.260 + (−50.383) = −0.12 ± 0.01 eV. It becomes −0.12 + (0.03) = −0.10 eV when fixed by the rival phases.

##### Charge 0, another start, from the atoms of charge −1

VASP printed this energy after each step of the relaxation, in eV, and then these last iterations.

```
   1 F= -.17342956E+04 E0= -.17342953E+04  d E =-.583453E-03  mag=     0.9994
   1 F= -.17344225E+04 E0= -.17344225E+04  d E =-.173442E+04  mag=     0.9984
   2 F= -.17344980E+04 E0= -.17344980E+04  d E =-.173450E+04  mag=     0.9975
   3 F= -.17346492E+04 E0= -.17346492E+04  d E =-.173465E+04  mag=     1.0009
   4 F= -.17346616E+04 E0= -.17346616E+04  d E =-.173466E+04  mag=     1.0003
   5 F= -.17347070E+04 E0= -.17347070E+04  d E =-.173471E+04  mag=     0.9998
   6 F= -.17346954E+04 E0= -.17346954E+04  d E =-.173470E+04  mag=     1.0000
   7 F= -.17347127E+04 E0= -.17347127E+04  d E =-.173471E+04  mag=     0.9998
   8 F= -.17347194E+04 E0= -.17347194E+04  d E =-.173472E+04  mag=     1.0000
   9 F= -.17347353E+04 E0= -.17347353E+04  d E =-.173474E+04  mag=     1.0000
  10 F= -.17347364E+04 E0= -.17347364E+04  d E =-.173474E+04  mag=     0.9998
  11 F= -.17347405E+04 E0= -.17347405E+04  d E =-.173474E+04  mag=     1.0000
  12 F= -.17347406E+04 E0= -.17347406E+04  d E =-.173474E+04  mag=     0.9999
  13 F= -.17347413E+04 E0= -.17347413E+04  d E =-.173474E+04  mag=     1.0000
   1 F= -.17347400E+04 E0= -.17347400E+04  d E =-.133723E-35  mag=     1.0000

       N       E                     dE             d eps       ncg     rms          rms(c)
...
DAV:   4    -0.173474908941E+04    0.22336E-01   -0.31532E-01  2696   0.144E+00    0.109E+00
DAV:   5    -0.173474135456E+04    0.77348E-02   -0.11782E-01  2712   0.804E-01    0.539E-01
DAV:   6    -0.173474070392E+04    0.65064E-03   -0.39975E-02  2608   0.397E-01    0.327E-01
DAV:   7    -0.173474013558E+04    0.56833E-03   -0.10173E-02  2664   0.236E-01    0.211E-01
DAV:   8    -0.173474010358E+04    0.32007E-04   -0.66824E-03  2416   0.164E-01    0.174E-01
DAV:   9    -0.173473998385E+04    0.11973E-03   -0.21290E-03  2160   0.112E-01
   1 F= -.17347400E+04 E0= -.17347400E+04  d E =-.133723E-35  mag=     1.0000

  free  energy   TOTEN  =     -1734.73998385 eV
  energy  without entropy=    -1734.73998385  energy(sigma->0) =    -1734.73998385
```

It has 1 hole more than the nominal charges would give. It started from an earlier relaxed structure of charge −1, whose atoms had ended in other places. In 15 steps F fell by 0.44 eV, E0 ended at −1734.7400 eV, and the largest force ended at 0.070 eV/Å. The cell's moment is 1.00 μB. The relaxation and the second sampling of k took 69 min of wall time on 16 CPU cores.

Its atoms are O 1 to 72, K 73 to 76, V 77 to 100, Ag 101 to 108, Au 109 to 115 and Tl 116 to 119. These are the relaxed atoms nearest to the defect, and any others that moved far or hold much spin, with the moments that VASP found in their spheres.

| Atom | From the defect (Å) | Offset x, y, z (Å) | Moved (Å) | Moment (μB) |
|---|---|---|---|---|
| O20 | 2.21 | −0.88 1.46 −1.40 | 0.17 | 0.00 |
| Ag104 | 2.30 | 1.13 1.75 0.99 | 0.51 | 0.00 |
| O30 | 2.33 | 0.88 −1.51 1.53 | 0.32 | 0.00 |
| O54 | 2.49 | 1.81 −0.17 −1.70 | 0.14 | 0.00 |
| O68 | 2.56 | −1.85 0.19 1.76 | 0.09 | 0.00 |
| V81 | 3.13 | −2.23 0.78 −2.06 | 0.12 | 0.00 |
| O15 | 3.24 | −1.77 −0.71 −2.62 | 0.11 | 0.00 |
| O55 | 3.39 | −3.32 0.37 −0.57 | 0.10 | 0.01 |
| V97 | 3.40 | −3.18 −0.54 1.09 | 0.05 | 0.00 |
| O26 | 3.43 | 2.25 0.52 2.53 | 0.16 | 0.00 |
| O49 | 3.47 | −2.15 2.65 0.68 | 0.05 | 0.00 |
| V86 | 3.48 | 2.47 −1.60 1.86 | 0.08 | 0.00 |
| O63 | 3.49 | −2.71 −2.08 0.70 | 0.07 | 0.00 |
| O29 | 3.54 | 3.42 −0.76 0.49 | 0.09 | 0.00 |
| O18 | 7.11 | −6.96 −0.19 −1.44 | 0.47 | 0.05 |
| O32 | 7.16 | 7.01 0.07 1.47 | 0.47 | 0.08 |
| Au109 | 8.60 | −8.60 −0.04 0.01 | 0.04 | 0.41 |

VASP's levels round the last filled one were these, in eV.

```
 spin component 1
 k-point     1 :       0.2300   -0.2720    0.2500
  band No.  band energies     occupation
    466       1.5867      1.00000
    467       1.6011      1.00000
    468       1.6542      1.00000
    469       1.7146      1.00000
    470       1.7754      1.00000
    471       2.0619      1.00000
    472       3.5661      0.00000
    473       3.6239      0.00000
    474       3.6980      0.00000
    475       3.7335      0.00000
    476       3.7507      0.00000
    477       3.7633      0.00000
 spin component 2
 k-point     1 :       0.2300   -0.2720    0.2500
  band No.  band energies     occupation
    465       1.5768      1.00000
    466       1.5905      1.00000
    467       1.6068      1.00000
    468       1.6603      1.00000
    469       1.7158      1.00000
    470       1.7803      1.00000
    471       2.7025      0.00000
    472       3.6497      0.00000
    473       3.6748      0.00000
    474       3.7369      0.00000
    475       3.7602      0.00000
    476       3.7834      0.00000
```

The mean potential at the atoms differs from the perfect cell's so that +0.154 eV is added to each, and the perfect cell's highest filled level, 2.193 eV, is taken away. The shares are from VASP's projections on the atoms.

| Spin | Band | Level (eV) | Filling | Atoms spanned | Largest shares |
|---|---|---|---|---|---|
| up | 471 | 0.02 | 1.00 | 7 | Au109 34%, O32 8%, O56 6% |
| up | 472 | 1.53 | 0.00 | 8.6 | V98 24%, V82 19%, V93 10% |
| down | 470 | −0.26 | 1.00 | 15.9 | Ag104 16%, Au110 10%, Au112 9% |
| down | 471 | 0.66 | 0.00 | 5.8 | Au109 37%, V85 9%, V82 8% |

The extra carrier sits on Au109, 8.6 Å away, so this state is a polaron at a distance from the defect, and a nearer ion might bind it more strongly.

E_defect − E_perfect = −1734.7400 − (−1785.1356) = 50.396 eV.

With the second sampling of k the same atoms gave this.

```
   1 F= -.17347416E+04 E0= -.17347416E+04  d E =-.538766E-35  mag=     1.0000
```

There the difference is −1734.7416 − (−1785.1307) = 50.389 eV. The error bar is √(0.007² + 0.003²), which is rounded to 0.01 eV.

Against the pure elements, with E_F = 0, E_f = 50.396 + (−50.383) = 0.01 ± 0.01 eV. It becomes 0.01 + (0.03) = 0.04 eV when fixed by the rival phases. The first start shown for this charge has a formation energy lower by 0.135 eV, and that one counts.

##### Charge −1, from the atoms of charge 0

VASP printed this energy after each step of the relaxation, in eV, and then these last iterations.

```
   1 F= -.17320191E+04 E0= -.17320191E+04  d E =-.942628E-15
   1 F= -.17321646E+04 E0= -.17321646E+04  d E =-.173216E+04
   2 F= -.17323749E+04 E0= -.17323749E+04  d E =-.173237E+04
   3 F= -.17324487E+04 E0= -.17324487E+04  d E =-.173245E+04
   4 F= -.17325189E+04 E0= -.17325189E+04  d E =-.173252E+04
   5 F= -.17325380E+04 E0= -.17325380E+04  d E =-.173254E+04
   6 F= -.17325589E+04 E0= -.17325589E+04  d E =-.173256E+04
   7 F= -.17325590E+04 E0= -.17325590E+04  d E =-.173256E+04
   8 F= -.17325671E+04 E0= -.17325671E+04  d E =-.173257E+04
   9 F= -.17325651E+04 E0= -.17325651E+04  d E =-.173257E+04
  10 F= -.17325697E+04 E0= -.17325697E+04  d E =-.173257E+04
  11 F= -.17325686E+04 E0= -.17325686E+04  d E =-.173257E+04
  12 F= -.17325703E+04 E0= -.17325703E+04  d E =-.173257E+04
  13 F= -.17325692E+04 E0= -.17325692E+04  d E =-.173257E+04
  14 F= -.17325704E+04 E0= -.17325704E+04  d E =-.173257E+04
   1 F= -.17325694E+04 E0= -.17325694E+04  d E =-.520225E-14

       N       E                     dE             d eps       ncg     rms          rms(c)
...
DAV:   7    -0.173256992353E+04    0.23666E-02   -0.28964E-02  1248   0.310E-01    0.235E-01
DAV:   8    -0.173256949752E+04    0.42601E-03   -0.49848E-03  1272   0.196E-01    0.157E-01
DAV:   9    -0.173256960887E+04   -0.11135E-03   -0.39998E-03  1200   0.131E-01    0.144E-01
DAV:  10    -0.173256936898E+04    0.23989E-03   -0.21838E-03  1080   0.116E-01    0.796E-02
DAV:  11    -0.173256953897E+04   -0.16999E-03   -0.30893E-03  1176   0.100E-01    0.154E-01
DAV:  12    -0.173256937184E+04    0.16713E-03   -0.54845E-04   560   0.619E-02
   1 F= -.17325694E+04 E0= -.17325694E+04  d E =-.520225E-14

  free  energy   TOTEN  =     -1732.56937184 eV
  energy  without entropy=    -1732.56937184  energy(sigma->0) =    -1732.56937184
```

At this charge every ion could keep its nominal one. It started from an earlier relaxed structure of charge 0, whose atoms had ended in other places. In 16 steps F fell by 0.55 eV, E0 ended at −1732.5694 eV, and the largest force ended at 0.052 eV/Å. Its electrons are even in number, and this run had no unpaired spins. The relaxation and the second sampling of k took 55 min of wall time on 16 CPU cores.

Its atoms are O 1 to 72, K 73 to 76, V 77 to 100, Ag 101 to 108, Au 109 to 115 and Tl 116 to 119. These are the relaxed atoms nearest to the defect, and any others that moved far.

| Atom | From the defect (Å) | Offset x, y, z (Å) | Moved (Å) |
|---|---|---|---|
| Ag104 | 0.29 | 0.06 0.22 0.18 | 2.54 |
| O20 | 2.20 | −0.87 1.46 −1.39 | 0.17 |
| O30 | 2.20 | 0.87 −1.42 1.44 | 0.19 |
| O54 | 2.41 | 1.75 −0.18 −1.64 | 0.22 |
| O68 | 2.49 | −1.78 0.13 1.74 | 0.14 |
| V81 | 3.16 | −2.23 0.74 −2.11 | 0.07 |
| O15 | 3.23 | −1.69 −0.72 −2.66 | 0.12 |
| O55 | 3.28 | −3.22 0.32 −0.55 | 0.02 |
| V97 | 3.40 | −3.17 −0.57 1.09 | 0.05 |
| O26 | 3.43 | 2.17 0.52 2.61 | 0.11 |
| O49 | 3.46 | −2.12 2.64 0.70 | 0.02 |
| V86 | 3.47 | 2.47 −1.56 1.88 | 0.04 |
| O29 | 3.50 | 3.39 −0.71 0.50 | 0.03 |
| O63 | 3.52 | −2.71 −2.13 0.72 | 0.03 |

Ag104 has moved to within 0.29 Å of the emptied site, so the defect has ended as Ag on the Au site. Its own old place is the empty one.

VASP's levels round the last filled one were these, in eV.

```
 k-point     1 :       0.2300   -0.2720    0.2500
  band No.  band energies     occupation
    466       1.5915      2.00000
    467       1.6291      2.00000
    468       1.6434      2.00000
    469       1.7223      2.00000
    470       1.8568      2.00000
    471       2.0115      2.00000
    472       3.6415      0.00000
    473       3.6851      0.00000
    474       3.7280      0.00000
    475       3.7457      0.00000
    476       3.7875      0.00000
    477       3.8103      0.00000
```

The mean potential at the atoms differs from the perfect cell's so that +0.126 eV is added to each, and the perfect cell's highest filled level, 2.193 eV, is taken away. The shares are from VASP's projections on the atoms.

| Band | Level (eV) | Filling | Atoms spanned | Largest shares |
|---|---|---|---|---|
| 471 | −0.06 | 1.00 | 4.5 | Au109 45%, O32 7%, Ag108 6% |
| 472 | 1.57 | 0.00 | 12.5 | V98 20%, V93 11%, V90 11% |

VASP's potentials at the atoms were these, in eV.

```
       1 -76.2812       2 -76.1562       3 -76.3420       4 -76.7323       5 -76.3437
       6 -76.5341       7 -76.3543       8 -76.0691       9 -76.5292      10 -76.7574
      11 -76.5437      12 -76.5410      13 -76.3801      14 -76.1705      15 -76.5076
      16 -77.0252      17 -76.4022      18 -76.5467      19 -76.3623      20 -76.2330
      21 -76.5710      22 -76.8679      23 -76.7506      24 -76.5768      25 -76.2754
      26 -76.1054      27 -76.3935      28 -76.8691      29 -76.4327      30 -76.6595
      31 -76.3864      32 -76.1071      33 -76.5844      34 -76.8319      35 -76.6047
      36 -76.4778      37 -76.3897      38 -76.2487      39 -76.4359      40 -76.8035
      41 -76.3449      42 -76.5626      43 -76.4549      44 -76.1572      45 -76.6750
      46 -76.7695      47 -76.6325      48 -76.5875      49 -76.3214      50 -76.2445
      51 -76.7125      52 -76.6955      53 -76.3884      54 -76.5826      55 -76.3890
      56 -76.5576      57 -76.6921      58 -76.7783      59 -76.4840      60 -76.6253
      61 -76.3264      62 -76.4330      63 -76.4723      64 -76.7408      65 -76.4215
      66 -76.9506      67 -76.5172      68 -76.1871      69 -76.6133      70 -76.9894
      71 -76.5486      72 -76.7243      73 -12.7055      74 -12.7858      75 -12.7783
      76 -12.7092      77 -56.7705      78 -57.0878      79 -56.8745      80 -57.0332
      81 -56.9102      82 -57.0130      83 -56.8410      84 -57.1711      85 -56.7235
      86 -57.1879      87 -56.8188      88 -57.1132      89 -56.8633      90 -57.0901
      91 -56.9234      92 -57.0933      93 -57.1072      94 -57.1162      95 -56.8993
      96 -56.9805      97 -56.8520      98 -57.3322      99 -57.0321     100 -57.0147
     101 -79.4198     102 -79.4049     103 -79.3766     104 -79.5582     105 -79.3471
     106 -79.3844     107 -79.4066     108 -79.8661     109 -75.0524     110 -75.3913
     111 -75.3708     112 -75.3677     113 -75.3924     114 -75.5093     115 -75.5364
     116 -91.6667     117 -91.6767     118 -91.7105     119 -91.7366
```

The point-charge model gives +0.107 eV for the images. Beyond 5.82 Å the 56 far atoms' potentials differ from the model's by +0.126 V, with a scatter of 0.034 V. So E_corr = 0.107 − (−1)(0.126) = +0.233 eV.

E_defect − E_perfect = −1732.5694 − (−1785.1356) = 52.566 eV.

With the second sampling of k the same atoms gave this.

```
   1 F= -.17325673E+04 E0= -.17325673E+04  d E =-.723631E-13
```

There the difference is −1732.5673 − (−1785.1307) = 52.563 eV. The error bar is √(0.003² + 0.034² + 0.002²), which is rounded to 0.04 eV.

Against the pure elements, with E_F = 0, E_f = 52.566 + (0.233) + (−50.383) + (−1)(1.759) = 0.66 ± 0.04 eV. It becomes 0.66 + (0.03) = 0.68 eV when fixed by the rival phases.

##### Charge −1, another start

VASP printed this energy after each step of the relaxation, in eV, and then these last iterations.

```
   1 F= -.17315155E+04 E0= -.17315155E+04  d E =-.443467E-24
   1 F= -.17312329E+04 E0= -.17312329E+04  d E =-.173123E+04
   2 F= -.17318931E+04 E0= -.17318931E+04  d E =-.173189E+04
   3 F= -.17322909E+04 E0= -.17322909E+04  d E =-.173229E+04
   4 F= -.17323293E+04 E0= -.17323293E+04  d E =-.173233E+04
   5 F= -.17323955E+04 E0= -.17323955E+04  d E =-.173240E+04
   6 F= -.17323986E+04 E0= -.17323986E+04  d E =-.173240E+04
   7 F= -.17324167E+04 E0= -.17324167E+04  d E =-.173242E+04
   8 F= -.17324171E+04 E0= -.17324171E+04  d E =-.173242E+04
   9 F= -.17324240E+04 E0= -.17324240E+04  d E =-.173242E+04
  10 F= -.17324243E+04 E0= -.17324243E+04  d E =-.173242E+04
  11 F= -.17324265E+04 E0= -.17324265E+04  d E =-.173243E+04
  12 F= -.17324270E+04 E0= -.17324270E+04  d E =-.173243E+04
  13 F= -.17324280E+04 E0= -.17324280E+04  d E =-.173243E+04
   1 F= -.17324273E+04 E0= -.17324273E+04  d E =-.197401E-55

       N       E                     dE             d eps       ncg     rms          rms(c)
...
DAV:   7    -0.173242895259E+04    0.51441E-02   -0.62544E-02  1320   0.485E-01    0.373E-01
DAV:   8    -0.173242790322E+04    0.10494E-02   -0.16053E-02  1312   0.303E-01    0.257E-01
DAV:   9    -0.173242780289E+04    0.10033E-03   -0.80509E-03  1288   0.204E-01    0.234E-01
DAV:  10    -0.173242724178E+04    0.56111E-03   -0.72819E-03  1288   0.182E-01    0.139E-01
DAV:  11    -0.173242749145E+04   -0.24967E-03   -0.62890E-03  1224   0.144E-01    0.199E-01
DAV:  12    -0.173242727817E+04    0.21328E-03   -0.18399E-03  1040   0.962E-02
   1 F= -.17324273E+04 E0= -.17324273E+04  d E =-.197401E-55

  free  energy   TOTEN  =     -1732.42727817 eV
  energy  without entropy=    -1732.42727817  energy(sigma->0) =    -1732.42727817
```

At this charge every ion could keep its nominal one. It started from the perfect crystal's positions, slightly shaken. In 15 steps F fell by 0.91 eV, E0 ended at −1732.4273 eV, and the largest force ended at 0.040 eV/Å. Its electrons are even in number, and this run had no unpaired spins. The relaxation and the second sampling of k took 49 min of wall time on 16 CPU cores.

Its atoms are O 1 to 72, K 73 to 76, V 77 to 100, Ag 101 to 108, Au 109 to 115 and Tl 116 to 119. These are the relaxed atoms nearest to the defect, and any others that moved far.

| Atom | From the defect (Å) | Offset x, y, z (Å) | Moved (Å) |
|---|---|---|---|
| O20 | 2.23 | −0.85 1.51 −1.40 | 0.21 |
| Ag104 | 2.23 | 1.08 1.70 0.95 | 0.58 |
| O30 | 2.33 | 0.86 −1.50 1.56 | 0.33 |
| O54 | 2.51 | 1.79 −0.16 −1.76 | 0.11 |
| O68 | 2.57 | −1.83 0.18 1.80 | 0.07 |
| V81 | 3.11 | −2.19 0.76 −2.08 | 0.12 |
| O15 | 3.19 | −1.65 −0.70 −2.65 | 0.17 |
| O55 | 3.27 | −3.21 0.33 −0.54 | 0.04 |
| V97 | 3.38 | −3.14 −0.55 1.10 | 0.07 |
| O26 | 3.40 | 2.15 0.57 2.57 | 0.07 |
| O49 | 3.45 | −2.13 2.63 0.69 | 0.02 |
| O29 | 3.46 | 3.35 −0.72 0.49 | 0.05 |
| V86 | 3.48 | 2.46 −1.59 1.87 | 0.08 |
| O63 | 3.49 | −2.68 −2.11 0.75 | 0.06 |

VASP's levels round the last filled one were these, in eV.

```
 k-point     1 :       0.2300   -0.2720    0.2500
  band No.  band energies     occupation
    466       1.5801      2.00000
    467       1.6055      2.00000
    468       1.6488      2.00000
    469       1.6840      2.00000
    470       1.7517      2.00000
    471       2.0064      2.00000
    472       3.6402      0.00000
    473       3.6883      0.00000
    474       3.7257      0.00000
    475       3.7597      0.00000
    476       3.7863      0.00000
    477       3.8027      0.00000
```

The mean potential at the atoms differs from the perfect cell's so that +0.128 eV is added to each, and the perfect cell's highest filled level, 2.193 eV, is taken away. The shares are from VASP's projections on the atoms.

| Band | Level (eV) | Filling | Atoms spanned | Largest shares |
|---|---|---|---|---|
| 471 | −0.06 | 1.00 | 4.4 | Au109 46%, O32 7%, Ag108 6% |
| 472 | 1.58 | 0.00 | 12.2 | V98 20%, V93 12%, V90 12% |

VASP's potentials at the atoms were these, in eV.

```
       1 -76.3358       2 -76.2059       3 -76.3639       4 -76.7735       5 -76.3070
       6 -76.4848       7 -76.2881       8 -76.0222       9 -76.5972      10 -76.7782
      11 -76.5414      12 -76.5343      13 -76.4039      14 -76.3112      15 -76.3237
      16 -77.0403      17 -76.3543      18 -76.5266      19 -76.3718      20 -75.9626
      21 -76.6557      22 -76.8719      23 -76.7448      24 -76.6749      25 -76.3237
      26 -76.3705      27 -76.4073      28 -76.8933      29 -76.3418      30 -76.4179
      31 -76.3529      32 -76.1140      33 -76.6428      34 -76.7842      35 -76.6015
      36 -76.6609      37 -76.4017      38 -76.2532      39 -76.4429      40 -76.8003
      41 -76.3453      42 -76.5784      43 -76.4636      44 -76.1666      45 -76.6870
      46 -76.8080      47 -76.6256      48 -76.5885      49 -76.3547      50 -76.2639
      51 -76.7261      52 -76.9490      53 -76.3863      54 -76.4462      55 -76.3036
      56 -76.5583      57 -76.7138      58 -76.8017      59 -76.5834      60 -76.6363
      61 -76.3316      62 -76.4464      63 -76.3554      64 -76.8508      65 -76.4138
      66 -76.9580      67 -76.4823      68 -76.0159      69 -76.6489      70 -77.0074
      71 -76.5759      72 -76.7124      73 -12.6826      74 -12.7836      75 -12.7939
      76 -12.7273      77 -56.7782      78 -57.0528      79 -56.8832      80 -57.0554
      81 -56.7262      82 -57.0025      83 -56.9556      84 -57.1591      85 -56.7336
      86 -57.0037      87 -57.0048      88 -57.1078      89 -56.8625      90 -57.1159
      91 -56.9214      92 -57.0907      93 -57.1130      94 -57.0135      95 -56.9148
      96 -57.1555      97 -56.7367      98 -57.3422      99 -57.0316     100 -57.1150
     101 -79.3989     102 -79.4390     103 -79.4411     104 -79.4968     105 -79.3552
     106 -79.3486     107 -79.4085     108 -79.8784     109 -75.0523     110 -75.3838
     111 -75.4433     112 -75.4396     113 -75.3810     114 -75.4945     115 -75.5111
     116 -91.5794     117 -91.7097     118 -91.7279     119 -91.6501
```

The point-charge model gives +0.107 eV for the images. Beyond 5.82 Å the 57 far atoms' potentials differ from the model's by +0.136 V, with a scatter of 0.029 V. So E_corr = 0.107 − (−1)(0.136) = +0.243 eV.

E_defect − E_perfect = −1732.4273 − (−1785.1356) = 52.708 eV.

With the second sampling of k the same atoms gave this.

```
   1 F= -.17324240E+04 E0= -.17324240E+04  d E =-.131334E-52
```

There the difference is −1732.4240 − (−1785.1307) = 52.707 eV. The error bar is √(0.002² + 0.029² + 0.002²), which is rounded to 0.03 eV.

Against the pure elements, with E_F = 0, E_f = 52.708 + (0.243) + (−50.383) + (−1)(1.759) = 0.81 ± 0.03 eV. It becomes 0.81 + (0.03) = 0.84 eV when fixed by the rival phases. The first start shown for this charge has a formation energy lower by 0.153 eV, and that one counts.

##### Its transition levels

Its lowest states cross where E_F = (0.66 − (−0.12))/1 = 0.78 eV, from 0 to −1.

#### The Au interstitial, from void 5

##### Charge +1

VASP printed this energy after each step of the relaxation, in eV, and then these last iterations.

```
   1 F= -.18373987E+04 E0= -.18373987E+04  d E =-.259976E-22
   1 F= -.18373054E+04 E0= -.18373054E+04  d E =-.183731E+04
   2 F= -.18375159E+04 E0= -.18375159E+04  d E =-.183752E+04
   3 F= -.18375635E+04 E0= -.18375635E+04  d E =-.183756E+04
   4 F= -.18375703E+04 E0= -.18375703E+04  d E =-.183757E+04
   5 F= -.18375773E+04 E0= -.18375773E+04  d E =-.183758E+04
   6 F= -.18375797E+04 E0= -.18375797E+04  d E =-.183758E+04
   7 F= -.18375815E+04 E0= -.18375815E+04  d E =-.183758E+04
   8 F= -.18375826E+04 E0= -.18375826E+04  d E =-.183758E+04
   9 F= -.18375831E+04 E0= -.18375831E+04  d E =-.183758E+04
  10 F= -.18375831E+04 E0= -.18375831E+04  d E =-.183758E+04
  11 F= -.18375824E+04 E0= -.18375824E+04  d E =-.183758E+04
  12 F= -.18375834E+04 E0= -.18375834E+04  d E =-.183758E+04
  13 F= -.18375824E+04 E0= -.18375824E+04  d E =-.183758E+04
   1 F= -.18375835E+04 E0= -.18375835E+04  d E =-.128508E-20

       N       E                     dE             d eps       ncg     rms          rms(c)
...
DAV:   3    -0.183759856073E+04    0.30233E-01   -0.20330E-01  1448   0.115E+00    0.793E-01
DAV:   4    -0.183758501787E+04    0.13543E-01   -0.86530E-02  1440   0.919E-01    0.534E-01
DAV:   5    -0.183758510703E+04   -0.89161E-04   -0.53787E-02  1376   0.512E-01    0.423E-01
DAV:   6    -0.183758392803E+04    0.11790E-02   -0.12247E-02  1360   0.242E-01    0.254E-01
DAV:   7    -0.183758355753E+04    0.37049E-03   -0.68103E-03  1296   0.173E-01    0.136E-01
DAV:   8    -0.183758345697E+04    0.10056E-03   -0.15687E-03   920   0.105E-01
   1 F= -.18375835E+04 E0= -.18375835E+04  d E =-.128508E-20

  free  energy   TOTEN  =     -1837.58345697 eV
  energy  without entropy=    -1837.58345697  energy(sigma->0) =    -1837.58345697
```

At this charge every ion could keep its nominal one. It started from PET-MAD's structure, slightly shaken. In 15 steps F fell by 0.18 eV, E0 ended at −1837.5835 eV, and the largest force ended at 0.023 eV/Å. Its electrons are even in number, and this run had no unpaired spins. The relaxation and the second sampling of k took 38 min of wall time on 16 CPU cores.

Its atoms are O 1 to 72, K 73 to 76, V 77 to 100, Ag 101 to 108, Au 109 to 117 and Tl 118 to 121. These are the relaxed atoms nearest to the defect, and any others that moved far.

| Atom | From the defect (Å) | Offset x, y, z (Å) | Moved (Å) |
|---|---|---|---|
| Au117 (the defect's) | 0.00 | 0.00 0.00 0.00 |  |
| O11 | 2.29 | −0.77 −0.60 −2.08 | 0.15 |
| O59 | 2.65 | −1.64 −1.86 0.93 | 0.07 |
| Au109 | 2.79 | −0.16 2.55 1.12 | 0.23 |
| Au111 | 2.90 | 1.58 −1.78 1.66 | 0.14 |
| Au114 | 2.95 | 2.51 −0.57 −1.44 | 0.09 |
| O66 | 2.97 | 0.70 1.40 2.53 | 0.11 |
| O51 | 3.20 | −2.01 1.91 −1.60 | 0.12 |
| O18 | 3.26 | 1.76 2.64 −0.73 | 0.08 |
| V80 | 3.39 | −0.23 −2.07 −2.67 | 0.05 |
| O4 | 3.39 | 1.45 −2.04 −2.29 | 0.06 |
| Tl120 | 3.43 | 0.50 1.68 −2.94 | 0.15 |
| O27 | 3.50 | −2.85 0.67 1.92 | 0.04 |
| O1 | 3.54 | −0.92 −3.15 −1.32 | 0.02 |

These pairs are much closer than any of their kind in the perfect crystal: Au–Au at 2.79 Å and Au–Au at 2.90 Å.

VASP's levels round the last filled one were these, in eV.

```
 k-point     1 :       0.2300   -0.2720    0.2500
  band No.  band energies     occupation
    476       1.9458      2.00000
    477       1.9604      2.00000
    478       1.9794      2.00000
    479       2.0466      2.00000
    480       2.1453      2.00000
    481       2.3728      2.00000
    482       3.3531      0.00000
    483       3.8987      0.00000
    484       3.9557      0.00000
    485       3.9762      0.00000
    486       4.0264      0.00000
    487       4.0546      0.00000
```

The mean potential at the atoms differs from the perfect cell's so that −0.134 eV is added to each, and the perfect cell's highest filled level, 2.193 eV, is taken away. The shares are from VASP's projections on the atoms.

| Band | Level (eV) | Filling | Atoms spanned | Largest shares |
|---|---|---|---|---|
| 481 | 0.05 | 1.00 | 4.2 | Au113 47%, Ag104 6%, O68 6% |
| 482 | 1.03 | 0.00 | 11.2 | Au117 17%, V98 15%, V80 13% |

VASP's potentials at the atoms were these, in eV.

```
       1 -76.1234       2 -75.9026       3 -76.1173       4 -76.5453       5 -76.0556
       6 -76.2541       7 -76.1278       8 -75.8409       9 -76.3224      10 -76.4553
      11 -76.5070      12 -76.2306      13 -76.0877      14 -75.9604      15 -76.3889
      16 -76.6987      17 -76.1391      18 -76.1964      19 -76.0484      20 -76.2136
      21 -76.3912      22 -76.5732      23 -76.4592      24 -76.3324      25 -76.0818
      26 -76.0838      27 -76.1299      28 -76.5605      29 -76.1198      30 -76.6180
      31 -76.2043      32 -75.8095      33 -76.3187      34 -76.6840      35 -76.2741
      36 -76.3692      37 -76.0782      38 -75.9294      39 -76.0848      40 -76.4502
      41 -76.1035      42 -76.2958      43 -76.1472      44 -75.8217      45 -76.3151
      46 -76.4617      47 -76.2554      48 -76.2582      49 -76.1030      50 -75.9564
      51 -76.4219      52 -76.7481      53 -76.1341      54 -76.1919      55 -76.0796
      56 -76.2470      57 -76.3804      58 -76.5419      59 -76.5294      60 -76.3127
      61 -76.0273      62 -76.0924      63 -76.0869      64 -76.5643      65 -76.0911
      66 -76.7525      67 -76.2302      68 -75.8202      69 -76.3146      70 -76.7376
      71 -76.2827      72 -76.4051      73 -12.3142      74 -12.2993      75 -12.3347
      76 -12.3052      77 -56.5476      78 -56.7714      79 -56.5662      80 -56.9757
      81 -56.7844      82 -56.6871      83 -56.6044      84 -56.8314      85 -56.4855
      86 -56.9862      87 -56.6851      88 -56.8086      89 -56.5231      90 -56.7982
      91 -56.5887      92 -56.7210      93 -56.8222      94 -56.6545      95 -56.5927
      96 -56.9525      97 -56.4121      98 -57.1396      99 -56.7245     100 -56.7997
     101 -79.0479     102 -79.1441     103 -79.1152     104 -79.5356     105 -79.0403
     106 -79.0806     107 -79.0629     108 -79.5988     109 -75.3237     110 -75.0416
     111 -75.5209     112 -75.2348     113 -74.6608     114 -75.3103     115 -75.1360
     116 -75.1615     117 -74.4551     118 -91.2767     119 -91.3452     120 -91.3800
     121 -91.3182
```

The point-charge model gives +0.107 eV for the images. Beyond 5.82 Å the 60 far atoms' potentials differ from the model's by −0.122 V, with a scatter of 0.022 V. So E_corr = 0.107 − (+1)(−0.122) = +0.229 eV.

E_defect − E_perfect = −1837.5835 − (−1785.1356) = −52.448 eV.

With the second sampling of k the same atoms gave this.

```
   1 F= -.18375786E+04 E0= -.18375786E+04  d E =-.273705E-25
```

There the difference is −1837.5785 − (−1785.1307) = −52.448 eV. The error bar is √(0.000² + 0.022² + 0.001²), which is rounded to 0.02 eV.

Against the pure elements, with E_F = 0, E_f = −52.448 + (0.229) − (−50.383) + (+1)(1.759) = −0.08 ± 0.02 eV. It becomes −0.08 − (0.03) = −0.10 eV when fixed by the rival phases.

##### Charge 0

VASP printed this energy after each step of the relaxation, in eV, and then these last iterations.

```
   1 F= -.18338188E+04 E0= -.18338188E+04  d E =-.229445E-17  mag=     0.9998
   1 F= -.18339891E+04 E0= -.18339891E+04  d E =-.183399E+04  mag=     1.0000
   2 F= -.18341532E+04 E0= -.18341532E+04  d E =-.183415E+04  mag=     1.0000
   3 F= -.18342155E+04 E0= -.18342155E+04  d E =-.183422E+04  mag=     1.0000
   4 F= -.18342412E+04 E0= -.18342412E+04  d E =-.183424E+04  mag=     1.0000
   5 F= -.18342493E+04 E0= -.18342493E+04  d E =-.183425E+04  mag=     1.0000
   6 F= -.18342562E+04 E0= -.18342562E+04  d E =-.183426E+04  mag=     1.0000
   7 F= -.18342577E+04 E0= -.18342577E+04  d E =-.183426E+04  mag=     1.0000
   8 F= -.18342594E+04 E0= -.18342594E+04  d E =-.183426E+04  mag=     1.0000
   9 F= -.18342596E+04 E0= -.18342596E+04  d E =-.183426E+04  mag=     1.0000
  10 F= -.18342598E+04 E0= -.18342598E+04  d E =-.183426E+04  mag=     1.0000
  11 F= -.18342598E+04 E0= -.18342598E+04  d E =-.183426E+04  mag=     1.0000
  12 F= -.18342601E+04 E0= -.18342601E+04  d E =-.183426E+04  mag=     1.0000
   1 F= -.18342593E+04 E0= -.18342593E+04  d E =-.672341E-15  mag=     1.0000

       N       E                     dE             d eps       ncg     rms          rms(c)
...
DAV:   4    -0.183426247424E+04    0.19313E-01   -0.19739E-01  2928   0.128E+00    0.808E-01
DAV:   5    -0.183426187589E+04    0.59835E-03   -0.10209E-01  2776   0.748E-01    0.634E-01
DAV:   6    -0.183426028491E+04    0.15910E-02   -0.37477E-02  2712   0.425E-01    0.436E-01
DAV:   7    -0.183425947439E+04    0.81051E-03   -0.15975E-02  2672   0.265E-01    0.187E-01
DAV:   8    -0.183425940889E+04    0.65497E-04   -0.48075E-03  2640   0.155E-01    0.164E-01
DAV:   9    -0.183425931412E+04    0.94774E-04   -0.17795E-03  2024   0.104E-01
   1 F= -.18342593E+04 E0= -.18342593E+04  d E =-.672341E-15  mag=     1.0000

  free  energy   TOTEN  =     -1834.25931412 eV
  energy  without entropy=    -1834.25931412  energy(sigma->0) =    -1834.25931412
```

It has 1 electron more than the nominal charges would give. It started from PET-MAD's structure, with the bonds round one or two ions bent to hold the extra charge, slightly shaken. In 14 steps F fell by 0.44 eV, E0 ended at −1834.2593 eV, and the largest force ended at 0.041 eV/Å. The cell's moment is 1.00 μB. The relaxation and the second sampling of k took 78 min of wall time on 16 CPU cores.

Its atoms are O 1 to 72, K 73 to 76, V 77 to 100, Ag 101 to 108, Au 109 to 117 and Tl 118 to 121. These are the relaxed atoms nearest to the defect, and any others that moved far or hold much spin, with the moments that VASP found in their spheres.

| Atom | From the defect (Å) | Offset x, y, z (Å) | Moved (Å) | Moment (μB) |
|---|---|---|---|---|
| Au117 (the defect's) | 0.00 | 0.00 0.00 0.00 |  | 0.14 |
| O11 | 2.44 | −0.90 −0.64 −2.17 | 0.08 | −0.02 |
| O59 | 2.72 | −1.74 −1.90 0.87 | 0.06 | −0.01 |
| Au109 | 2.78 | −0.24 2.55 1.08 | 0.22 | 0.07 |
| Au111 | 2.84 | 1.50 −1.78 1.63 | 0.13 | 0.05 |
| Au114 | 2.89 | 2.41 −0.58 −1.49 | 0.09 | 0.04 |
| O66 | 2.99 | 0.62 1.43 2.55 | 0.13 | −0.02 |
| O18 | 3.22 | 1.68 2.64 −0.76 | 0.08 | −0.01 |
| O51 | 3.27 | −2.07 1.93 −1.64 | 0.09 | 0.00 |
| Tl120 | 3.33 | 0.41 1.61 −2.88 | 0.03 | 0.01 |
| O4 | 3.40 | 1.36 −2.05 −2.34 | 0.05 | −0.01 |
| V80 | 3.45 | −0.32 −2.10 −2.72 | 0.06 | 0.13 |
| Tl119 | 3.53 | −1.23 −0.79 3.21 | 0.06 | 0.01 |
| O27 | 3.56 | −2.96 0.64 1.87 | 0.02 | 0.00 |
| V98 | 3.97 | 2.27 1.25 3.00 | 0.05 | 0.23 |

These pairs are much closer than any of their kind in the perfect crystal: Au–Au at 2.78 Å, Au–Au at 2.84 Å and Au–Au at 2.89 Å.

VASP's levels round the last filled one were these, in eV.

```
 spin component 1
 k-point     1 :       0.2300   -0.2720    0.2500
  band No.  band energies     occupation
    477       1.9556      1.00000
    478       1.9703      1.00000
    479       2.1427      1.00000
    480       2.2389      1.00000
    481       2.3425      1.00000
    482       3.2925      1.00000
    483       3.9365      0.00000
    484       3.9561      0.00000
    485       3.9939      0.00000
    486       4.0519      0.00000
    487       4.0635      0.00000
    488       4.0981      0.00000
 spin component 2
 k-point     1 :       0.2300   -0.2720    0.2500
  band No.  band energies     occupation
    476       1.9453      1.00000
    477       1.9638      1.00000
    478       1.9779      1.00000
    479       2.1977      1.00000
    480       2.2834      1.00000
    481       2.3490      1.00000
    482       3.5848      0.00000
    483       3.9587      0.00000
    484       4.0054      0.00000
    485       4.0295      0.00000
    486       4.0831      0.00000
    487       4.1050      0.00000
```

The mean potential at the atoms differs from the perfect cell's so that −0.151 eV is added to each, and the perfect cell's highest filled level, 2.193 eV, is taken away. The shares are from VASP's projections on the atoms.

| Spin | Band | Level (eV) | Filling | Atoms spanned | Largest shares |
|---|---|---|---|---|---|
| up | 482 | 0.95 | 1.00 | 11.4 | V98 17%, Au117 16%, V80 10% |
| up | 483 | 1.59 | 0.00 | 14.4 | V98 21%, V90 10%, V82 5% |
| down | 481 | 0.01 | 1.00 | 6.2 | Au113 38%, Ag104 7%, O68 5% |
| down | 482 | 1.24 | 0.00 | 12.9 | Au117 18%, V98 10%, V80 10% |

E_defect − E_perfect = −1834.2593 − (−1785.1356) = −49.124 eV.

With the second sampling of k the same atoms gave this.

```
   1 F= -.18342478E+04 E0= -.18342478E+04  d E =-.792442E-13  mag=     1.0000
```

There the difference is −1834.2478 − (−1785.1307) = −49.117 eV. The error bar is √(0.007² + 0.002²), which is rounded to 0.01 eV.

Against the pure elements, with E_F = 0, E_f = −49.124 − (−50.383) = 1.26 ± 0.01 eV. It becomes 1.26 − (0.03) = 1.23 eV when fixed by the rival phases.

##### Charge −1

VASP printed this energy after each step of the relaxation, in eV, and then these last iterations.

```
   1 F= -.18296658E+04 E0= -.18296658E+04  d E =-.112243E-10  mag=    -0.0018
   1 F= -.18303721E+04 E0= -.18303721E+04  d E =-.183037E+04  mag=     0.0000
   2 F= -.18305760E+04 E0= -.18305760E+04  d E =-.183058E+04  mag=    -0.0000
   3 F= -.18306478E+04 E0= -.18306478E+04  d E =-.183065E+04  mag=    -0.0000
   4 F= -.18306913E+04 E0= -.18306913E+04  d E =-.183069E+04  mag=     0.0000
   5 F= -.18307011E+04 E0= -.18307011E+04  d E =-.183070E+04  mag=     0.0000
   6 F= -.18307124E+04 E0= -.18307124E+04  d E =-.183071E+04  mag=     0.0000
   7 F= -.18307135E+04 E0= -.18307135E+04  d E =-.183071E+04  mag=     0.0000
   8 F= -.18307169E+04 E0= -.18307169E+04  d E =-.183072E+04  mag=    -0.0000
   9 F= -.18307166E+04 E0= -.18307166E+04  d E =-.183072E+04  mag=    -0.0000
  10 F= -.18307178E+04 E0= -.18307178E+04  d E =-.183072E+04  mag=     0.0000
  11 F= -.18307167E+04 E0= -.18307167E+04  d E =-.183072E+04  mag=    -0.0000
  12 F= -.18307180E+04 E0= -.18307180E+04  d E =-.183072E+04  mag=    -0.0000
   1 F= -.18307168E+04 E0= -.18307168E+04  d E =-.365503E-36  mag=    -0.0000

       N       E                     dE             d eps       ncg     rms          rms(c)
...
DAV:   5    -0.183071733228E+04    0.65872E-02   -0.11036E-01  2832   0.798E-01    0.572E-01
DAV:   6    -0.183071830109E+04   -0.96881E-03   -0.53259E-02  2736   0.488E-01    0.515E-01
DAV:   7    -0.183071718990E+04    0.11112E-02   -0.20696E-02  2656   0.333E-01    0.246E-01
DAV:   8    -0.183071693605E+04    0.25385E-03   -0.72345E-03  2608   0.171E-01    0.190E-01
DAV:   9    -0.183071699379E+04   -0.57745E-04   -0.38684E-03  2544   0.140E-01    0.147E-01
DAV:  10    -0.183071684472E+04    0.14907E-03   -0.84605E-04  1296   0.869E-02
   1 F= -.18307168E+04 E0= -.18307168E+04  d E =-.365503E-36  mag=    -0.0000

  free  energy   TOTEN  =     -1830.71684472 eV
  energy  without entropy=    -1830.71684472  energy(sigma->0) =    -1830.71684472
```

It has 2 electrons more than the nominal charges would give. It started from PET-MAD's structure, with the bonds round one or two ions bent to hold the extra charge, slightly shaken. In 14 steps F fell by 1.05 eV, E0 ended at −1830.7168 eV, and the largest force ended at 0.051 eV/Å. The cell's moment is 0.00 μB. The relaxation and the second sampling of k took 35 min of wall time on 16 CPU cores.

Its atoms are O 1 to 72, K 73 to 76, V 77 to 100, Ag 101 to 108, Au 109 to 117 and Tl 118 to 121. These are the relaxed atoms nearest to the defect, and any others that moved far or hold much spin, with the moments that VASP found in their spheres.

| Atom | From the defect (Å) | Offset x, y, z (Å) | Moved (Å) | Moment (μB) |
|---|---|---|---|---|
| Au117 (the defect's) | 0.00 | 0.00 0.00 0.00 |  | 0.00 |
| O11 | 2.60 | −0.97 −0.68 −2.32 | 0.08 | 0.00 |
| Au109 | 2.75 | −0.25 2.54 1.03 | 0.22 | 0.00 |
| O59 | 2.76 | −1.77 −1.95 0.80 | 0.08 | 0.00 |
| Au111 | 2.82 | 1.49 −1.79 1.59 | 0.12 | 0.00 |
| Au114 | 2.88 | 2.37 −0.58 −1.53 | 0.12 | 0.00 |
| O66 | 3.02 | 0.64 1.46 2.57 | 0.20 | 0.00 |
| Tl120 | 3.23 | 0.40 1.53 −2.82 | 0.11 | 0.00 |
| O18 | 3.23 | 1.67 2.65 −0.79 | 0.08 | 0.00 |
| O51 | 3.31 | −2.08 1.94 −1.70 | 0.07 | 0.00 |
| Tl119 | 3.32 | −1.14 −0.73 3.03 | 0.23 | 0.00 |
| O4 | 3.43 | 1.33 −2.06 −2.40 | 0.04 | 0.00 |
| V80 | 3.54 | −0.35 −2.14 −2.80 | 0.09 | 0.00 |
| O27 | 3.55 | −2.99 0.62 1.80 | 0.01 | 0.00 |

These pairs are much closer than any of their kind in the perfect crystal: Au–Au at 2.75 Å, Au–Au at 2.82 Å and Au–Au at 2.88 Å.

VASP's levels round the last filled one were these, in eV. The second spin's were the same.

```
 spin component 1
 k-point     1 :       0.2300   -0.2720    0.2500
  band No.  band energies     occupation
    477       1.9760      1.00000
    478       2.0554      1.00000
    479       2.2876      1.00000
    480       2.3299      1.00000
    481       2.4062      1.00000
    482       3.5037      1.00000
    483       3.9417      0.00000
    484       3.9851      0.00000
    485       4.0225      0.00000
    486       4.0753      0.00000
    487       4.1048      0.00000
    488       4.1205      0.00000
```

The mean potential at the atoms differs from the perfect cell's so that −0.162 eV is added to each, and the perfect cell's highest filled level, 2.193 eV, is taken away. The shares are from VASP's projections on the atoms.

| Band | Level (eV) | Filling | Atoms spanned | Largest shares |
|---|---|---|---|---|
| 482 | 1.15 | 1.00 | 12.7 | Au117 18%, V98 12%, Au109 10% |
| 483 | 1.59 | 0.00 | 10.5 | V86 20%, V81 18%, V78 11% |

VASP's potentials at the atoms were these, in eV.

```
       1 -76.0150       2 -75.9257       3 -76.1350       4 -76.3386       5 -76.0696
       6 -76.2645       7 -76.1758       8 -75.8736       9 -76.3321      10 -76.4611
      11 -76.1690      12 -76.3143      13 -76.1100      14 -76.0074      15 -76.4331
      16 -76.7460      17 -76.1332      18 -76.0834      19 -76.0656      20 -76.2596
      21 -76.3693      22 -76.4764      23 -76.4636      24 -76.3861      25 -76.0286
      26 -76.1233      27 -76.1386      28 -76.5834      29 -76.1310      30 -76.6727
      31 -76.2510      32 -75.8253      33 -76.3639      34 -76.7178      35 -76.2711
      36 -76.4310      37 -76.0981      38 -75.9640      39 -76.0877      40 -76.4897
      41 -76.0554      42 -76.2396      43 -76.1072      44 -75.7590      45 -76.3681
      46 -76.4594      47 -76.2882      48 -76.2873      49 -76.0639      50 -75.9833
      51 -76.2687      52 -76.6017      53 -76.1259      54 -76.2387      55 -76.1063
      56 -76.1684      57 -76.4548      58 -76.5812      59 -76.2568      60 -76.3622
      61 -76.0295      62 -76.1036      63 -76.1220      64 -76.5506      65 -75.9984
      66 -76.3868      67 -76.1865      68 -75.8239      69 -76.3296      70 -76.5246
      71 -76.2514      72 -76.3881      73 -12.4641      74 -12.4098      75 -12.4133
      76 -12.4622      77 -56.5520      78 -56.7713      79 -56.6156      80 -56.4912
      81 -56.8314      82 -56.4744      83 -56.6387      84 -56.8637      85 -56.4339
      86 -57.0433      87 -56.7353      88 -56.7592      89 -56.4928      90 -56.7157
      91 -56.6140      92 -56.7787      93 -56.5943      94 -56.7069      95 -56.6036
      96 -56.5928      97 -56.4434      98 -56.5540      99 -56.6890     100 -56.7551
     101 -79.0961     102 -79.1216     103 -79.1295     104 -79.5683     105 -79.0931
     106 -79.1367     107 -79.1388     108 -79.5457     109 -74.6347     110 -75.1103
     111 -75.1282     112 -75.2323     113 -74.7316     114 -75.0309     115 -75.2093
     116 -75.1933     117 -73.6161     118 -91.3977     119 -91.2926     120 -91.2766
     121 -91.3978
```

The point-charge model gives +0.107 eV for the images. Beyond 5.82 Å the 62 far atoms' potentials differ from the model's by −0.168 V, with a scatter of 0.028 V. So E_corr = 0.107 − (−1)(−0.168) = −0.061 eV.

E_defect − E_perfect = −1830.7168 − (−1785.1356) = −45.581 eV.

With the second sampling of k the same atoms gave this.

```
   1 F= -.18306970E+04 E0= -.18306970E+04  d E =-.197801E-11  mag=    -0.0000
```

There the difference is −1830.6970 − (−1785.1307) = −45.566 eV. The error bar is √(0.015² + 0.028² + 0.002²), which is rounded to 0.03 eV.

Against the pure elements, with E_F = 0, E_f = −45.581 + (−0.061) − (−50.383) + (−1)(1.759) = 2.98 ± 0.03 eV. It becomes 2.98 − (0.03) = 2.96 eV when fixed by the rival phases.

##### Its transition levels

Its lowest states cross where E_F = (1.26 − (−0.08))/1 = 1.34 eV, from +1 to 0 and E_F = (2.98 − (1.26))/1 = 1.72 eV, from 0 to −1.

#### The Au-on-K antisite, on site K2

##### Charge 0

VASP printed this energy after each step of the relaxation, in eV, and then these last iterations.

```
   1 F= -.18246233E+04 E0= -.18246233E+04  d E =-.301861E-21
   1 F= -.18244857E+04 E0= -.18244857E+04  d E =-.182449E+04
   2 F= -.18248321E+04 E0= -.18248321E+04  d E =-.182483E+04
   3 F= -.18248290E+04 E0= -.18248290E+04  d E =-.182483E+04
   4 F= -.18248721E+04 E0= -.18248721E+04  d E =-.182487E+04
   5 F= -.18248711E+04 E0= -.18248711E+04  d E =-.182487E+04
   6 F= -.18248803E+04 E0= -.18248803E+04  d E =-.182488E+04
   7 F= -.18248804E+04 E0= -.18248804E+04  d E =-.182488E+04
   8 F= -.18248826E+04 E0= -.18248826E+04  d E =-.182488E+04
   9 F= -.18248815E+04 E0= -.18248815E+04  d E =-.182488E+04
  10 F= -.18248831E+04 E0= -.18248831E+04  d E =-.182488E+04
  11 F= -.18248825E+04 E0= -.18248825E+04  d E =-.182488E+04
  12 F= -.18248834E+04 E0= -.18248834E+04  d E =-.182488E+04
   1 F= -.18248827E+04 E0= -.18248827E+04  d E =-.283528E-18

       N       E                     dE             d eps       ncg     rms          rms(c)
...
DAV:   4    -0.182488767282E+04    0.39404E-01   -0.25166E-01  1432   0.153E+00    0.757E-01
DAV:   5    -0.182488730184E+04    0.37098E-03   -0.14058E-01  1384   0.829E-01    0.730E-01
DAV:   6    -0.182488399374E+04    0.33081E-02   -0.38537E-02  1368   0.437E-01    0.461E-01
DAV:   7    -0.182488297714E+04    0.10166E-02   -0.17567E-02  1336   0.271E-01    0.220E-01
DAV:   8    -0.182488277595E+04    0.20119E-03   -0.37096E-03  1264   0.151E-01    0.172E-01
DAV:   9    -0.182488270042E+04    0.75524E-04   -0.20363E-03  1104   0.107E-01
   1 F= -.18248827E+04 E0= -.18248827E+04  d E =-.283528E-18

  free  energy   TOTEN  =     -1824.88270042 eV
  energy  without entropy=    -1824.88270042  energy(sigma->0) =    -1824.88270042
```

At this charge every ion could keep its nominal one. It started from PET-MAD's structure, slightly shaken. In 14 steps F fell by 0.26 eV, E0 ended at −1824.8827 eV, and the largest force ended at 0.050 eV/Å. Its electrons are even in number, and this run had no unpaired spins. The relaxation and the second sampling of k took 40 min of wall time on 16 CPU cores.

Its atoms are O 1 to 72, K 73 to 75, V 76 to 99, Ag 100 to 107, Au 108 to 116 and Tl 117 to 120. These are the relaxed atoms nearest to the defect, and any others that moved far.

| Atom | From the defect (Å) | Offset x, y, z (Å) | Moved (Å) |
|---|---|---|---|
| Au112 (the defect's) | 0.00 | 0.00 0.00 0.00 | 1.23 |
| O8 | 2.05 | −0.94 1.13 −1.44 | 0.16 |
| O54 | 2.06 | 0.96 −1.38 1.19 | 0.38 |
| O20 | 2.60 | −1.83 −0.32 1.81 | 0.09 |
| O42 | 2.60 | 1.76 −0.55 −1.83 | 0.22 |
| Tl117 | 3.01 | −0.34 −2.85 −0.91 | 0.15 |
| O1 | 3.22 | −2.16 2.30 0.67 | 0.08 |
| V76 | 3.25 | −2.39 0.46 −2.15 | 0.07 |
| O7 | 3.34 | −3.29 0.10 −0.57 | 0.04 |
| O14 | 3.43 | 2.20 0.29 2.62 | 0.08 |
| O4 | 3.44 | 0.26 3.42 −0.26 | 0.07 |
| O3 | 3.45 | −1.92 −1.03 −2.67 | 0.08 |
| O38 | 3.45 | 3.10 1.39 −0.58 | 0.11 |
| V93 | 3.53 | 2.50 −1.73 1.80 | 0.16 |

VASP's levels round the last filled one were these, in eV.

```
 k-point     1 :       0.2300   -0.2720    0.2500
  band No.  band energies     occupation
    473       1.9226      2.00000
    474       1.9510      2.00000
    475       1.9703      2.00000
    476       2.2124      2.00000
    477       2.2879      2.00000
    478       2.3471      2.00000
    479       3.8481      0.00000
    480       3.8927      0.00000
    481       3.9211      0.00000
    482       3.9502      0.00000
    483       4.0147      0.00000
    484       4.0267      0.00000
```

The mean potential at the atoms differs from the perfect cell's so that −0.090 eV is added to each, and the perfect cell's highest filled level, 2.193 eV, is taken away. The shares are from VASP's projections on the atoms.

| Band | Level (eV) | Filling | Atoms spanned | Largest shares |
|---|---|---|---|---|
| 478 | 0.06 | 1.00 | 6 | Au108 38%, Au112 8%, O32 5% |
| 479 | 1.56 | 0.00 | 9.3 | V85 24%, V93 17%, V77 10% |

E_defect − E_perfect = −1824.8827 − (−1785.1356) = −39.747 eV.

With the second sampling of k the same atoms gave this.

```
   1 F= -.18248780E+04 E0= -.18248780E+04  d E =-.521902E-23
```

There the difference is −1824.8780 − (−1785.1307) = −39.747 eV. The error bar is √(0.000² + 0.001²), which is rounded to 0.01 eV.

Against the pure elements, with E_F = 0, E_f = −39.747 + (−5.710) − (−50.383) = 4.93 ± 0.01 eV. It becomes 4.93 + (−3.69) − (0.03) = 1.21 eV when fixed by the rival phases.

##### Charge −1, from the atoms of charge −2

VASP printed this energy after each step of the relaxation, in eV, and then these last iterations.

```
   1 F= -.18209283E+04 E0= -.18209257E+04  d E =-.523443E-02  mag=     0.9992
   1 F= -.18209816E+04 E0= -.18209816E+04  d E =-.182098E+04  mag=     1.0012
   2 F= -.18211622E+04 E0= -.18211622E+04  d E =-.182116E+04  mag=     1.0068
   3 F= -.18211589E+04 E0= -.18211589E+04  d E =-.182116E+04  mag=     0.9976
   4 F= -.18212029E+04 E0= -.18212029E+04  d E =-.182120E+04  mag=     0.9993
   5 F= -.18212032E+04 E0= -.18212032E+04  d E =-.182120E+04  mag=     1.0009
   6 F= -.18212117E+04 E0= -.18212117E+04  d E =-.182121E+04  mag=     0.9998
   7 F= -.18212111E+04 E0= -.18212111E+04  d E =-.182121E+04  mag=     1.0003
   8 F= -.18212142E+04 E0= -.18212142E+04  d E =-.182121E+04  mag=     1.0001
   1 F= -.18212128E+04 E0= -.18212128E+04  d E =-.161038E-14  mag=     1.0000
   1 F= -.18212144E+04 E0= -.18212144E+04  d E =-.265406E-15  mag=     1.0000

       N       E                     dE             d eps       ncg     rms          rms(c)
...
DAV:   3    -0.182122540960E+04    0.26309E-01   -0.23072E-01  2696   0.112E+00    0.743E-01
DAV:   4    -0.182121582994E+04    0.95797E-02   -0.72424E-02  2912   0.703E-01    0.482E-01
DAV:   5    -0.182121548915E+04    0.34079E-03   -0.38389E-02  2776   0.456E-01    0.404E-01
DAV:   6    -0.182121470613E+04    0.78302E-03   -0.14486E-02  2656   0.248E-01    0.185E-01
DAV:   7    -0.182121437460E+04    0.33153E-03   -0.31150E-03  2416   0.127E-01    0.104E-01
DAV:   8    -0.182121437785E+04   -0.32595E-05   -0.11309E-03  1552   0.840E-02
   1 F= -.18212144E+04 E0= -.18212144E+04  d E =-.265406E-15  mag=     1.0000

  free  energy   TOTEN  =     -1821.21437785 eV
  energy  without entropy=    -1821.21437785  energy(sigma->0) =    -1821.21437785
```

It has 1 electron more than the nominal charges would give. It started from an earlier relaxed structure of charge −2, whose atoms had ended in other places. In 11 steps F fell by 0.29 eV, E0 ended at −1821.2144 eV, and the largest force ended at 0.018 eV/Å. The cell's moment is 1.00 μB. The relaxation and the second sampling of k took 72 min of wall time on 16 CPU cores.

Its atoms are O 1 to 72, K 73 to 75, V 76 to 99, Ag 100 to 107, Au 108 to 116 and Tl 117 to 120. These are the relaxed atoms nearest to the defect, and any others that moved far or hold much spin, with the moments that VASP found in their spheres.

| Atom | From the defect (Å) | Offset x, y, z (Å) | Moved (Å) | Moment (μB) |
|---|---|---|---|---|
| Au112 (the defect's) | 0.00 | 0.00 0.00 0.00 | 1.21 | 0.01 |
| O4 | 2.06 | −0.79 1.38 −1.32 | 0.38 | 0.01 |
| O14 | 2.07 | 0.94 −1.30 1.30 | 0.30 | 0.00 |
| O38 | 2.69 | 1.97 −0.36 −1.80 | 0.16 | 0.00 |
| O52 | 2.81 | −1.92 0.30 2.03 | 0.24 | 0.00 |
| Au114 | 3.09 | 0.18 3.01 −0.66 | 0.14 | 0.00 |
| V82 | 3.27 | 2.41 −0.75 2.08 | 0.08 | 0.01 |
| Au110 | 3.31 | −0.78 1.82 2.66 | 0.08 | 0.00 |
| O24 | 3.36 | 2.01 0.78 2.58 | 0.16 | 0.00 |
| O1 | 3.42 | −3.36 0.49 −0.43 | 0.14 | −0.01 |
| O54 | 3.42 | −0.24 −3.41 0.14 | 0.10 | 0.00 |
| O48 | 3.45 | 2.80 1.91 −0.67 | 0.08 | 0.00 |
| O57 | 3.51 | 3.44 −0.44 0.53 | 0.04 | 0.00 |
| O8 | 3.52 | −2.16 −0.56 −2.72 | 0.05 | 0.00 |
| V79 | 3.55 | −2.63 1.55 −1.82 | 0.12 | 0.89 |

VASP's levels round the last filled one were these, in eV.

```
 spin component 1
 k-point     1 :       0.2300   -0.2720    0.2500
  band No.  band energies     occupation
    474       1.9574      1.00000
    475       2.0424      1.00000
    476       2.2812      1.00000
    477       2.3259      1.00000
    478       2.3846      1.00000
    479       3.5567      1.00000
    480       3.8967      0.00000
    481       3.9328      0.00000
    482       3.9396      0.00000
    483       4.0015      0.00000
    484       4.0152      0.00000
    485       4.0489      0.00000
 spin component 2
 k-point     1 :       0.2300   -0.2720    0.2500
  band No.  band energies     occupation
    473       1.9168      1.00000
    474       1.9894      1.00000
    475       2.0433      1.00000
    476       2.2842      1.00000
    477       2.3267      1.00000
    478       2.4214      1.00000
    479       3.8995      0.00000
    480       3.9373      0.00000
    481       3.9452      0.00000
    482       4.0060      0.00000
    483       4.0208      0.00000
    484       4.0554      0.00000
```

The mean potential at the atoms differs from the perfect cell's so that −0.120 eV is added to each, and the perfect cell's highest filled level, 2.193 eV, is taken away. The shares are from VASP's projections on the atoms.

| Spin | Band | Level (eV) | Filling | Atoms spanned | Largest shares |
|---|---|---|---|---|---|
| up | 479 | 1.24 | 1.00 | 2.2 | V79 67%, O4 6%, V87 4% |
| up | 480 | 1.58 | 0.00 | 17 | V85 14%, V77 11%, V97 9% |
| down | 478 | 0.11 | 1.00 | 3.4 | Au112 53%, Au114 8%, O38 5% |
| down | 479 | 1.59 | 0.00 | 16.9 | V85 14%, V77 11%, V97 9% |

VASP's potentials at the atoms were these, in eV.

```
       1 -75.9034       2 -75.9329       3 -76.1197       4 -76.1201       5 -76.1117
       6 -76.3277       7 -76.1672       8 -75.8848       9 -76.4422      10 -76.5087
      11 -75.8371      12 -76.3546      13 -76.0904      14 -76.4989      15 -76.3946
      16 -76.7589      17 -76.1557      18 -76.2414      19 -76.1764      20 -76.2722
      21 -76.3929      22 -76.6214      23 -76.4557      24 -76.6024      25 -75.8819
      26 -76.1579      27 -76.1847      28 -76.6334      29 -76.1523      30 -76.7280
      31 -76.2784      32 -75.9234      33 -76.4389      34 -76.7514      35 -76.1735
      36 -76.4807      37 -76.1286      38 -76.0723      39 -76.1330      40 -76.5163
      41 -76.1192      42 -76.3555      43 -76.2025      44 -75.8917      45 -76.4700
      46 -76.4090      47 -76.3413      48 -76.3096      49 -76.1031      50 -76.0041
      51 -76.4755      52 -76.7088      53 -76.1780      54 -76.2350      55 -76.1020
      56 -76.2850      57 -76.4739      58 -76.6734      59 -76.2071      60 -76.3963
      61 -76.0873      62 -76.1465      63 -76.1208      64 -76.6126      65 -76.1558
      66 -76.6860      67 -76.2553      68 -75.8516      69 -76.3943      70 -76.7159
      71 -76.3060      72 -76.4362      73 -12.4697      74 -12.5131      75 -12.3602
      76 -56.5338      77 -56.8604      78 -56.6677      79 -55.3839      80 -56.7580
      81 -56.6987      82 -56.8624      83 -56.8964      84 -56.5072      85 -57.0829
      86 -56.7918      87 -56.7222      88 -56.5712      89 -56.7730      90 -56.5865
      91 -56.7796      92 -56.8391      93 -56.6380      94 -56.6493      95 -56.6143
      96 -56.4491      97 -57.0607      98 -56.7368      99 -56.7879     100 -79.1756
     101 -79.1518     102 -79.2032     103 -79.5867     104 -79.1515     105 -79.1791
     106 -79.1958     107 -79.5705     108 -74.7779     109 -75.1267     110 -75.2892
     111 -75.2268     112 -74.2605     113 -74.7725     114 -75.0080     115 -75.2499
     116 -75.2841     117 -91.3535     118 -91.4373     119 -91.3406     120 -91.4178
```

The point-charge model gives +0.107 eV for the images. Beyond 5.82 Å the 59 far atoms' potentials differ from the model's by −0.136 V, with a scatter of 0.037 V. So E_corr = 0.107 − (−1)(−0.136) = −0.029 eV.

E_defect − E_perfect = −1821.2144 − (−1785.1356) = −36.079 eV.

With the second sampling of k the same atoms gave this.

```
   1 F= -.18212062E+04 E0= -.18212062E+04  d E =-.155388E-12  mag=     1.0000
```

There the difference is −1821.2062 − (−1785.1307) = −36.076 eV. The error bar is √(0.003² + 0.037² + 0.001²), which is rounded to 0.04 eV.

Against the pure elements, with E_F = 0, E_f = −36.079 + (−0.029) + (−5.710) − (−50.383) + (−1)(1.759) = 6.81 ± 0.04 eV. It becomes 6.81 + (−3.69) − (0.03) = 3.09 eV when fixed by the rival phases.

##### Charge −1, another start

VASP printed this energy after each step of the relaxation, in eV, and then these last iterations.

```
   1 F= -.18191946E+04 E0= -.18191946E+04  d E =-.750848E-12  mag=     1.0000
   1 F= -.18194472E+04 E0= -.18194472E+04  d E =-.181945E+04  mag=     1.0000
   2 F= -.18202747E+04 E0= -.18202747E+04  d E =-.182027E+04  mag=     1.0000
   3 F= -.18203320E+04 E0= -.18203317E+04  d E =-.182033E+04  mag=     1.0000
   4 F= -.18205149E+04 E0= -.18205149E+04  d E =-.182051E+04  mag=     1.0000
   5 F= -.18205219E+04 E0= -.18205219E+04  d E =-.182052E+04  mag=     1.0000
   6 F= -.18205951E+04 E0= -.18205951E+04  d E =-.182060E+04  mag=     1.0000
   7 F= -.18206895E+04 E0= -.18206895E+04  d E =-.182069E+04  mag=     1.0000
   8 F= -.18207714E+04 E0= -.18207714E+04  d E =-.182077E+04  mag=     1.0000
   9 F= -.18208267E+04 E0= -.18208267E+04  d E =-.182083E+04  mag=     1.0000
  10 F= -.18209214E+04 E0= -.18209214E+04  d E =-.182092E+04  mag=     1.0000
  11 F= -.18208350E+04 E0= -.18208350E+04  d E =-.182084E+04  mag=     1.0000
  12 F= -.18209924E+04 E0= -.18209924E+04  d E =-.182099E+04  mag=     1.0000
  13 F= -.18209975E+04 E0= -.18209975E+04  d E =-.182100E+04  mag=     1.0000
  14 F= -.18210389E+04 E0= -.18210389E+04  d E =-.182104E+04  mag=     1.0000
  15 F= -.18210533E+04 E0= -.18210533E+04  d E =-.182105E+04  mag=     1.0000
  16 F= -.18210678E+04 E0= -.18210678E+04  d E =-.182107E+04  mag=     1.0000
  17 F= -.18210703E+04 E0= -.18210703E+04  d E =-.182107E+04  mag=     1.0000
  18 F= -.18210747E+04 E0= -.18210747E+04  d E =-.182107E+04  mag=     1.0000
  19 F= -.18210755E+04 E0= -.18210755E+04  d E =-.182108E+04  mag=     1.0000
   1 F= -.18210767E+04 E0= -.18210767E+04  d E =-.352385E-17  mag=     1.0000

       N       E                     dE             d eps       ncg     rms          rms(c)
...
DAV:   4    -0.182108391028E+04    0.93541E-02   -0.18918E-01  2712   0.115E+00    0.911E-01
DAV:   5    -0.182107961752E+04    0.42928E-02   -0.77460E-02  2696   0.614E-01    0.572E-01
DAV:   6    -0.182107783427E+04    0.17832E-02   -0.31030E-02  2656   0.394E-01    0.406E-01
DAV:   7    -0.182107689909E+04    0.93519E-03   -0.11746E-02  2680   0.230E-01    0.165E-01
DAV:   8    -0.182107682299E+04    0.76097E-04   -0.34047E-03  2552   0.134E-01    0.161E-01
DAV:   9    -0.182107673840E+04    0.84585E-04   -0.17545E-03  2184   0.102E-01
   1 F= -.18210767E+04 E0= -.18210767E+04  d E =-.352385E-17  mag=     1.0000

  free  energy   TOTEN  =     -1821.07673840 eV
  energy  without entropy=    -1821.07673840  energy(sigma->0) =    -1821.07673840
```

It has 1 electron more than the nominal charges would give. It started from the perfect crystal's positions, with the bonds round one or two ions bent to hold the extra charge, slightly shaken. In 21 steps F fell by 1.88 eV, E0 ended at −1821.0767 eV, and the largest force ended at 0.038 eV/Å. The cell's moment is 1.00 μB. The relaxation and the second sampling of k took 133 min of wall time on 16 CPU cores.

Its atoms are O 1 to 72, K 73 to 75, V 76 to 99, Ag 100 to 107, Au 108 to 116 and Tl 117 to 120. These are the relaxed atoms nearest to the defect, and any others that moved far or hold much spin, with the moments that VASP found in their spheres.

| Atom | From the defect (Å) | Offset x, y, z (Å) | Moved (Å) | Moment (μB) |
|---|---|---|---|---|
| Au112 (the defect's) | 0.00 | 0.00 0.00 0.00 | 1.21 | −0.01 |
| O8 | 2.06 | −0.88 1.15 −1.47 | 0.16 | −0.01 |
| O54 | 2.08 | 0.95 −1.43 1.17 | 0.34 | −0.01 |
| O20 | 2.54 | −1.82 −0.15 1.77 | 0.13 | −0.02 |
| O42 | 2.60 | 1.74 −0.55 −1.85 | 0.20 | 0.00 |
| Tl117 | 3.01 | −0.39 −2.83 −0.94 | 0.15 | 0.00 |
| V76 | 3.20 | −2.31 0.49 −2.17 | 0.03 | 0.07 |
| O1 | 3.21 | −2.16 2.30 0.60 | 0.08 | 0.00 |
| O14 | 3.39 | 2.20 0.29 2.56 | 0.09 | 0.00 |
| O7 | 3.43 | −3.35 0.13 −0.74 | 0.15 | −0.01 |
| O38 | 3.44 | 3.08 1.40 −0.60 | 0.09 | 0.00 |
| O3 | 3.45 | −1.87 −1.01 −2.72 | 0.04 | 0.00 |
| O4 | 3.47 | 0.25 3.45 −0.29 | 0.06 | 0.00 |
| V93 | 3.53 | 2.49 −1.76 1.77 | 0.13 | 0.04 |
| V80 | 3.55 | −3.30 −0.91 0.93 | 0.11 | 0.80 |

VASP's levels round the last filled one were these, in eV.

```
 spin component 1
 k-point     1 :       0.2300   -0.2720    0.2500
  band No.  band energies     occupation
    474       1.9515      1.00000
    475       1.9742      1.00000
    476       2.2547      1.00000
    477       2.3421      1.00000
    478       2.5442      1.00000
    479       3.6575      1.00000
    480       3.8970      0.00000
    481       3.9497      0.00000
    482       3.9631      0.00000
    483       3.9810      0.00000
    484       4.0196      0.00000
    485       4.0410      0.00000
 spin component 2
 k-point     1 :       0.2300   -0.2720    0.2500
  band No.  band energies     occupation
    473       1.9206      1.00000
    474       1.9519      1.00000
    475       1.9749      1.00000
    476       2.2593      1.00000
    477       2.3872      1.00000
    478       2.5932      1.00000
    479       3.9085      0.00000
    480       3.9676      0.00000
    481       3.9837      0.00000
    482       4.0141      0.00000
    483       4.0386      0.00000
    484       4.0581      0.00000
```

The mean potential at the atoms differs from the perfect cell's so that −0.124 eV is added to each, and the perfect cell's highest filled level, 2.193 eV, is taken away. The shares are from VASP's projections on the atoms.

| Spin | Band | Level (eV) | Filling | Atoms spanned | Largest shares |
|---|---|---|---|---|---|
| up | 478 | 0.23 | 1.00 | 4.8 | Au112 43%, O20 12%, Au113 7% |
| up | 479 | 1.34 | 1.00 | 3 | V80 57%, O20 6%, V76 5% |
| up | 480 | 1.58 | 0.00 | 15.4 | V97 16%, V92 11%, V81 9% |
| down | 478 | 0.28 | 1.00 | 4.1 | Au112 46%, O20 16%, Au113 5% |
| down | 479 | 1.59 | 0.00 | 13.9 | V97 18%, V92 11%, V89 10% |

VASP's potentials at the atoms were these, in eV.

```
       1 -76.0783       2 -75.9563       3 -76.2380       4 -76.4714       5 -76.0541
       6 -76.2563       7 -76.1217       8 -76.5196       9 -76.3549      10 -76.4470
      11 -76.2352      12 -76.3619      13 -76.1264      14 -76.0314      15 -75.9556
      16 -76.7640      17 -76.1450      18 -76.2106      19 -76.2291      20 -75.6031
      21 -76.3399      22 -76.6122      23 -76.4883      24 -76.3666      25 -76.0462
      26 -76.1492      27 -76.2126      28 -76.6320      29 -76.1056      30 -76.6768
      31 -76.3023      32 -75.9178      33 -76.3906      34 -76.6090      35 -76.3759
      36 -76.4281      37 -76.1203      38 -75.9638      39 -76.1718      40 -76.5043
      41 -76.1814      42 -76.4138      43 -76.2197      44 -75.8785      45 -76.3794
      46 -76.4533      47 -76.3267      48 -76.2755      49 -76.0560      50 -75.9859
      51 -76.4837      52 -76.7062      53 -76.2021      54 -76.6551      55 -75.9265
      56 -76.2989      57 -76.4648      58 -76.6465      59 -76.1452      60 -76.3570
      61 -76.0312      62 -76.1369      63 -76.0277      64 -76.5640      65 -76.1919
      66 -76.6806      67 -76.2345      68 -75.7979      69 -76.3278      70 -76.7376
      71 -76.2699      72 -76.4265      73 -12.4630      74 -12.4856      75 -12.4302
      76 -56.6494      77 -56.8072      78 -56.6793      79 -56.6838      80 -55.4772
      81 -56.7125      82 -56.5932      83 -56.9165      84 -56.5296      85 -56.9845
      86 -56.7239      87 -56.8674      88 -56.6075      89 -56.7190      90 -56.5807
      91 -56.8121      92 -56.8629      93 -56.8564      94 -56.6655      95 -56.7847
      96 -56.3451      97 -57.0468      98 -56.7533      99 -56.8026     100 -79.1271
     101 -79.2062     102 -79.1726     103 -79.4572     104 -79.1488     105 -79.1091
     106 -79.1998     107 -79.6057     108 -74.7825     109 -75.1990     110 -75.2718
     111 -75.2150     112 -74.5550     113 -74.5773     114 -75.1231     115 -75.2611
     116 -75.2808     117 -91.4115     118 -91.4376     119 -91.4141     120 -91.4520
```

The point-charge model gives +0.107 eV for the images. Beyond 5.82 Å the 58 far atoms' potentials differ from the model's by −0.139 V, with a scatter of 0.044 V. So E_corr = 0.107 − (−1)(−0.139) = −0.032 eV.

E_defect − E_perfect = −1821.0767 − (−1785.1356) = −35.941 eV.

With the second sampling of k the same atoms gave this.

```
   1 F= -.18210694E+04 E0= -.18210694E+04  d E =-.373113E-15  mag=     1.0000
```

There the difference is −1821.0694 − (−1785.1307) = −35.939 eV. The error bar is √(0.002² + 0.044² + 0.001²), which is rounded to 0.05 eV.

Against the pure elements, with E_F = 0, E_f = −35.941 + (−0.032) + (−5.710) − (−50.383) + (−1)(1.759) = 6.94 ± 0.05 eV. It becomes 6.94 + (−3.69) − (0.03) = 3.23 eV when fixed by the rival phases. The first start shown for this charge has a formation energy lower by 0.134 eV, and that one counts.

##### Charge −2

VASP printed this energy after each step of the relaxation, in eV, and then these last iterations.

```
   1 F= -.18145833E+04 E0= -.18145824E+04  d E =-.165921E-02  mag=     2.0000
   1 F= -.18161213E+04 E0= -.18161193E+04  d E =-.181612E+04  mag=     2.0000
   2 F= -.18160546E+04 E0= -.18160544E+04  d E =-.181605E+04  mag=     2.0000
   3 F= -.18165101E+04 E0= -.18165098E+04  d E =-.181651E+04  mag=     2.0000
   4 F= -.18165064E+04 E0= -.18165062E+04  d E =-.181651E+04  mag=     2.0000
   5 F= -.18166287E+04 E0= -.18166284E+04  d E =-.181663E+04  mag=     2.0000
   6 F= -.18165124E+04 E0= -.18165120E+04  d E =-.181651E+04  mag=     2.0000
   7 F= -.18166875E+04 E0= -.18166871E+04  d E =-.181669E+04  mag=     2.0000
   8 F= -.18166537E+04 E0= -.18166532E+04  d E =-.181665E+04  mag=     2.0000
   9 F= -.18167103E+04 E0= -.18167100E+04  d E =-.181671E+04  mag=     2.0000
  10 F= -.18167361E+04 E0= -.18167357E+04  d E =-.181674E+04  mag=     2.0000
  11 F= -.18167427E+04 E0= -.18167422E+04  d E =-.181674E+04  mag=     2.0000
  12 F= -.18168236E+04 E0= -.18168233E+04  d E =-.181682E+04  mag=     2.0000
  13 F= -.18168373E+04 E0= -.18168373E+04  d E =-.181684E+04  mag=     2.0000
  14 F= -.18169618E+04 E0= -.18169618E+04  d E =-.181696E+04  mag=     2.0000
  15 F= -.18167345E+04 E0= -.18167345E+04  d E =-.181673E+04  mag=     2.0000
  16 F= -.18171241E+04 E0= -.18171241E+04  d E =-.181712E+04  mag=     2.0000
  17 F= -.18170220E+04 E0= -.18170220E+04  d E =-.181702E+04  mag=     2.0000
  18 F= -.18172342E+04 E0= -.18172342E+04  d E =-.181723E+04  mag=     2.0000
  19 F= -.18171819E+04 E0= -.18171819E+04  d E =-.181718E+04  mag=     2.0000
  20 F= -.18172995E+04 E0= -.18172995E+04  d E =-.181730E+04  mag=     2.0000
  21 F= -.18171567E+04 E0= -.18171567E+04  d E =-.181716E+04  mag=     2.0000
  22 F= -.18173397E+04 E0= -.18173397E+04  d E =-.181734E+04  mag=     2.0000
  23 F= -.18172668E+04 E0= -.18172668E+04  d E =-.181727E+04  mag=     2.0000
  24 F= -.18173652E+04 E0= -.18173652E+04  d E =-.181737E+04  mag=     2.0000
  25 F= -.18173231E+04 E0= -.18173231E+04  d E =-.181732E+04  mag=     2.0000
  26 F= -.18173797E+04 E0= -.18173797E+04  d E =-.181738E+04  mag=     2.0000
  27 F= -.18173821E+04 E0= -.18173821E+04  d E =-.181738E+04  mag=     2.0000
  28 F= -.18173904E+04 E0= -.18173904E+04  d E =-.181739E+04  mag=     2.0000
  29 F= -.18173721E+04 E0= -.18173721E+04  d E =-.181737E+04  mag=     2.0000
  30 F= -.18173662E+04 E0= -.18173662E+04  d E =-.181737E+04  mag=     2.0000
  31 F= -.18173564E+04 E0= -.18173564E+04  d E =-.181736E+04  mag=     2.0000
  32 F= -.18173936E+04 E0= -.18173936E+04  d E =-.181739E+04  mag=     2.0000
  33 F= -.18170601E+04 E0= -.18170601E+04  d E =-.181706E+04  mag=     2.0000
  34 F= -.18173977E+04 E0= -.18173977E+04  d E =-.181740E+04  mag=     2.0000
  35 F= -.18173940E+04 E0= -.18173940E+04  d E =-.181739E+04  mag=     2.0000
  36 F= -.18173486E+04 E0= -.18173486E+04  d E =-.181735E+04  mag=     2.0000
  37 F= -.18174170E+04 E0= -.18174170E+04  d E =-.181742E+04  mag=     2.0000
  38 F= -.18173911E+04 E0= -.18173911E+04  d E =-.181739E+04  mag=     2.0000
  39 F= -.18174329E+04 E0= -.18174329E+04  d E =-.181743E+04  mag=     2.0000
  40 F= -.18174248E+04 E0= -.18174248E+04  d E =-.181742E+04  mag=     2.0000
  41 F= -.18174162E+04 E0= -.18174162E+04  d E =-.181742E+04  mag=     2.0000
  42 F= -.18172037E+04 E0= -.18172037E+04  d E =-.181720E+04  mag=     2.0000
  43 F= -.18174273E+04 E0= -.18174273E+04  d E =-.181743E+04  mag=     2.0000
  44 F= -.18173998E+04 E0= -.18173998E+04  d E =-.181740E+04  mag=     2.0000
  45 F= -.18174483E+04 E0= -.18174483E+04  d E =-.181745E+04  mag=     2.0000
  46 F= -.18174608E+04 E0= -.18174608E+04  d E =-.181746E+04  mag=     2.0000
  47 F= -.18174494E+04 E0= -.18174494E+04  d E =-.181745E+04  mag=     2.0000
  48 F= -.18174560E+04 E0= -.18174560E+04  d E =-.181746E+04  mag=     2.0000
  49 F= -.18174077E+04 E0= -.18174077E+04  d E =-.181741E+04  mag=     2.0000
  50 F= -.18174690E+04 E0= -.18174690E+04  d E =-.181747E+04  mag=     2.0000
  51 F= -.18174324E+04 E0= -.18174324E+04  d E =-.181743E+04  mag=     2.0000
  52 F= -.18174758E+04 E0= -.18174758E+04  d E =-.181748E+04  mag=     2.0000
  53 F= -.18174712E+04 E0= -.18174712E+04  d E =-.181747E+04  mag=     2.0000
  54 F= -.18174649E+04 E0= -.18174649E+04  d E =-.181746E+04  mag=     2.0000
  55 F= -.18174687E+04 E0= -.18174687E+04  d E =-.181747E+04  mag=     2.0000
  56 F= -.18174593E+04 E0= -.18174593E+04  d E =-.181746E+04  mag=     2.0000
  57 F= -.18174235E+04 E0= -.18174235E+04  d E =-.181742E+04  mag=     2.0000
  58 F= -.18174683E+04 E0= -.18174683E+04  d E =-.181747E+04  mag=     2.0000
  59 F= -.18174293E+04 E0= -.18174293E+04  d E =-.181743E+04  mag=     2.0000
   1 F= -.18174690E+04 E0= -.18174690E+04  d E =-.765392E-19  mag=     2.0000

       N       E                     dE             d eps       ncg     rms          rms(c)
DAV:   1    -0.181746898017E+04   -0.18175E+04   -0.11255E-03  1104   0.562E-02    0.118E-01
DAV:   2    -0.181746898910E+04   -0.89301E-05   -0.17427E-04  1080   0.356E-02    0.917E-02
DAV:   3    -0.181746898905E+04    0.45824E-07   -0.76900E-05  1056   0.181E-02
   1 F= -.18174690E+04 E0= -.18174690E+04  d E =-.765392E-19  mag=     2.0000

  free  energy   TOTEN  =     -1817.46898905 eV
  energy  without entropy=    -1817.46898905  energy(sigma->0) =    -1817.46898905
```

It has 2 electrons more than the nominal charges would give. It started from the perfect crystal's positions, with the bonds round one or two ions bent to hold the extra charge, slightly shaken. In 61 steps F fell by 2.89 eV, E0 ended at −1817.4690 eV, and the largest force ended at 0.160 eV/Å. The cell's moment is 2.00 μB. The relaxation and the second sampling of k took 340 min of wall time on 16 CPU cores.

Its atoms are O 1 to 72, K 73 to 75, V 76 to 99, Ag 100 to 107, Au 108 to 116 and Tl 117 to 120. These are the relaxed atoms nearest to the defect, and any others that moved far or hold much spin, with the moments that VASP found in their spheres.

| Atom | From the defect (Å) | Offset x, y, z (Å) | Moved (Å) | Moment (μB) |
|---|---|---|---|---|
| Au112 (the defect's) | 0.00 | 0.00 0.00 0.00 | 1.19 | 0.01 |
| O4 | 2.06 | −0.78 1.38 −1.32 | 0.36 | 0.01 |
| O14 | 2.07 | 0.95 −1.30 1.31 | 0.32 | 0.00 |
| O38 | 2.69 | 1.98 −0.35 −1.79 | 0.16 | 0.00 |
| O52 | 2.83 | −1.90 0.29 2.07 | 0.26 | 0.00 |
| Au114 | 3.08 | 0.19 3.01 −0.64 | 0.14 | 0.00 |
| V82 | 3.27 | 2.40 −0.75 2.09 | 0.08 | 0.02 |
| Au110 | 3.36 | −0.80 1.84 2.70 | 0.11 | 0.00 |
| O24 | 3.37 | 2.00 0.78 2.60 | 0.14 | 0.00 |
| O1 | 3.39 | −3.33 0.50 −0.39 | 0.13 | −0.01 |
| O54 | 3.45 | −0.19 −3.44 0.13 | 0.09 | 0.00 |
| O48 | 3.47 | 2.82 1.91 −0.65 | 0.08 | 0.00 |
| O8 | 3.50 | −2.17 −0.55 −2.69 | 0.07 | 0.00 |
| O57 | 3.52 | 3.45 −0.44 0.55 | 0.04 | 0.00 |
| V79 | 3.54 | −2.62 1.53 −1.82 | 0.13 | 0.90 |
| V86 | 5.92 | 1.55 −2.10 5.31 | 0.05 | 0.20 |
| V85 | 6.14 | 0.34 −4.76 3.85 | 0.11 | 0.77 |

VASP's levels round the last filled one were these, in eV.

```
 spin component 1
 k-point     1 :       0.2300   -0.2720    0.2500
  band No.  band energies     occupation
    475       2.0727      1.00000
    476       2.2731      1.00000
    477       2.3326      1.00000
    478       2.3534      1.00000
    479       3.5125      1.00000
    480       3.5569      1.00000
    481       3.9056      0.00000
    482       3.9575      0.00000
    483       3.9772      0.00000
    484       4.0340      0.00000
    485       4.0670      0.00000
    486       4.0820      0.00000
 spin component 2
 k-point     1 :       0.2300   -0.2720    0.2500
  band No.  band energies     occupation
    473       2.0274      1.00000
    474       2.0704      1.00000
    475       2.1294      1.00000
    476       2.2816      1.00000
    477       2.3403      1.00000
    478       2.3824      1.00000
    479       3.9142      0.00000
    480       3.9704      0.00000
    481       4.0237      0.00000
    482       4.0700      0.00000
    483       4.0865      0.00000
    484       4.1097      0.00000
```

The mean potential at the atoms differs from the perfect cell's so that −0.156 eV is added to each, and the perfect cell's highest filled level, 2.193 eV, is taken away. The shares are from VASP's projections on the atoms.

| Spin | Band | Level (eV) | Filling | Atoms spanned | Largest shares |
|---|---|---|---|---|---|
| up | 479 | 1.16 | 1.00 | 2.7 | V79 60%, V85 6%, O4 5% |
| up | 480 | 1.21 | 1.00 | 4 | V85 48%, V86 10%, V79 8% |
| up | 481 | 1.56 | 0.00 | 9 | V97 26%, V89 13%, V92 12% |
| down | 478 | 0.03 | 1.00 | 4 | Au112 48%, Au114 9%, O4 5% |
| down | 479 | 1.56 | 0.00 | 8.6 | V97 27%, V89 14%, V92 12% |

An extra carrier sits on V85, 6.1 Å away, so this state is a polaron at a distance from the defect, and a nearer ion might bind it more strongly.

VASP's potentials at the atoms were these, in eV.

```
       1 -75.9046       2 -75.8963       3 -76.1423       4 -76.1524       5 -75.9136
       6 -76.1714       7 -76.1360       8 -75.8325       9 -76.3937      10 -76.3632
      11 -75.8489      12 -76.2862      13 -76.1025      14 -76.4909      15 -76.3849
      16 -76.7198      17 -76.1010      18 -76.2370      19 -76.1459      20 -76.2547
      21 -76.3917      22 -76.6218      23 -76.4347      24 -76.5884      25 -75.9231
      26 -76.0942      27 -76.1715      28 -76.6491      29 -75.9303      30 -76.3837
      31 -76.1676      32 -75.8689      33 -76.3971      34 -75.6844      35 -76.1653
      36 -76.4668      37 -76.1382      38 -76.1020      39 -76.1638      40 -76.5287
      41 -76.1410      42 -76.3811      43 -76.2326      44 -75.9145      45 -76.5029
      46 -76.4459      47 -76.3664      48 -76.3309      49 -76.1166      50 -75.9816
      51 -76.4937      52 -76.6997      53 -76.1427      54 -76.0986      55 -76.1162
      56 -76.2935      57 -76.4796      58 -76.5468      59 -76.2079      60 -76.3637
      61 -76.1082      62 -76.1584      63 -76.1335      64 -76.6467      65 -76.1761
      66 -76.7151      67 -76.2992      68 -75.8541      69 -76.4062      70 -76.7455
      71 -76.3205      72 -76.4520      73 -12.5282      74 -12.5846      75 -12.4468
      76 -56.5466      77 -56.6781      78 -56.5976      79 -55.4158      80 -56.7430
      81 -56.7024      82 -56.8430      83 -56.8420      84 -56.4992      85 -55.8947
      86 -56.6490      87 -56.7209      88 -56.5898      89 -56.7878      90 -56.6035
      91 -56.7939      92 -56.8502      93 -56.4882      94 -56.5932      95 -56.6305
      96 -56.4555      97 -57.0953      98 -56.7426      99 -56.8060     100 -79.2053
     101 -79.1362     102 -79.2312     103 -79.5570     104 -78.9859     105 -79.1774
     106 -79.0623     107 -79.5934     108 -74.8069     109 -75.1081     110 -75.3325
     111 -75.2621     112 -74.2967     113 -74.6912     114 -75.0358     115 -75.0666
     116 -75.2472     117 -91.3912     118 -91.5004     119 -91.3922     120 -91.4336
```

The point-charge model gives +0.428 eV for the images. Beyond 5.82 Å the 59 far atoms' potentials differ from the model's by −0.229 V, with a scatter of 0.212 V. So E_corr = 0.428 − (−2)(−0.229) = −0.029 eV.

E_defect − E_perfect = −1817.4690 − (−1785.1356) = −32.333 eV.

With the second sampling of k the same atoms gave this.

```
   1 F= -.18174596E+04 E0= -.18174596E+04  d E =-.504169E-19  mag=     2.0000
```

There the difference is −1817.4596 − (−1785.1307) = −32.329 eV. The error bar is √(0.004² + 0.425² + 0.013²), which is rounded to 0.43 eV.

Against the pure elements, with E_F = 0, E_f = −32.333 + (−0.029) + (−5.710) − (−50.383) + (−2)(1.759) = 8.79 ± 0.43 eV. It becomes 8.79 + (−3.69) − (0.03) = 5.08 eV when fixed by the rival phases.

##### Charge −2, another start, from the atoms of charge −1

VASP printed this energy after each step of the relaxation, in eV, and then these last iterations.

```
   1 F= -.18168682E+04 E0= -.18168612E+04  d E =-.139430E-01
   1 F= -.18169384E+04 E0= -.18169331E+04  d E =-.181694E+04
   2 F= -.18169864E+04 E0= -.18169800E+04  d E =-.181699E+04
   3 F= -.18169894E+04 E0= -.18169834E+04  d E =-.181699E+04
   4 F= -.18170043E+04 E0= -.18169983E+04  d E =-.181700E+04
   5 F= -.18170059E+04 E0= -.18169999E+04  d E =-.181701E+04
   6 F= -.18170144E+04 E0= -.18170084E+04  d E =-.181701E+04
   7 F= -.18170272E+04 E0= -.18170218E+04  d E =-.181703E+04
   8 F= -.18170001E+04 E0= -.18169968E+04  d E =-.181700E+04
   9 F= -.18170408E+04 E0= -.18170357E+04  d E =-.181704E+04
  10 F= -.18170231E+04 E0= -.18170207E+04  d E =-.181702E+04
  11 F= -.18170509E+04 E0= -.18170464E+04  d E =-.181705E+04
  12 F= -.18170519E+04 E0= -.18170479E+04  d E =-.181705E+04
  13 F= -.18170539E+04 E0= -.18170500E+04  d E =-.181705E+04
  14 F= -.18170539E+04 E0= -.18170498E+04  d E =-.181705E+04
  15 F= -.18170544E+04 E0= -.18170502E+04  d E =-.181705E+04
   1 F= -.18170541E+04 E0= -.18170501E+04  d E =-.795587E-02

       N       E                     dE             d eps       ncg     rms          rms(c)
...
DAV:   9    -0.181705732731E+04   -0.36209E-03   -0.57642E-02  1360   0.583E-01    0.755E-01
DAV:  10    -0.181705461378E+04    0.27135E-02   -0.30152E-02  1336   0.452E-01    0.404E-01
DAV:  11    -0.181705470466E+04   -0.90876E-04   -0.13143E-02  1360   0.269E-01    0.347E-01
DAV:  12    -0.181705421127E+04    0.49339E-03   -0.71607E-03  1312   0.203E-01    0.199E-01
DAV:  13    -0.181705420481E+04    0.64661E-05   -0.36702E-03  1160   0.133E-01    0.180E-01
DAV:  14    -0.181705412320E+04    0.81604E-04   -0.14309E-03   712   0.865E-02
   1 F= -.18170541E+04 E0= -.18170501E+04  d E =-.795587E-02

  free  energy   TOTEN  =     -1817.05412320 eV
  energy  without entropy=    -1817.04616733  energy(sigma->0) =    -1817.05014527
```

It started from an earlier relaxed structure of charge −1, whose atoms had ended in other places. In 17 steps F fell by 0.19 eV, E0 ended at −1817.0502 eV, and the largest force ended at 0.077 eV/Å. Its electrons are even in number, and this run had no unpaired spins. The relaxation and the second sampling of k took 72 min of wall time on 16 CPU cores.

Its atoms are O 1 to 72, K 73 to 75, V 76 to 99, Ag 100 to 107, Au 108 to 116 and Tl 117 to 120. These are the relaxed atoms nearest to the defect, and any others that moved far.

| Atom | From the defect (Å) | Offset x, y, z (Å) | Moved (Å) |
|---|---|---|---|
| Au112 (the defect's) | 0.00 | 0.00 0.00 0.00 | 1.25 |
| O8 | 2.05 | −0.94 1.14 −1.42 | 0.14 |
| O54 | 2.06 | 0.97 −1.39 1.17 | 0.40 |
| O20 | 2.61 | −1.81 −0.34 1.85 | 0.09 |
| O42 | 2.61 | 1.78 −0.57 −1.83 | 0.24 |
| Tl117 | 3.02 | −0.34 −2.87 −0.87 | 0.15 |
| O1 | 3.21 | −2.15 2.28 0.70 | 0.09 |
| V76 | 3.23 | −2.39 0.44 −2.13 | 0.09 |
| O7 | 3.31 | −3.27 0.08 −0.54 | 0.03 |
| O4 | 3.42 | 0.27 3.40 −0.22 | 0.09 |
| O3 | 3.43 | −1.89 −1.03 −2.66 | 0.07 |
| O14 | 3.45 | 2.23 0.26 2.61 | 0.07 |
| O38 | 3.46 | 3.13 1.37 −0.57 | 0.12 |
| V80 | 3.53 | −3.24 −0.95 1.03 | 0.08 |

VASP's levels round the last filled one were these, in eV.

```
 k-point     1 :       0.2300   -0.2720    0.2500
  band No.  band energies     occupation
    474       1.9778      2.00000
    475       1.9819      2.00000
    476       2.2564      2.00000
    477       2.3257      2.00000
    478       2.3666      2.00000
    479       3.9582      1.85434
    480       3.9996      0.14012
    481       4.0180      0.00554
    482       4.0665      0.00000
    483       4.0842      0.00000
    484       4.1276      0.00000
    485       4.1419      0.00000
```

The mean potential at the atoms differs from the perfect cell's so that −0.156 eV is added to each, and the perfect cell's highest filled level, 2.193 eV, is taken away. The shares are from VASP's projections on the atoms.

| Band | Level (eV) | Filling | Atoms spanned | Largest shares |
|---|---|---|---|---|
| 479 | 1.61 | 0.93 | 21.7 | V93 10%, V85 10%, V77 7% |
| 480 | 1.65 | 0.07 | 19.5 | V76 12%, V83 10%, V85 10% |

The orbital that holds the electron, or part of it, spans 21.7 atoms and lies near the conduction band's edge, so the electron has gone to the band. Another start for this charge left no carrier in a band, and that one counts as the defect's own state. Its cell's energy is 0.42 eV lower than this.

##### Its transition levels

Its lowest states cross where E_F = (6.81 − (4.93))/1 = 1.88 eV, from 0 to −1 and E_F = (8.79 − (6.81))/1 = 1.99 eV, from −1 to −2.

#### The Au-on-Tl antisite, on site Tl1

##### Charge 0

VASP printed this energy after each step of the relaxation, in eV, and then these last iterations.

```
   1 F= -.17792013E+04 E0= -.17792013E+04  d E =-.130865E-14
   1 F= -.17793020E+04 E0= -.17793020E+04  d E =-.177930E+04
   2 F= -.17793899E+04 E0= -.17793899E+04  d E =-.177939E+04
   3 F= -.17794169E+04 E0= -.17794169E+04  d E =-.177942E+04
   4 F= -.17794426E+04 E0= -.17794426E+04  d E =-.177944E+04
   5 F= -.17794554E+04 E0= -.17794554E+04  d E =-.177946E+04
   6 F= -.17794765E+04 E0= -.17794765E+04  d E =-.177948E+04
   7 F= -.17794432E+04 E0= -.17794432E+04  d E =-.177944E+04
   8 F= -.17795204E+04 E0= -.17795204E+04  d E =-.177952E+04
   9 F= -.17793724E+04 E0= -.17793724E+04  d E =-.177937E+04
  10 F= -.17795432E+04 E0= -.17795432E+04  d E =-.177954E+04
  11 F= -.17795555E+04 E0= -.17795555E+04  d E =-.177956E+04
  12 F= -.17795625E+04 E0= -.17795625E+04  d E =-.177956E+04
  13 F= -.17795646E+04 E0= -.17795646E+04  d E =-.177956E+04
  14 F= -.17795668E+04 E0= -.17795668E+04  d E =-.177957E+04
  15 F= -.17795672E+04 E0= -.17795672E+04  d E =-.177957E+04
  16 F= -.17795679E+04 E0= -.17795679E+04  d E =-.177957E+04
   1 F= -.17795675E+04 E0= -.17795675E+04  d E =-.452342E-13

       N       E                     dE             d eps       ncg     rms          rms(c)
...
DAV:   4    -0.177957101593E+04    0.92959E-02   -0.11707E-01  1360   0.914E-01    0.664E-01
DAV:   5    -0.177956848073E+04    0.25352E-02   -0.55931E-02  1392   0.565E-01    0.420E-01
DAV:   6    -0.177956777017E+04    0.71056E-03   -0.19224E-02  1336   0.282E-01    0.229E-01
DAV:   7    -0.177956756297E+04    0.20719E-03   -0.57767E-03  1328   0.171E-01    0.148E-01
DAV:   8    -0.177956752791E+04    0.35059E-04   -0.25646E-03  1152   0.116E-01    0.117E-01
DAV:   9    -0.177956746956E+04    0.58353E-04   -0.40051E-04   536   0.698E-02
   1 F= -.17795675E+04 E0= -.17795675E+04  d E =-.452342E-13

  free  energy   TOTEN  =     -1779.56746956 eV
  energy  without entropy=    -1779.56746956  energy(sigma->0) =    -1779.56746956
```

At this charge every ion could keep its nominal one. It started from PET-MAD's structure, slightly shaken. In 18 steps F fell by 0.37 eV, E0 ended at −1779.5675 eV, and the largest force ended at 0.034 eV/Å. Its electrons are even in number, and this run had no unpaired spins. The relaxation and the second sampling of k took 58 min of wall time on 16 CPU cores.

Its atoms are O 1 to 72, K 73 to 76, V 77 to 100, Ag 101 to 108, Au 109 to 117 and Tl 118 to 120. These are the relaxed atoms nearest to the defect, and any others that moved far.

| Atom | From the defect (Å) | Offset x, y, z (Å) | Moved (Å) |
|---|---|---|---|
| Au117 (the defect's) | 0.00 | 0.00 0.00 0.00 | 0.52 |
| O18 | 2.13 | 0.75 0.83 1.81 | 0.55 |
| O35 | 2.15 | −0.66 −0.72 −1.91 | 0.65 |
| O11 | 2.87 | −1.76 −2.10 0.86 | 0.11 |
| O6 | 2.90 | 1.51 2.35 −0.78 | 0.14 |
| Au114 | 3.06 | 1.60 −2.15 1.47 | 0.10 |
| Au116 | 3.11 | 2.47 −0.79 −1.71 | 0.08 |
| O39 | 3.29 | −2.08 1.85 −1.75 | 0.09 |
| O51 | 3.32 | −2.91 0.50 1.53 | 0.11 |
| V88 | 3.51 | −0.32 −2.18 −2.73 | 0.20 |
| V82 | 3.58 | 2.23 0.89 2.65 | 0.16 |
| O28 | 3.60 | 1.37 −2.32 −2.39 | 0.12 |
| Tl120 | 3.62 | 0.38 1.60 −3.23 | 0.09 |
| O22 | 3.66 | 2.81 −0.71 2.23 | 0.08 |
| O13 | 4.85 | −0.21 −1.76 −4.52 | 0.36 |

VASP's levels round the last filled one were these, in eV.

```
 k-point     1 :       0.2300   -0.2720    0.2500
  band No.  band energies     occupation
    470       1.7438      2.00000
    471       1.7685      2.00000
    472       1.8974      2.00000
    473       2.0009      2.00000
    474       2.0920      2.00000
    475       2.1561      2.00000
    476       3.4516      0.00000
    477       3.6555      0.00000
    478       3.7283      0.00000
    479       3.7720      0.00000
    480       3.7991      0.00000
    481       3.8344      0.00000
```

The mean potential at the atoms differs from the perfect cell's so that +0.064 eV is added to each, and the perfect cell's highest filled level, 2.193 eV, is taken away. The shares are from VASP's projections on the atoms.

| Band | Level (eV) | Filling | Atoms spanned | Largest shares |
|---|---|---|---|---|
| 475 | 0.03 | 1.00 | 12.3 | Au109 16%, Au117 15%, Au114 14% |
| 476 | 1.32 | 0.00 | 5.5 | V82 32%, V88 26%, Au117 8% |

E_defect − E_perfect = −1779.5675 − (−1785.1356) = 5.568 eV.

With the second sampling of k the same atoms gave this.

```
   1 F= -.17795641E+04 E0= -.17795641E+04  d E =-.540497E-22
```

There the difference is −1779.5640 − (−1785.1307) = 5.567 eV. The error bar is √(0.002² + 0.001²), which is rounded to 0.01 eV.

Against the pure elements, with E_F = 0, E_f = 5.568 + (−52.815) − (−50.383) = 3.14 ± 0.01 eV. It becomes 3.14 + (−1.46) − (0.03) = 1.65 eV when fixed by the rival phases.

##### Charge −1

VASP printed this energy after each step of the relaxation, in eV, and then these last iterations.

```
   1 F= -.17750137E+04 E0= -.17750137E+04  d E =-.785771E-50  mag=     1.0000
   1 F= -.17755625E+04 E0= -.17755625E+04  d E =-.177556E+04  mag=     1.0000
   2 F= -.17759223E+04 E0= -.17759223E+04  d E =-.177592E+04  mag=     1.0000
   3 F= -.17760159E+04 E0= -.17760159E+04  d E =-.177602E+04  mag=     1.0000
   4 F= -.17760693E+04 E0= -.17760693E+04  d E =-.177607E+04  mag=     1.0000
   5 F= -.17760756E+04 E0= -.17760756E+04  d E =-.177608E+04  mag=     1.0000
   6 F= -.17761286E+04 E0= -.17761286E+04  d E =-.177613E+04  mag=     1.0000
   7 F= -.17761297E+04 E0= -.17761297E+04  d E =-.177613E+04  mag=     1.0000
   8 F= -.17761408E+04 E0= -.17761408E+04  d E =-.177614E+04  mag=     1.0000
   9 F= -.17761406E+04 E0= -.17761406E+04  d E =-.177614E+04  mag=     1.0000
  10 F= -.17761438E+04 E0= -.17761438E+04  d E =-.177614E+04  mag=     1.0000
  11 F= -.17761431E+04 E0= -.17761431E+04  d E =-.177614E+04  mag=     1.0000
  12 F= -.17761451E+04 E0= -.17761451E+04  d E =-.177615E+04  mag=     1.0000
  13 F= -.17761445E+04 E0= -.17761445E+04  d E =-.177614E+04  mag=     1.0000
  14 F= -.17761455E+04 E0= -.17761455E+04  d E =-.177615E+04  mag=     1.0000
  15 F= -.17761440E+04 E0= -.17761440E+04  d E =-.177614E+04  mag=     1.0000
   1 F= -.17761457E+04 E0= -.17761457E+04  d E =-.263953E-18  mag=     1.0000

       N       E                     dE             d eps       ncg     rms          rms(c)
...
DAV:   4    -0.177615019931E+04    0.12161E-01   -0.14989E-01  2984   0.102E+00    0.827E-01
DAV:   5    -0.177614820255E+04    0.19968E-02   -0.99511E-02  2680   0.680E-01    0.490E-01
DAV:   6    -0.177614666008E+04    0.15425E-02   -0.20695E-02  2696   0.314E-01    0.327E-01
DAV:   7    -0.177614595374E+04    0.70634E-03   -0.88143E-03  2632   0.193E-01    0.167E-01
DAV:   8    -0.177614588316E+04    0.70581E-04   -0.33572E-03  2504   0.129E-01    0.150E-01
DAV:   9    -0.177614570830E+04    0.17486E-03   -0.10176E-03  1464   0.879E-02
   1 F= -.17761457E+04 E0= -.17761457E+04  d E =-.263953E-18  mag=     1.0000

  free  energy   TOTEN  =     -1776.14570830 eV
  energy  without entropy=    -1776.14570830  energy(sigma->0) =    -1776.14570830
```

It has 1 electron more than the nominal charges would give. It started from the perfect crystal's positions, with the bonds round one or two ions bent to hold the extra charge, slightly shaken. In 17 steps F fell by 1.13 eV, E0 ended at −1776.1457 eV, and the largest force ended at 0.030 eV/Å. The cell's moment is 1.00 μB. The relaxation and the second sampling of k took 124 min of wall time on 16 CPU cores.

Its atoms are O 1 to 72, K 73 to 76, V 77 to 100, Ag 101 to 108, Au 109 to 117 and Tl 118 to 120. These are the relaxed atoms nearest to the defect, and any others that moved far or hold much spin, with the moments that VASP found in their spheres.

| Atom | From the defect (Å) | Offset x, y, z (Å) | Moved (Å) | Moment (μB) |
|---|---|---|---|---|
| Au117 (the defect's) | 0.00 | 0.00 0.00 0.00 | 0.71 | 0.16 |
| O18 | 2.47 | 0.58 1.10 2.13 | 0.21 | −0.04 |
| O35 | 2.63 | −1.03 −0.64 −2.34 | 0.17 | −0.03 |
| Au114 | 2.82 | 1.40 −1.95 1.47 | 0.03 | 0.06 |
| O11 | 2.83 | −1.92 −1.93 0.78 | 0.09 | −0.01 |
| Au116 | 2.84 | 2.21 −0.63 −1.67 | 0.04 | 0.05 |
| O6 | 2.87 | 1.31 2.46 −0.68 | 0.05 | −0.02 |
| O39 | 3.45 | −2.21 1.99 −1.73 | 0.08 | 0.00 |
| O28 | 3.48 | 1.16 −2.16 −2.47 | 0.05 | −0.01 |
| O51 | 3.48 | −3.09 0.61 1.49 | 0.07 | 0.00 |
| Tl120 | 3.49 | 0.19 1.63 −3.09 | 0.23 | 0.01 |
| O4 | 3.52 | 0.29 −3.43 0.72 | 0.07 | 0.00 |
| O22 | 3.54 | 2.64 −0.57 2.29 | 0.07 | −0.01 |
| V88 | 3.61 | −0.53 −2.14 −2.86 | 0.05 | 0.20 |
| V82 | 3.63 | 2.12 1.06 2.75 | 0.05 | 0.23 |
| V78 | 3.81 | 2.93 2.41 −0.38 | 0.04 | 0.12 |

These pairs are much closer than any of their kind in the perfect crystal: Au–Au at 2.82 Å and Au–Au at 2.84 Å.

VASP's levels round the last filled one were these, in eV.

```
 spin component 1
 k-point     1 :       0.2300   -0.2720    0.2500
  band No.  band energies     occupation
    471       1.7470      1.00000
    472       1.9432      1.00000
    473       2.0685      1.00000
    474       2.1215      1.00000
    475       2.2701      1.00000
    476       3.2880      1.00000
    477       3.7397      0.00000
    478       3.7725      0.00000
    479       3.7804      0.00000
    480       3.8271      0.00000
    481       3.8613      0.00000
    482       3.8903      0.00000
 spin component 2
 k-point     1 :       0.2300   -0.2720    0.2500
  band No.  band energies     occupation
    470       1.7290      1.00000
    471       1.7569      1.00000
    472       1.9810      1.00000
    473       2.0714      1.00000
    474       2.1620      1.00000
    475       2.3252      1.00000
    476       3.6591      0.00000
    477       3.7599      0.00000
    478       3.7863      0.00000
    479       3.8046      0.00000
    480       3.8500      0.00000
    481       3.8726      0.00000
```

The mean potential at the atoms differs from the perfect cell's so that +0.044 eV is added to each, and the perfect cell's highest filled level, 2.193 eV, is taken away. The shares are from VASP's projections on the atoms.

| Spin | Band | Level (eV) | Filling | Atoms spanned | Largest shares |
|---|---|---|---|---|---|
| up | 475 | 0.12 | 1.00 | 7.9 | Au117 23%, Au114 23%, Au116 8% |
| up | 476 | 1.14 | 1.00 | 9 | Au117 20%, V82 16%, V88 15% |
| up | 477 | 1.59 | 0.00 | 17.5 | V98 14%, V90 10%, V81 9% |
| down | 475 | 0.18 | 1.00 | 6.3 | Au117 28%, Au114 26%, Au116 8% |
| down | 476 | 1.51 | 0.00 | 12.3 | Au117 18%, V88 11%, V82 11% |

VASP's potentials at the atoms were these, in eV.

```
       1 -76.2409       2 -76.1269       3 -76.2875       4 -76.5048       5 -76.2477
       6 -76.3491       7 -76.3542       8 -76.0394       9 -76.5553      10 -76.5652
      11 -76.3378      12 -76.4945      13 -76.2242      14 -76.1669      15 -76.6338
      16 -76.8741      17 -76.3269      18 -76.3156      19 -76.2762      20 -76.4547
      21 -76.6271      22 -76.5589      23 -76.5543      24 -76.5560      25 -76.2027
      26 -76.3331      27 -76.3166      28 -76.6382      29 -76.3393      30 -76.8461
      31 -76.4172      32 -76.0315      33 -76.5445      34 -76.8886      35 -76.3678
      36 -76.6454      37 -76.2479      38 -76.1173      39 -76.3063      40 -76.6926
      41 -76.2559      42 -76.5097      43 -76.3363      44 -76.0238      45 -76.5600
      46 -76.6886      47 -76.4886      48 -76.4802      49 -76.2937      50 -76.2062
      51 -76.5605      52 -76.9417      53 -76.3537      54 -76.4444      55 -76.2684
      56 -76.3762      57 -76.6007      58 -76.7977      59 -76.6345      60 -76.5774
      61 -76.2357      62 -76.3192      63 -76.2783      64 -76.8145      65 -76.2589
      66 -76.8620      67 -76.4298      68 -75.9822      69 -76.5542      70 -76.8903
      71 -76.4965      72 -76.6156      73 -12.6628      74 -12.5840      75 -12.6672
      76 -12.6219      77 -56.7242      78 -56.7756      79 -56.8090      80 -56.6947
      81 -57.0290      82 -56.6223      83 -56.8316      84 -56.9861      85 -56.6438
      86 -57.2074      87 -56.9391      88 -56.7348      89 -56.7004      90 -57.0341
      91 -56.7939      92 -56.9759      93 -56.8917      94 -56.9131      95 -56.8745
      96 -57.0719      97 -56.6039      98 -57.2388      99 -56.9274     100 -57.0373
     101 -79.2670     102 -79.2888     103 -79.3107     104 -79.7854     105 -79.3345
     106 -79.3175     107 -79.3496     108 -79.7159     109 -74.8695     110 -75.3113
     111 -75.4431     112 -75.4572     113 -74.9518     114 -75.1307     115 -75.3765
     116 -75.3774     117 -73.8832     118 -91.6428     119 -91.6609     120 -91.4691
```

The point-charge model gives +0.107 eV for the images. Beyond 5.82 Å the 61 far atoms' potentials differ from the model's by +0.037 V, with a scatter of 0.023 V. So E_corr = 0.107 − (−1)(0.037) = +0.144 eV.

E_defect − E_perfect = −1776.1457 − (−1785.1356) = 8.990 eV.

With the second sampling of k the same atoms gave this.

```
   1 F= -.17761406E+04 E0= -.17761406E+04  d E =-.198578E-29  mag=     1.0000
```

There the difference is −1776.1406 − (−1785.1307) = 8.990 eV. The error bar is √(0.000² + 0.023² + 0.001²), which is rounded to 0.03 eV.

Against the pure elements, with E_F = 0, E_f = 8.990 + (0.144) + (−52.815) − (−50.383) + (−1)(1.759) = 4.94 ± 0.03 eV. It becomes 4.94 + (−1.46) − (0.03) = 3.45 eV when fixed by the rival phases.

##### Charge −2

VASP printed this energy after each step of the relaxation, in eV, and then these last iterations.

```
   1 F= -.17709908E+04 E0= -.17709908E+04  d E =-.563490E-04  mag=     0.0025
   1 F= -.17720210E+04 E0= -.17720210E+04  d E =-.177202E+04  mag=     0.0001
   2 F= -.17723166E+04 E0= -.17723166E+04  d E =-.177232E+04  mag=     0.0000
   3 F= -.17723479E+04 E0= -.17723479E+04  d E =-.177235E+04  mag=    -0.0000
   4 F= -.17724272E+04 E0= -.17724272E+04  d E =-.177243E+04  mag=    -0.0000
   5 F= -.17724297E+04 E0= -.17724297E+04  d E =-.177243E+04  mag=    -0.0000
   6 F= -.17725012E+04 E0= -.17725012E+04  d E =-.177250E+04  mag=    -0.0000
   7 F= -.17724938E+04 E0= -.17724938E+04  d E =-.177249E+04  mag=     0.0000
   8 F= -.17725271E+04 E0= -.17725271E+04  d E =-.177253E+04  mag=    -0.0000
   9 F= -.17725221E+04 E0= -.17725221E+04  d E =-.177252E+04  mag=     0.0000
  10 F= -.17725332E+04 E0= -.17725332E+04  d E =-.177253E+04  mag=     0.0000
  11 F= -.17725319E+04 E0= -.17725319E+04  d E =-.177253E+04  mag=    -0.0000
  12 F= -.17725340E+04 E0= -.17725340E+04  d E =-.177253E+04  mag=     0.0000
  13 F= -.17725330E+04 E0= -.17725330E+04  d E =-.177253E+04  mag=    -0.0000
  14 F= -.17725343E+04 E0= -.17725343E+04  d E =-.177253E+04  mag=     0.0000
  15 F= -.17725321E+04 E0= -.17725321E+04  d E =-.177253E+04  mag=     0.0000
  16 F= -.17725343E+04 E0= -.17725343E+04  d E =-.177253E+04  mag=     0.0000
   1 F= -.17725329E+04 E0= -.17725329E+04  d E =-.161044E-09  mag=    -0.0000

       N       E                     dE             d eps       ncg     rms          rms(c)
...
DAV:   5    -0.177253752349E+04    0.20610E-02   -0.19685E-01  2768   0.962E-01    0.811E-01
DAV:   6    -0.177253456552E+04    0.29580E-02   -0.60716E-02  2704   0.510E-01    0.502E-01
DAV:   7    -0.177253317452E+04    0.13910E-02   -0.20893E-02  2704   0.306E-01    0.254E-01
DAV:   8    -0.177253317974E+04   -0.52263E-05   -0.68957E-03  2720   0.186E-01    0.205E-01
DAV:   9    -0.177253298669E+04    0.19305E-03   -0.26228E-03  2304   0.115E-01    0.134E-01
DAV:  10    -0.177253294382E+04    0.42866E-04   -0.10933E-03  1504   0.822E-02
   1 F= -.17725329E+04 E0= -.17725329E+04  d E =-.161044E-09  mag=    -0.0000

  free  energy   TOTEN  =     -1772.53294382 eV
  energy  without entropy=    -1772.53294382  energy(sigma->0) =    -1772.53294382
```

It started from the perfect crystal's positions, with the bonds round one or two ions bent to hold the extra charge, slightly shaken. In 18 steps F fell by 1.54 eV, E0 ended at −1772.5329 eV, and the largest force ended at 0.059 eV/Å. The cell's moment is 0.00 μB. The relaxation and the second sampling of k took 101 min of wall time on 16 CPU cores.

Its atoms are O 1 to 72, K 73 to 76, V 77 to 100, Ag 101 to 108, Au 109 to 117 and Tl 118 to 120. These are the relaxed atoms nearest to the defect, and any others that moved far or hold much spin, with the moments that VASP found in their spheres.

| Atom | From the defect (Å) | Offset x, y, z (Å) | Moved (Å) | Moment (μB) |
|---|---|---|---|---|
| Au117 (the defect's) | 0.00 | 0.00 0.00 0.00 | 0.70 | 0.00 |
| O18 | 2.63 | 0.59 1.13 2.29 | 0.09 | 0.00 |
| O35 | 2.77 | −1.10 −0.69 −2.45 | 0.05 | 0.00 |
| Au116 | 2.79 | 2.18 −0.64 −1.62 | 0.08 | 0.00 |
| Au114 | 2.81 | 1.40 −1.93 1.48 | 0.02 | 0.00 |
| O11 | 2.86 | −1.92 −1.96 0.81 | 0.07 | 0.00 |
| O6 | 2.90 | 1.35 2.48 −0.64 | 0.08 | 0.00 |
| Tl120 | 3.27 | 0.21 1.51 −2.89 | 0.41 | 0.00 |
| O39 | 3.43 | −2.21 1.98 −1.71 | 0.09 | 0.00 |
| O28 | 3.48 | 1.14 −2.16 −2.47 | 0.05 | 0.00 |
| O51 | 3.48 | −3.08 0.59 1.52 | 0.06 | 0.00 |
| O4 | 3.54 | 0.30 −3.45 0.74 | 0.06 | 0.00 |
| O22 | 3.60 | 2.65 −0.57 2.36 | 0.08 | 0.00 |
| O10 | 3.65 | 3.43 0.82 −0.93 | 0.05 | 0.00 |

These pairs are much closer than any of their kind in the perfect crystal: Au–Au at 2.79 Å and Au–Au at 2.81 Å.

VASP's levels round the last filled one were these, in eV. The second spin's were the same.

```
 spin component 1
 k-point     1 :       0.2300   -0.2720    0.2500
  band No.  band energies     occupation
    471       1.9422      1.00000
    472       2.0347      1.00000
    473       2.0743      1.00000
    474       2.2668      1.00000
    475       2.4970      1.00000
    476       3.5704      1.00000
    477       3.7437      0.00000
    478       3.7692      0.00000
    479       3.7986      0.00000
    480       3.8367      0.00000
    481       3.8663      0.00000
    482       3.8971      0.00000
```

The mean potential at the atoms differs from the perfect cell's so that +0.033 eV is added to each, and the perfect cell's highest filled level, 2.193 eV, is taken away. The shares are from VASP's projections on the atoms.

| Band | Level (eV) | Filling | Atoms spanned | Largest shares |
|---|---|---|---|---|
| 474 | 0.11 | 1.00 | 4.9 | Au117 41%, Au109 16%, Au116 7% |
| 475 | 0.34 | 1.00 | 4.8 | Au117 36%, Au114 23%, Au116 14% |
| 476 | 1.41 | 1.00 | 11.1 | Au117 20%, V88 11%, V82 10% |
| 477 | 1.58 | 0.00 | 13.4 | V90 17%, V98 15%, V81 10% |

The orbital that holds the electron, or part of it, spans 11.1 atoms and lies near the conduction band's edge, so the electron has gone to the band. From this start the defect doesn't localise that carrier, so this isn't counted as a charge state of its own. The carrier is taken as free, which leaves out any weaker binding.

##### Its transition levels

Its lowest states cross where E_F = (4.94 − (3.14))/1 = 1.81 eV, from 0 to −1.

#### The Au-on-V antisite, on site V10

##### Charge 0

VASP printed this energy after each step of the relaxation, in eV, and then these last iterations.

```
   1 F= -.18102491E+04 E0= -.18102491E+04  d E =-.395461E-36  mag=    -0.0004
   1 F= -.18110180E+04 E0= -.18110180E+04  d E =-.181102E+04  mag=     0.0000
   2 F= -.18113058E+04 E0= -.18113058E+04  d E =-.181131E+04  mag=    -0.0000
   3 F= -.18114666E+04 E0= -.18114666E+04  d E =-.181147E+04  mag=    -0.0000
   4 F= -.18115897E+04 E0= -.18115897E+04  d E =-.181159E+04  mag=     0.0000
   5 F= -.18115985E+04 E0= -.18115985E+04  d E =-.181160E+04  mag=     0.0000
   6 F= -.18116377E+04 E0= -.18116377E+04  d E =-.181164E+04  mag=    -0.0000
   7 F= -.18116362E+04 E0= -.18116362E+04  d E =-.181164E+04  mag=    -0.0000
   8 F= -.18116436E+04 E0= -.18116436E+04  d E =-.181164E+04  mag=    -0.0000
   9 F= -.18116423E+04 E0= -.18116423E+04  d E =-.181164E+04  mag=     0.0000
  10 F= -.18116462E+04 E0= -.18116462E+04  d E =-.181165E+04  mag=    -0.0000
  11 F= -.18116462E+04 E0= -.18116462E+04  d E =-.181165E+04  mag=    -0.0000
  12 F= -.18116465E+04 E0= -.18116465E+04  d E =-.181165E+04  mag=    -0.0000
  13 F= -.18116461E+04 E0= -.18116461E+04  d E =-.181165E+04  mag=    -0.0000
  14 F= -.18116467E+04 E0= -.18116467E+04  d E =-.181165E+04  mag=    -0.0000
   1 F= -.18116463E+04 E0= -.18116463E+04  d E =-.666530E-43  mag=    -0.0000

       N       E                     dE             d eps       ncg     rms          rms(c)
...
DAV:   3    -0.181166376627E+04    0.28920E-01   -0.15503E-01  2816   0.989E-01    0.787E-01
DAV:   4    -0.181164763397E+04    0.16132E-01   -0.87176E-02  2832   0.893E-01    0.530E-01
DAV:   5    -0.181164781739E+04   -0.18342E-03   -0.55427E-02  2736   0.530E-01    0.416E-01
DAV:   6    -0.181164660666E+04    0.12107E-02   -0.11512E-02  2720   0.226E-01    0.214E-01
DAV:   7    -0.181164641557E+04    0.19109E-03   -0.59138E-03  2608   0.163E-01    0.153E-01
DAV:   8    -0.181164626058E+04    0.15499E-03   -0.15802E-03  1888   0.101E-01
   1 F= -.18116463E+04 E0= -.18116463E+04  d E =-.666530E-43  mag=    -0.0000

  free  energy   TOTEN  =     -1811.64626058 eV
  energy  without entropy=    -1811.64626058  energy(sigma->0) =    -1811.64626058
```

It has 4 holes more than the nominal charges would give. It started from PET-MAD's structure, with the bonds round one or two ions bent to hold the extra charge, slightly shaken. In 16 steps F fell by 1.40 eV, E0 ended at −1811.6463 eV, and the largest force ended at 0.064 eV/Å. The cell's moment is 0.00 μB. The relaxation and the second sampling of k took 88 min of wall time on 16 CPU cores.

Its atoms are O 1 to 72, K 73 to 76, V 77 to 99, Ag 100 to 107, Au 108 to 116 and Tl 117 to 120. These are the relaxed atoms nearest to the defect, and any others that moved far or hold much spin, with the moments that VASP found in their spheres.

| Atom | From the defect (Å) | Offset x, y, z (Å) | Moved (Å) | Moment (μB) |
|---|---|---|---|---|
| Au112 (the defect's) | 0.00 | 0.00 0.00 0.00 | 0.15 | 0.00 |
| O65 | 1.97 | 0.91 0.74 −1.58 | 0.14 | 0.00 |
| O41 | 1.99 | −0.10 −0.59 1.89 | 0.20 | 0.00 |
| O66 | 1.99 | −1.88 −0.16 −0.63 | 0.36 | 0.00 |
| O70 | 2.01 | 0.54 −1.84 −0.62 | 0.25 | 0.00 |
| O67 | 2.08 | 1.89 0.48 0.73 | 0.12 | 0.00 |
| O62 | 2.10 | −0.36 1.95 0.68 | 0.08 | 0.00 |
| V97 | 3.15 | 2.91 0.82 −0.89 | 0.09 | 0.00 |
| V98 | 3.20 | 1.11 2.66 1.40 | 0.05 | 0.00 |
| V89 | 3.22 | 2.08 −0.45 2.42 | 0.09 | 0.00 |
| Au108 | 3.41 | −2.52 1.23 −1.93 | 0.18 | 0.00 |
| Au110 | 3.49 | −0.79 −3.14 −1.30 | 0.07 | 0.00 |
| K75 | 3.58 | −2.75 1.25 1.92 | 0.05 | 0.00 |
| O69 | 3.64 | 1.99 3.04 −0.20 | 0.04 | 0.00 |

VASP's levels round the last filled one were these, in eV. The second spin's were the same.

```
 spin component 1
 k-point     1 :       0.2300   -0.2720    0.2500
  band No.  band energies     occupation
    471       1.8967      1.00000
    472       1.9541      1.00000
    473       2.0494      1.00000
    474       2.1748      1.00000
    475       2.2397      1.00000
    476       2.2966      1.00000
    477       3.1214      0.00000
    478       3.4175      0.00000
    479       3.8037      0.00000
    480       3.8838      0.00000
    481       3.9416      0.00000
    482       3.9877      0.00000
```

The mean potential at the atoms differs from the perfect cell's so that −0.045 eV is added to each, and the perfect cell's highest filled level, 2.193 eV, is taken away. The shares are from VASP's projections on the atoms.

| Band | Level (eV) | Filling | Atoms spanned | Largest shares |
|---|---|---|---|---|
| 476 | 0.06 | 1.00 | 4.7 | Au108 44%, Ag107 9%, O66 6% |
| 477 | 0.88 | 0.00 | 7.4 | Au112 32%, O65 9%, O41 8% |
| 478 | 1.18 | 0.00 | 6.9 | Au112 32%, O66 14%, O70 11% |

E_defect − E_perfect = −1811.6463 − (−1785.1356) = −26.511 eV.

With the second sampling of k the same atoms gave this.

```
   1 F= -.18116440E+04 E0= -.18116440E+04  d E =-.108271E-28  mag=    -0.0000
```

There the difference is −1811.6440 − (−1785.1307) = −26.513 eV. The error bar is √(0.003² + 0.001²), which is rounded to 0.01 eV.

Against the pure elements, with E_F = 0, E_f = −26.511 + (−13.814) − (−50.383) = 10.06 ± 0.01 eV. It becomes 10.06 + (−7.66) − (0.03) = 2.37 eV when fixed by the rival phases.

##### Charge −1

VASP printed this energy after each step of the relaxation, in eV, and then these last iterations.

```
   1 F= -.18016840E+04 E0= -.18016810E+04  d E =-.594677E-02  mag=     1.0004
   1 F= -.18074559E+04 E0= -.18074559E+04  d E =-.180746E+04  mag=     1.0002
   2 F= -.18081695E+04 E0= -.18081695E+04  d E =-.180817E+04  mag=     1.0000
   3 F= -.18084393E+04 E0= -.18084393E+04  d E =-.180844E+04  mag=     1.0001
   4 F= -.18085950E+04 E0= -.18085950E+04  d E =-.180859E+04  mag=     1.0001
   5 F= -.18087050E+04 E0= -.18087050E+04  d E =-.180871E+04  mag=     1.0000
   6 F= -.18087233E+04 E0= -.18087233E+04  d E =-.180872E+04  mag=     1.0000
   7 F= -.18087651E+04 E0= -.18087651E+04  d E =-.180877E+04  mag=     1.0000
   8 F= -.18087612E+04 E0= -.18087612E+04  d E =-.180876E+04  mag=     0.9999
   9 F= -.18087907E+04 E0= -.18087907E+04  d E =-.180879E+04  mag=     0.9999
  10 F= -.18087833E+04 E0= -.18087833E+04  d E =-.180878E+04  mag=     1.0000
  11 F= -.18087987E+04 E0= -.18087987E+04  d E =-.180880E+04  mag=     1.0000
  12 F= -.18087959E+04 E0= -.18087959E+04  d E =-.180880E+04  mag=     0.9999
  13 F= -.18088011E+04 E0= -.18088011E+04  d E =-.180880E+04  mag=     1.0001
  14 F= -.18088002E+04 E0= -.18088002E+04  d E =-.180880E+04  mag=     0.9999
  15 F= -.18088019E+04 E0= -.18088019E+04  d E =-.180880E+04  mag=     1.0001
   1 F= -.18088005E+04 E0= -.18088005E+04  d E =-.564836E-58  mag=     1.0000

       N       E                     dE             d eps       ncg     rms          rms(c)
...
DAV:   4    -0.180880582247E+04    0.36556E-01   -0.24512E-01  2856   0.146E+00    0.865E-01
DAV:   5    -0.180880518377E+04    0.63870E-03   -0.15227E-01  2760   0.861E-01    0.706E-01
DAV:   6    -0.180880159528E+04    0.35885E-02   -0.38792E-02  2736   0.417E-01    0.342E-01
DAV:   7    -0.180880108426E+04    0.51102E-03   -0.16442E-02  2712   0.274E-01    0.258E-01
DAV:   8    -0.180880072883E+04    0.35544E-03   -0.53254E-03  2656   0.167E-01    0.156E-01
DAV:   9    -0.180880053276E+04    0.19606E-03   -0.18457E-03  2120   0.105E-01
   1 F= -.18088005E+04 E0= -.18088005E+04  d E =-.564836E-58  mag=     1.0000

  free  energy   TOTEN  =     -1808.80053276 eV
  energy  without entropy=    -1808.80053276  energy(sigma->0) =    -1808.80053276
```

It has 3 holes more than the nominal charges would give. It started from the perfect crystal's positions, with the bonds round one or two ions bent to hold the extra charge, slightly shaken. In 17 steps F fell by 7.12 eV, E0 ended at −1808.8005 eV, and the largest force ended at 0.107 eV/Å. The cell's moment is 1.00 μB. The relaxation and the second sampling of k took 92 min of wall time on 16 CPU cores.

Its atoms are O 1 to 72, K 73 to 76, V 77 to 99, Ag 100 to 107, Au 108 to 116 and Tl 117 to 120. These are the relaxed atoms nearest to the defect, and any others that moved far or hold much spin, with the moments that VASP found in their spheres.

| Atom | From the defect (Å) | Offset x, y, z (Å) | Moved (Å) | Moment (μB) |
|---|---|---|---|---|
| Au112 (the defect's) | 0.00 | 0.00 0.00 0.00 | 0.10 | 0.37 |
| O66 | 2.00 | −1.89 −0.17 −0.62 | 0.50 | 0.05 |
| O70 | 2.01 | 0.59 −1.82 −0.61 | 0.20 | 0.03 |
| O62 | 2.10 | −0.31 1.95 0.70 | 0.14 | 0.01 |
| O65 | 2.11 | 1.09 0.78 −1.62 | 0.23 | 0.13 |
| O67 | 2.14 | 1.94 0.50 0.74 | 0.09 | 0.03 |
| O41 | 2.14 | 0.10 −0.65 2.04 | 0.38 | 0.13 |
| V98 | 3.21 | 1.17 2.65 1.39 | 0.07 | 0.00 |
| V97 | 3.22 | 2.99 0.83 −0.87 | 0.10 | 0.01 |
| V89 | 3.29 | 2.18 −0.42 2.43 | 0.09 | 0.00 |
| Au108 | 3.34 | −2.45 1.24 −1.91 | 0.22 | 0.02 |
| Au110 | 3.48 | −0.70 −3.16 −1.28 | 0.03 | 0.01 |
| K75 | 3.51 | −2.63 1.27 1.96 | 0.07 | 0.00 |
| V90 | 3.67 | −0.86 −1.55 3.21 | 0.15 | 0.03 |

VASP's levels round the last filled one were these, in eV.

```
 spin component 1
 k-point     1 :       0.2300   -0.2720    0.2500
  band No.  band energies     occupation
    472       2.0053      1.00000
    473       2.1386      1.00000
    474       2.1887      1.00000
    475       2.2790      1.00000
    476       2.3215      1.00000
    477       2.5633      1.00000
    478       3.5890      0.00000
    479       3.8351      0.00000
    480       3.8683      0.00000
    481       3.9229      0.00000
    482       3.9699      0.00000
    483       4.0022      0.00000
 spin component 2
 k-point     1 :       0.2300   -0.2720    0.2500
  band No.  band energies     occupation
    471       1.9209      1.00000
    472       2.0217      1.00000
    473       2.1713      1.00000
    474       2.1990      1.00000
    475       2.3035      1.00000
    476       2.3619      1.00000
    477       3.2047      0.00000
    478       3.7531      0.00000
    479       3.8366      0.00000
    480       3.8751      0.00000
    481       3.9243      0.00000
    482       3.9734      0.00000
```

The mean potential at the atoms differs from the perfect cell's so that −0.067 eV is added to each, and the perfect cell's highest filled level, 2.193 eV, is taken away. The shares are from VASP's projections on the atoms.

| Spin | Band | Level (eV) | Filling | Atoms spanned | Largest shares |
|---|---|---|---|---|---|
| up | 477 | 0.30 | 1.00 | 8.3 | Au112 29%, Au108 10%, O41 10% |
| up | 478 | 1.33 | 0.00 | 7 | Au112 32%, O70 12%, O66 11% |
| down | 476 | 0.10 | 1.00 | 4.5 | Au108 45%, Ag107 9%, O66 7% |
| down | 477 | 0.94 | 0.00 | 6.1 | Au112 37%, O65 9%, O41 9% |
| down | 478 | 1.49 | 0.00 | 8.7 | Au112 28%, O66 10%, O70 10% |

VASP's potentials at the atoms were these, in eV.

```
       1 -76.1512       2 -76.0459       3 -76.1542       4 -76.5483       5 -76.2329
       6 -76.3942       7 -76.2767       8 -75.9631       9 -76.4541      10 -76.5984
      11 -76.3572      12 -76.3735      13 -76.1664      14 -76.0216      15 -76.4869
      16 -76.8108      17 -76.2756      18 -76.1086      19 -76.1511      20 -76.3148
      21 -76.5086      22 -76.4635      23 -76.5395      24 -76.3886      25 -76.1152
      26 -76.1909      27 -76.1621      28 -76.6691      29 -76.2819      30 -76.7643
      31 -76.3551      32 -75.8986      33 -76.4417      34 -76.8307      35 -76.3437
      36 -76.5081      37 -76.1873      38 -75.9983      39 -76.2683      40 -76.6191
      41 -76.1378      42 -76.1562      43 -76.1999      44 -75.8680      45 -76.4608
      46 -76.4006      47 -76.4054      48 -76.2894      49 -76.1960      50 -76.0648
      51 -76.4410      52 -76.7433      53 -76.2826      54 -76.3272      55 -76.1512
      56 -76.2463      57 -76.5216      58 -76.6554      59 -76.4515      60 -76.4507
      61 -76.2635      62 -76.7467      63 -76.2352      64 -76.6904      65 -76.1202
      66 -75.8776      67 -76.4836      68 -75.8922      69 -76.4812      70 -76.2941
      71 -76.3275      72 -76.8344      73 -12.5368      74 -12.5247      75 -12.5087
      76 -12.4947      77 -56.5731      78 -56.8899      79 -56.7005      80 -56.8011
      81 -56.8778      82 -56.4711      83 -56.6399      84 -56.9661      85 -56.4936
      86 -57.1401      87 -56.7991      88 -56.8894      89 -56.6688      90 -56.5517
      91 -56.6324      92 -56.8869      93 -56.7968      94 -56.7797      95 -56.7036
      96 -56.8692      97 -56.5570      98 -57.1099      99 -56.8503     100 -79.0922
     101 -79.1784     102 -79.1148     103 -79.6586     104 -79.1798     105 -79.2223
     106 -79.2636     107 -79.5912     108 -74.6972     109 -75.1749     110 -75.1795
     111 -75.2659     112 -77.3333     113 -74.8336     114 -75.1184     115 -75.3083
     116 -75.3053     117 -91.4382     118 -91.1685     119 -91.3695     120 -91.5205
```

The point-charge model gives +0.107 eV for the images. Beyond 5.82 Å the 68 far atoms' potentials differ from the model's by −0.082 V, with a scatter of 0.032 V. So E_corr = 0.107 − (−1)(−0.082) = +0.025 eV.

E_defect − E_perfect = −1808.8005 − (−1785.1356) = −23.665 eV.

With the second sampling of k the same atoms gave this.

```
   1 F= -.18088006E+04 E0= -.18088006E+04  d E =-.111687E-17  mag=     1.0000
```

There the difference is −1808.8006 − (−1785.1307) = −23.670 eV. The error bar is √(0.005² + 0.032² + 0.003²), which is rounded to 0.03 eV.

Against the pure elements, with E_F = 0, E_f = −23.665 + (0.025) + (−13.814) − (−50.383) + (−1)(1.759) = 11.17 ± 0.03 eV. It becomes 11.17 + (−7.66) − (0.03) = 3.48 eV when fixed by the rival phases.

##### Charge −2

VASP printed this energy after each step of the relaxation, in eV, and then these last iterations.

```
   1 F= -.17967945E+04 E0= -.17967891E+04  d E =-.109139E-01  mag=     1.2646
   1 F= -.18036240E+04 E0= -.18036231E+04  d E =-.182010E-02  mag=     0.0009
   1 F= -.18045043E+04 E0= -.18045043E+04  d E =-.394585E-05  mag=    -0.0001
   1 F= -.18050479E+04 E0= -.18050479E+04  d E =-.318506E-14  mag=    -0.0006
   1 F= -.18053651E+04 E0= -.18053651E+04  d E =-.923489E-12  mag=    -0.0000
   1 F= -.18053860E+04 E0= -.18053860E+04  d E =-.313545E-39  mag=    -0.0000
   1 F= -.18055559E+04 E0= -.18055559E+04  d E =-.325786E-45  mag=     0.0000
   1 F= -.18056485E+04 E0= -.18056485E+04  d E =-.316887E-26  mag=    -0.0000
   1 F= -.18058158E+04 E0= -.18058158E+04  d E =-.292847E-13  mag=    -0.0000
   1 F= -.18058148E+04 E0= -.18058148E+04  d E =-.859419E-19  mag=    -0.0000
   1 F= -.18058690E+04 E0= -.18058690E+04  d E =-.225306E-15  mag=     0.0000
   1 F= -.18058400E+04 E0= -.18058400E+04  d E =-.298562E-14  mag=    -0.0000
   1 F= -.18058897E+04 E0= -.18058897E+04  d E =-.318651E-14  mag=     0.0000
   1 F= -.18058852E+04 E0= -.18058852E+04  d E =-.611898E-22  mag=     0.0000
   1 F= -.18059000E+04 E0= -.18059000E+04  d E =-.485629E-19  mag=    -0.0000
   1 F= -.18058996E+04 E0= -.18058996E+04  d E =-.205669E-23  mag=     0.0000
   1 F= -.18059098E+04 E0= -.18059098E+04  d E =-.568828E-23  mag=    -0.0000
   1 F= -.18059101E+04 E0= -.18059101E+04  d E =-.621947E-28  mag=    -0.0000
   1 F= -.18059189E+04 E0= -.18059189E+04  d E =-.491704E-33  mag=     0.0000
   1 F= -.18059221E+04 E0= -.18059221E+04  d E =-.374318E-36  mag=    -0.0000
   1 F= -.18059284E+04 E0= -.18059284E+04  d E =-.156809E-38  mag=    -0.0000
   1 F= -.18059313E+04 E0= -.18059313E+04  d E =-.635638E-47  mag=    -0.0000
   1 F= -.18059360E+04 E0= -.18059360E+04  d E =-.195046E-45  mag=     0.0000
   1 F= -.18059385E+04 E0= -.18059385E+04  d E =-.497468E-44  mag=    -0.0000

       N       E                     dE             d eps       ncg     rms          rms(c)
...
DAV:   6    -0.180594275760E+04    0.13480E-01   -0.16537E-01  2752   0.856E-01    0.682E-01
DAV:   7    -0.180594028242E+04    0.24752E-02   -0.60156E-02  2784   0.529E-01    0.498E-01
DAV:   8    -0.180593939014E+04    0.89228E-03   -0.22859E-02  2768   0.339E-01    0.371E-01
DAV:   9    -0.180593856118E+04    0.82896E-03   -0.86785E-03  2720   0.213E-01    0.169E-01
DAV:  10    -0.180593847976E+04    0.81423E-04   -0.35078E-03  2496   0.136E-01    0.119E-01
DAV:  11    -0.180593846847E+04    0.11295E-04   -0.19506E-03  2192   0.102E-01
   1 F= -.18059385E+04 E0= -.18059385E+04  d E =-.497468E-44  mag=    -0.0000

  free  energy   TOTEN  =     -1805.93846847 eV
  energy  without entropy=    -1805.93846847  energy(sigma->0) =    -1805.93846847
```

It has 2 holes more than the nominal charges would give. It started from the perfect crystal's positions, with the bonds round one or two ions bent to hold the extra charge, slightly shaken. In 24 steps F fell by 9.14 eV, E0 ended at −1805.9385 eV, and the largest force ended at 0.086 eV/Å. The cell's moment is 0.00 μB. The relaxation and the second sampling of k took 298 min of wall time on 16 CPU cores.

Its atoms are O 1 to 72, K 73 to 76, V 77 to 99, Ag 100 to 107, Au 108 to 116 and Tl 117 to 120. These are the relaxed atoms nearest to the defect, and any others that moved far or hold much spin, with the moments that VASP found in their spheres.

| Atom | From the defect (Å) | Offset x, y, z (Å) | Moved (Å) | Moment (μB) |
|---|---|---|---|---|
| Au112 (the defect's) | 0.00 | 0.00 0.00 0.00 | 0.27 | 0.00 |
| O66 | 1.98 | −1.87 −0.19 −0.63 | 0.65 | 0.00 |
| O70 | 2.00 | 0.61 −1.81 −0.58 | 0.19 | 0.00 |
| O62 | 2.08 | −0.21 1.95 0.69 | 0.23 | 0.00 |
| O67 | 2.18 | 2.00 0.49 0.69 | 0.16 | 0.00 |
| O65 | 2.30 | 1.30 0.79 −1.73 | 0.26 | 0.00 |
| O41 | 2.40 | 0.38 −0.74 2.25 | 0.72 | 0.00 |
| V98 | 3.23 | 1.30 2.65 1.32 | 0.13 | 0.00 |
| Au108 | 3.25 | −2.30 1.25 −1.93 | 0.26 | 0.00 |
| V97 | 3.32 | 3.08 0.79 −0.94 | 0.17 | 0.00 |
| K75 | 3.38 | −2.50 1.26 1.90 | 0.15 | 0.00 |
| V89 | 3.39 | 2.37 −0.35 2.40 | 0.12 | 0.00 |
| Au110 | 3.49 | −0.60 −3.17 −1.33 | 0.12 | 0.00 |
| V90 | 3.62 | −0.72 −1.71 3.11 | 0.36 | 0.00 |
| O46 | 4.25 | −0.28 −3.33 2.62 | 0.42 | 0.00 |
| O43 | 4.57 | 1.78 −0.50 4.18 | 0.50 | 0.00 |
| Au111 | 5.22 | −1.46 −4.68 1.78 | 0.31 | 0.00 |

VASP's levels round the last filled one were these, in eV. The second spin's were the same.

```
 spin component 1
 k-point     1 :       0.2300   -0.2720    0.2500
  band No.  band energies     occupation
    472       2.0677      1.00000
    473       2.1179      1.00000
    474       2.3120      1.00000
    475       2.4016      1.00000
    476       2.4382      1.00000
    477       2.6004      1.00000
    478       3.8183      0.00000
    479       3.8510      0.00000
    480       3.8804      0.00000
    481       3.9142      0.00000
    482       3.9536      0.00000
    483       3.9880      0.00000
```

The mean potential at the atoms differs from the perfect cell's so that −0.083 eV is added to each, and the perfect cell's highest filled level, 2.193 eV, is taken away. The shares are from VASP's projections on the atoms.

| Band | Level (eV) | Filling | Atoms spanned | Largest shares |
|---|---|---|---|---|
| 475 | 0.13 | 1.00 | 12.6 | O70 16%, Au108 14%, Au112 9% |
| 476 | 0.16 | 1.00 | 11.5 | Au108 17%, Au112 13%, O70 12% |
| 477 | 0.32 | 1.00 | 7.6 | Au112 27%, Au108 21%, O65 7% |
| 478 | 1.54 | 0.00 | 8.1 | V86 31%, V94 8%, V98 8% |

VASP's potentials at the atoms were these, in eV.

```
       1 -76.2248       2 -76.0802       3 -76.2048       4 -76.5999       5 -76.2519
       6 -76.3885       7 -76.2820       8 -76.0741       9 -76.4840      10 -76.6305
      11 -76.4220      12 -76.4248      13 -76.1353      14 -76.0415      15 -76.4966
      16 -76.7892      17 -76.2443      18 -75.8613      19 -76.1332      20 -76.3022
      21 -76.5293      22 -76.3321      23 -76.5238      24 -76.4373      25 -76.1720
      26 -76.2355      27 -76.1946      28 -76.6857      29 -76.3223      30 -76.8012
      31 -76.4099      32 -75.9157      33 -76.4648      34 -76.8382      35 -76.3304
      36 -76.5380      37 -76.1567      38 -75.9184      39 -76.2751      40 -76.5902
      41 -75.9225      42 -75.7850      43 -76.1043      44 -75.8235      45 -76.4075
      46 -76.5669      47 -76.3385      48 -76.0661      49 -76.2722      50 -76.1033
      51 -76.3534      52 -76.7882      53 -76.3911      54 -76.3863      55 -76.0896
      56 -76.1675      57 -76.5374      58 -76.7163      59 -76.4688      60 -76.5123
      61 -76.2338      62 -76.7090      63 -76.2090      64 -76.7087      65 -75.7318
      66 -75.7144      67 -76.2381      68 -75.7604      69 -76.4522      70 -76.0466
      71 -76.3144      72 -76.7728      73 -12.5585      74 -12.5890      75 -12.4130
      76 -12.5021      77 -56.6182      78 -56.9125      79 -56.7454      80 -56.8384
      81 -56.8940      82 -56.3098      83 -56.6703      84 -56.9774      85 -56.5163
      86 -57.2017      87 -56.8330      88 -56.8923      89 -56.6717      90 -56.2226
      91 -56.4411      92 -56.8866      93 -56.6746      94 -56.8652      95 -56.7355
      96 -56.8810      97 -56.5142      98 -57.0747      99 -56.8450     100 -79.0510
     101 -79.1967     102 -79.0599     103 -79.7169     104 -79.2570     105 -79.2152
     106 -79.3318     107 -79.5882     108 -74.5661     109 -75.2257     110 -75.1459
     111 -75.2923     112 -76.1166     113 -74.9109     114 -75.1545     115 -75.3463
     116 -75.3402     117 -91.4849     118 -91.1054     119 -91.3563     120 -91.5590
```

The point-charge model gives +0.428 eV for the images. Beyond 5.82 Å the 66 far atoms' potentials differ from the model's by −0.098 V, with a scatter of 0.061 V. So E_corr = 0.428 − (−2)(−0.098) = +0.233 eV.

E_defect − E_perfect = −1805.9385 − (−1785.1356) = −20.803 eV.

With the second sampling of k the same atoms gave this.

```
   1 F= -.18059348E+04 E0= -.18059348E+04  d E =-.143011E-14  mag=    -0.0000
```

There the difference is −1805.9348 − (−1785.1307) = −20.804 eV. The error bar is √(0.001² + 0.121² + 0.010²), which is rounded to 0.12 eV.

Against the pure elements, with E_F = 0, E_f = −20.803 + (0.233) + (−13.814) − (−50.383) + (−2)(1.759) = 12.48 ± 0.12 eV. It becomes 12.48 + (−7.66) − (0.03) = 4.79 eV when fixed by the rival phases.

##### Charge −3

VASP printed this energy after each step of the relaxation, in eV, and then these last iterations.

```
   1 F= -.17919585E+04 E0= -.17919582E+04  d E =-.445336E-03  mag=     2.9989
   1 F= -.17995579E+04 E0= -.17995577E+04  d E =-.179956E+04  mag=     2.9866
   2 F= -.18005394E+04 E0= -.18005390E+04  d E =-.180054E+04  mag=     1.0362
   3 F= -.18012466E+04 E0= -.18012460E+04  d E =-.180125E+04  mag=     0.9944
   4 F= -.18016912E+04 E0= -.18016874E+04  d E =-.180169E+04  mag=     0.5146
   5 F= -.18016595E+04 E0= -.18016595E+04  d E =-.180166E+04  mag=     1.0033
   6 F= -.18019294E+04 E0= -.18019294E+04  d E =-.180193E+04  mag=     0.9903
   7 F= -.18020147E+04 E0= -.18020147E+04  d E =-.180201E+04  mag=     0.9482
   1 F= -.18020525E+04 E0= -.18020525E+04  d E =-.798086E-08  mag=    -1.0000
   1 F= -.18020771E+04 E0= -.18020771E+04  d E =-.645797E-07  mag=    -1.0000
   1 F= -.18020920E+04 E0= -.18020920E+04  d E =-.146816E-08  mag=    -1.0004
   1 F= -.18021079E+04 E0= -.18021079E+04  d E =-.204609E-10  mag=    -1.0002
   1 F= -.18021204E+04 E0= -.18021204E+04  d E =-.176326E-09  mag=    -1.0000
   1 F= -.18021297E+04 E0= -.18021297E+04  d E =-.483728E-09  mag=    -1.0000
   1 F= -.18021374E+04 E0= -.18021374E+04  d E =-.219382E-09  mag=    -1.0002
   1 F= -.18021430E+04 E0= -.18021430E+04  d E =-.225816E-10  mag=    -1.0000
   1 F= -.18021477E+04 E0= -.18021477E+04  d E =-.377949E-10  mag=    -1.0000
   1 F= -.18021519E+04 E0= -.18021519E+04  d E =-.127366E-09  mag=    -1.0001
   1 F= -.18021569E+04 E0= -.18021569E+04  d E =-.170360E-10  mag=    -1.0000
   1 F= -.18021614E+04 E0= -.18021614E+04  d E =-.267413E-11  mag=    -1.0000
   1 F= -.18021673E+04 E0= -.18021673E+04  d E =-.646539E-11  mag=    -1.0000
   1 F= -.18021755E+04 E0= -.18021755E+04  d E =-.501787E-10  mag=    -0.9958
   1 F= -.18021823E+04 E0= -.18021823E+04  d E =-.575743E-09  mag=    -0.9995
   1 F= -.18021857E+04 E0= -.18021857E+04  d E =-.661873E-10  mag=    -1.0000
   1 F= -.18021906E+04 E0= -.18021906E+04  d E =-.291801E-10  mag=    -1.0004
   1 F= -.18021920E+04 E0= -.18021920E+04  d E =-.443016E-11  mag=    -1.0000

       N       E                     dE             d eps       ncg     rms          rms(c)
...
DAV:   5    -0.180219951204E+04    0.36782E-01   -0.51302E-01  2744   0.121E+00    0.131E+00
DAV:   6    -0.180219545221E+04    0.40598E-02   -0.15014E-01  2760   0.841E-01    0.769E-01
DAV:   7    -0.180219313559E+04    0.23166E-02   -0.54365E-02  2760   0.493E-01    0.500E-01
DAV:   8    -0.180219227859E+04    0.85699E-03   -0.16423E-02  2704   0.290E-01    0.320E-01
DAV:   9    -0.180219212969E+04    0.14890E-03   -0.93656E-03  2624   0.206E-01    0.240E-01
DAV:  10    -0.180219201355E+04    0.11614E-03   -0.21811E-03  2328   0.117E-01
   1 F= -.18021920E+04 E0= -.18021920E+04  d E =-.443016E-11  mag=    -1.0000

  free  energy   TOTEN  =     -1802.19201355 eV
  energy  without entropy=    -1802.19201355  energy(sigma->0) =    -1802.19201355
```

It has 1 hole more than the nominal charges would give. It started from the perfect crystal's positions, with the bonds round one or two ions bent to hold the extra charge, slightly shaken. In 26 steps F fell by 10.23 eV, E0 ended at −1802.1920 eV, and the largest force ended at 0.173 eV/Å. The cell's moment is −1.00 μB. The relaxation and the second sampling of k took 338 min of wall time on 16 CPU cores.

Its atoms are O 1 to 72, K 73 to 76, V 77 to 99, Ag 100 to 107, Au 108 to 116 and Tl 117 to 120. These are the relaxed atoms nearest to the defect, and any others that moved far or hold much spin, with the moments that VASP found in their spheres.

| Atom | From the defect (Å) | Offset x, y, z (Å) | Moved (Å) | Moment (μB) |
|---|---|---|---|---|
| Au112 (the defect's) | 0.00 | 0.00 0.00 0.00 | 0.26 | 0.00 |
| O66 | 1.98 | −1.87 −0.20 −0.62 | 0.65 | 0.00 |
| O70 | 2.00 | 0.60 −1.82 −0.57 | 0.20 | 0.00 |
| O62 | 2.08 | −0.21 1.96 0.67 | 0.22 | 0.00 |
| O67 | 2.17 | 2.00 0.50 0.69 | 0.15 | 0.00 |
| O65 | 2.30 | 1.29 0.78 −1.74 | 0.27 | 0.00 |
| O41 | 2.40 | 0.37 −0.71 2.26 | 0.73 | 0.00 |
| V98 | 3.24 | 1.31 2.65 1.32 | 0.12 | −0.01 |
| Au108 | 3.25 | −2.31 1.24 −1.92 | 0.28 | 0.00 |
| V97 | 3.31 | 3.07 0.79 −0.94 | 0.16 | 0.00 |
| K75 | 3.37 | −2.50 1.25 1.89 | 0.16 | 0.00 |
| V89 | 3.40 | 2.37 −0.32 2.41 | 0.13 | 0.00 |
| Au110 | 3.49 | −0.60 −3.17 −1.34 | 0.11 | 0.00 |
| V90 | 3.61 | −0.72 −1.72 3.10 | 0.36 | 0.00 |
| O46 | 4.21 | −0.27 −3.32 2.58 | 0.39 | 0.00 |
| O43 | 4.58 | 1.78 −0.46 4.19 | 0.54 | 0.00 |
| O37 | 6.20 | 2.90 1.70 5.21 | 0.36 | 0.02 |
| V84 | 6.83 | −3.57 5.22 −2.56 | 0.11 | −0.77 |

VASP's levels round the last filled one were these, in eV.

```
 spin component 1
 k-point     1 :       0.2300   -0.2720    0.2500
  band No.  band energies     occupation
    472       2.0401      1.00000
    473       2.1024      1.00000
    474       2.2858      1.00000
    475       2.3907      1.00000
    476       2.4340      1.00000
    477       2.5737      1.00000
    478       3.8608      0.00000
    479       3.8745      0.00000
    480       3.9307      0.00000
    481       3.9645      0.00000
    482       4.0162      0.00000
    483       4.0466      0.00000
 spin component 2
 k-point     1 :       0.2300   -0.2720    0.2500
  band No.  band energies     occupation
    473       2.1018      1.00000
    474       2.2827      1.00000
    475       2.3891      1.00000
    476       2.4263      1.00000
    477       2.5657      1.00000
    478       3.6471      1.00000
    479       3.8334      0.00000
    480       3.8512      0.00000
    481       3.8904      0.00000
    482       3.9477      0.00000
    483       3.9864      0.00000
    484       4.0260      0.00000
```

The mean potential at the atoms differs from the perfect cell's so that −0.116 eV is added to each, and the perfect cell's highest filled level, 2.193 eV, is taken away. The shares are from VASP's projections on the atoms.

| Spin | Band | Level (eV) | Filling | Atoms spanned | Largest shares |
|---|---|---|---|---|---|
| up | 476 | 0.13 | 1.00 | 10.5 | Au112 19%, Au108 17%, Ag107 12% |
| up | 477 | 0.27 | 1.00 | 8.1 | Au108 26%, Au112 20%, Ag107 6% |
| up | 478 | 1.55 | 0.00 | 11.5 | V98 19%, V81 16%, V86 11% |
| down | 476 | 0.12 | 1.00 | 10.2 | Au108 20%, Au112 18%, Ag107 11% |
| down | 477 | 0.26 | 1.00 | 8.1 | Au108 25%, Au112 22%, O65 6% |
| down | 478 | 1.34 | 1.00 | 2.9 | V84 57%, O16 7%, V92 7% |
| down | 479 | 1.52 | 0.00 | 9.6 | V98 22%, V86 20%, V94 8% |

But the nominal charges don't describe this state. The highest filled orbital is led by V84, where an electron's potential energy has changed by +1.3 eV, so that ion has been reduced.

VASP's potentials at the atoms were these, in eV.

```
       1 -76.2472       2 -76.1148       3 -76.2263       4 -76.6392       5 -76.2166
       6 -76.3672       7 -76.3062       8 -76.1229       9 -76.5013      10 -76.6043
      11 -76.4581      12 -76.4418      13 -76.0168      14 -76.0207      15 -76.5370
      16 -75.8851      17 -76.2552      18 -75.9008      19 -76.1470      20 -76.3230
      21 -76.5589      22 -76.3197      23 -76.0134      24 -76.4423      25 -76.1760
      26 -76.2435      27 -76.2262      28 -76.6163      29 -76.3271      30 -76.7670
      31 -76.4462      32 -75.9477      33 -76.4630      34 -76.7791      35 -76.2108
      36 -76.5522      37 -75.8859      38 -75.9351      39 -76.2655      40 -76.2270
      41 -75.9520      42 -75.7977      43 -76.1330      44 -75.8476      45 -76.3984
      46 -76.5855      47 -76.0970      48 -76.0567      49 -76.2661      50 -76.0710
      51 -76.3602      52 -76.8166      53 -76.4017      54 -76.3704      55 -76.1370
      56 -76.2143      57 -76.5077      58 -76.6882      59 -76.4892      60 -76.5019
      61 -76.1332      62 -76.6969      63 -76.2446      64 -76.6856      65 -75.7483
      66 -75.7539      67 -76.2740      68 -75.7911      69 -76.4665      70 -76.0621
      71 -76.2708      72 -76.7848      73 -12.5488      74 -12.4925      75 -12.4817
      76 -12.5992      77 -56.6311      78 -56.8821      79 -56.7641      80 -56.8415
      81 -56.9328      82 -56.3322      83 -56.6746      84 -55.5661      85 -56.5535
      86 -57.0985      87 -56.8363      88 -56.7141      89 -56.6742      90 -56.2345
      91 -56.4525      92 -56.5599      93 -56.7059      94 -56.8593      95 -56.7028
      96 -56.9138      97 -56.5322      98 -57.0722      99 -56.7776     100 -79.0575
     101 -79.2439     102 -79.0810     103 -79.7678     104 -79.2935     105 -79.2194
     106 -79.3305     107 -79.4940     108 -74.5778     109 -75.1944     110 -75.1848
     111 -75.3190     112 -76.1608     113 -74.9576     114 -75.1861     115 -75.1830
     116 -75.3127     117 -91.4887     118 -91.1774     119 -91.3816     120 -91.5058
```

The point-charge model gives +0.963 eV for the images. Beyond 5.82 Å the 66 far atoms' potentials differ from the model's by −0.182 V, with a scatter of 0.204 V. So E_corr = 0.963 − (−3)(−0.182) = +0.417 eV.

E_defect − E_perfect = −1802.1920 − (−1785.1356) = −17.056 eV.

With the second sampling of k the same atoms gave this.

```
   1 F= -.18021896E+04 E0= -.18021896E+04  d E =-.336569E-12  mag=    -0.9748
```

There the difference is −1802.1896 − (−1785.1307) = −17.059 eV. The error bar is √(0.003² + 0.612² + 0.010²), which is rounded to 0.61 eV.

Against the pure elements, with E_F = 0, E_f = −17.056 + (0.417) + (−13.814) − (−50.383) + (−3)(1.759) = 14.65 ± 0.61 eV. It becomes 14.65 + (−7.66) − (0.03) = 6.96 eV when fixed by the rival phases.

##### Charge −4

VASP printed this energy after each step of the relaxation, in eV, and then these last iterations.

```
   1 F= -.17921616E+04 E0= -.17921520E+04  d E =-.191213E-01
   1 F= -.17961278E+04 E0= -.17961175E+04  d E =-.179613E+04
   2 F= -.17973627E+04 E0= -.17973512E+04  d E =-.179736E+04
   3 F= -.17977525E+04 E0= -.17977416E+04  d E =-.179775E+04
   4 F= -.17979076E+04 E0= -.17978974E+04  d E =-.179791E+04
   5 F= -.17980453E+04 E0= -.17980362E+04  d E =-.179805E+04
   6 F= -.17980568E+04 E0= -.17980503E+04  d E =-.179806E+04
   7 F= -.17981826E+04 E0= -.17981776E+04  d E =-.179818E+04
   8 F= -.17982668E+04 E0= -.17982644E+04  d E =-.179827E+04
   9 F= -.17984096E+04 E0= -.17984095E+04  d E =-.179841E+04
  10 F= -.17985042E+04 E0= -.17985042E+04  d E =-.179850E+04
  11 F= -.17986007E+04 E0= -.17986007E+04  d E =-.179860E+04
  12 F= -.17986639E+04 E0= -.17986639E+04  d E =-.179866E+04
  13 F= -.17987917E+04 E0= -.17987917E+04  d E =-.179879E+04
  14 F= -.17988633E+04 E0= -.17988633E+04  d E =-.179886E+04
  15 F= -.17990304E+04 E0= -.17990304E+04  d E =-.179903E+04
  16 F= -.17992281E+04 E0= -.17992281E+04  d E =-.179923E+04
  17 F= -.17993804E+04 E0= -.17993804E+04  d E =-.179938E+04
  18 F= -.17994213E+04 E0= -.17994213E+04  d E =-.179942E+04
  19 F= -.17994118E+04 E0= -.17994118E+04  d E =-.179941E+04
  20 F= -.17994874E+04 E0= -.17994874E+04  d E =-.179949E+04
  21 F= -.17995776E+04 E0= -.17995776E+04  d E =-.179958E+04
  22 F= -.17996101E+04 E0= -.17996101E+04  d E =-.179961E+04
  23 F= -.17996379E+04 E0= -.17996379E+04  d E =-.179964E+04
  24 F= -.17996447E+04 E0= -.17996447E+04  d E =-.179964E+04
  25 F= -.17996523E+04 E0= -.17996523E+04  d E =-.179965E+04
  26 F= -.17996535E+04 E0= -.17996535E+04  d E =-.179965E+04
  27 F= -.17996564E+04 E0= -.17996564E+04  d E =-.179966E+04
   1 F= -.17996564E+04 E0= -.17996564E+04  d E =-.788041E-31

       N       E                     dE             d eps       ncg     rms          rms(c)
...
DAV:   5    -0.179966138415E+04   -0.21108E-02   -0.16820E-01  1400   0.921E-01    0.825E-01
DAV:   6    -0.179965788128E+04    0.35029E-02   -0.46850E-02  1384   0.462E-01    0.493E-01
DAV:   7    -0.179965661298E+04    0.12683E-02   -0.20107E-02  1384   0.299E-01    0.252E-01
DAV:   8    -0.179965659038E+04    0.22602E-04   -0.58431E-03  1336   0.176E-01    0.196E-01
DAV:   9    -0.179965645275E+04    0.13763E-03   -0.24560E-03  1160   0.120E-01    0.123E-01
DAV:  10    -0.179965640234E+04    0.50413E-04   -0.13880E-03   896   0.882E-02
   1 F= -.17996564E+04 E0= -.17996564E+04  d E =-.788041E-31

  free  energy   TOTEN  =     -1799.65640234 eV
  energy  without entropy=    -1799.65640234  energy(sigma->0) =    -1799.65640234
```

At this charge every ion could keep its nominal one. It started from the perfect crystal's positions, slightly shaken. In 29 steps F fell by 7.49 eV, E0 ended at −1799.6564 eV, and the largest force ended at 0.053 eV/Å. Its electrons are even in number, and this run had no unpaired spins. The relaxation and the second sampling of k took 86 min of wall time on 16 CPU cores.

Its atoms are O 1 to 72, K 73 to 76, V 77 to 99, Ag 100 to 107, Au 108 to 116 and Tl 117 to 120. These are the relaxed atoms nearest to the defect, and any others that moved far.

| Atom | From the defect (Å) | Offset x, y, z (Å) | Moved (Å) |
|---|---|---|---|
| Au112 (the defect's) | 0.00 | 0.00 0.00 0.00 | 1.21 |
| O66 | 1.98 | −1.65 1.08 0.20 | 0.77 |
| O70 | 2.02 | 1.54 −1.31 −0.10 | 0.68 |
| O65 | 2.50 | 1.72 1.61 −0.82 | 0.13 |
| O41 | 2.72 | 0.81 0.28 2.58 | 0.30 |
| Au110 | 2.78 | 0.23 −2.65 −0.83 | 0.47 |
| Tl118 | 2.98 | −2.61 −1.14 0.88 | 0.23 |
| Au108 | 3.32 | −2.01 2.31 −1.28 | 0.24 |
| O62 | 3.43 | 0.32 3.07 1.49 | 0.20 |
| O67 | 3.50 | 2.72 1.59 1.53 | 0.25 |
| V82 | 3.62 | 1.72 1.94 −2.53 | 0.07 |
| O18 | 3.71 | 0.15 2.12 −3.05 | 0.05 |
| Ag102 | 3.77 | 2.09 −2.71 1.59 | 0.07 |
| Ag100 | 3.83 | 3.13 −1.41 −1.70 | 0.17 |

These pairs are much closer than any of their kind in the perfect crystal: Au–Au at 2.78 Å.

VASP's levels round the last filled one were these, in eV.

```
 k-point     1 :       0.2300   -0.2720    0.2500
  band No.  band energies     occupation
    473       2.2249      2.00000
    474       2.3443      2.00000
    475       2.4529      2.00000
    476       2.9179      2.00000
    477       3.0622      2.00000
    478       3.2493      2.00000
    479       3.8286      0.00000
    480       3.8371      0.00000
    481       3.8838      0.00000
    482       3.9542      0.00000
    483       3.9893      0.00000
    484       4.0240      0.00000
```

The mean potential at the atoms differs from the perfect cell's so that −0.103 eV is added to each, and the perfect cell's highest filled level, 2.193 eV, is taken away. The shares are from VASP's projections on the atoms.

| Band | Level (eV) | Filling | Atoms spanned | Largest shares |
|---|---|---|---|---|
| 475 | 0.16 | 1.00 | 6.9 | Au108 34%, Ag107 8%, Ag100 8% |
| 476 | 0.62 | 1.00 | 7.3 | Au112 28%, O66 17%, Ag100 11% |
| 477 | 0.77 | 1.00 | 7 | Au112 29%, O66 14%, O70 14% |
| 478 | 0.95 | 1.00 | 5.6 | Au112 37%, Au110 14%, O66 10% |
| 479 | 1.53 | 0.00 | 8.5 | V86 30%, V81 10%, V78 8% |

VASP's potentials at the atoms were these, in eV.

```
       1 -76.2428       2 -76.1781       3 -76.2871       4 -76.6698       5 -76.2481
       6 -76.4657       7 -76.3919       8 -76.1581       9 -76.5759      10 -76.6751
      11 -76.4772      12 -76.5294      13 -76.2167      14 -75.9913      15 -76.5226
      16 -76.8918      17 -76.1703      18 -75.8037      19 -76.2344      20 -76.3388
      21 -76.5725      22 -76.3099      23 -76.5570      24 -76.3026      25 -76.2308
      26 -76.3099      27 -76.2413      28 -76.8127      29 -76.2357      30 -76.8368
      31 -76.5230      32 -75.9524      33 -76.4944      34 -76.8800      35 -76.4038
      36 -76.6521      37 -76.1712      38 -76.0095      39 -76.1263      40 -76.5864
      41 -75.4436      42 -75.7483      43 -76.0721      44 -75.5104      45 -76.3680
      46 -76.2011      47 -76.2934      48 -76.3788      49 -76.1981      50 -76.1325
      51 -76.4937      52 -76.7623      53 -76.1184      54 -76.3956      55 -76.0986
      56 -76.2544      57 -76.5252      58 -76.6609      59 -76.3607      60 -76.5370
      61 -76.0724      62 -76.1563      63 -76.1913      64 -76.6715      65 -75.5692
      66 -74.9401      67 -75.9397      68 -75.5925      69 -76.3779      70 -75.4566
      71 -76.2321      72 -76.0687      73 -12.8559      74 -12.5604      75 -12.2516
      76 -12.6772      77 -56.6750      78 -56.9741      79 -56.8342      80 -56.8818
      81 -56.8816      82 -56.2925      83 -56.4883      84 -57.0333      85 -56.5398
      86 -57.2213      87 -56.8649      88 -56.9824      89 -56.5147      90 -56.2770
      91 -56.6441      92 -56.9035      93 -56.8329      94 -56.8292      95 -56.7551
      96 -56.7616      97 -56.4806      98 -56.5814      99 -56.8362     100 -78.9509
     101 -79.3176     102 -79.0166     103 -79.7225     104 -79.3389     105 -79.2880
     106 -79.3354     107 -79.6218     108 -74.5334     109 -75.2906     110 -74.9907
     111 -75.2643     112 -74.1042     113 -74.9381     114 -75.2277     115 -75.4552
     116 -75.4825     117 -91.6501     118 -91.0126     119 -91.6216     120 -91.6939
```

The point-charge model gives +1.712 eV for the images. Beyond 5.82 Å the 62 far atoms' potentials differ from the model's by −0.127 V, with a scatter of 0.103 V. So E_corr = 1.712 − (−4)(−0.127) = +1.205 eV.

E_defect − E_perfect = −1799.6564 − (−1785.1356) = −14.521 eV.

With the second sampling of k the same atoms gave this.

```
   1 F= -.17996571E+04 E0= -.17996571E+04  d E =-.109698E-12
```

There the difference is −1799.6571 − (−1785.1307) = −14.526 eV. The error bar is √(0.006² + 0.412² + 0.001²), which is rounded to 0.41 eV.

Against the pure elements, with E_F = 0, E_f = −14.521 + (1.205) + (−13.814) − (−50.383) + (−4)(1.759) = 16.22 ± 0.41 eV. It becomes 16.22 + (−7.66) − (0.03) = 8.53 eV when fixed by the rival phases.

##### Its transition levels

Its lowest states cross where E_F = (11.17 − (10.06))/1 = 1.11 eV, from 0 to −1, E_F = (12.48 − (11.17))/1 = 1.31 eV, from −1 to −2 and E_F = (16.22 − (12.48))/2 = 1.87 eV, from −2 to −4.

#### The Au-on-Ag antisite, on site Ag4

##### Charge 0

VASP printed this energy after each step of the relaxation, in eV, and then these last iterations.

```
   1 F= -.18133732E+04 E0= -.18133732E+04  d E =-.104970E-11
   1 F= -.18132817E+04 E0= -.18132817E+04  d E =-.181328E+04
   2 F= -.18134562E+04 E0= -.18134562E+04  d E =-.181346E+04
   3 F= -.18134511E+04 E0= -.18134511E+04  d E =-.181345E+04
   4 F= -.18134707E+04 E0= -.18134707E+04  d E =-.181347E+04
   5 F= -.18134693E+04 E0= -.18134693E+04  d E =-.181347E+04
   6 F= -.18134732E+04 E0= -.18134732E+04  d E =-.181347E+04
   7 F= -.18134726E+04 E0= -.18134726E+04  d E =-.181347E+04
   8 F= -.18134740E+04 E0= -.18134740E+04  d E =-.181347E+04
   1 F= -.18134735E+04 E0= -.18134735E+04  d E =-.128980E-12
   1 F= -.18134740E+04 E0= -.18134740E+04  d E =-.568520E-12

       N       E                     dE             d eps       ncg     rms          rms(c)
...
DAV:   3    -0.181348341210E+04    0.21997E-01   -0.17502E-01  1472   0.980E-01    0.821E-01
DAV:   4    -0.181347681852E+04    0.65936E-02   -0.73183E-02  1328   0.799E-01    0.450E-01
DAV:   5    -0.181347536011E+04    0.14584E-02   -0.34671E-02  1344   0.426E-01    0.357E-01
DAV:   6    -0.181347427513E+04    0.10850E-02   -0.10340E-02  1320   0.223E-01    0.155E-01
DAV:   7    -0.181347414762E+04    0.12751E-03   -0.36432E-03  1248   0.136E-01    0.128E-01
DAV:   8    -0.181347403885E+04    0.10877E-03   -0.13712E-03   840   0.961E-02
   1 F= -.18134740E+04 E0= -.18134740E+04  d E =-.568520E-12

  free  energy   TOTEN  =     -1813.47403885 eV
  energy  without entropy=    -1813.47403885  energy(sigma->0) =    -1813.47403885
```

At this charge every ion could keep its nominal one. It started from PET-MAD's structure, slightly shaken. In 11 steps F fell by 0.10 eV, E0 ended at −1813.4740 eV, and the largest force ended at 0.028 eV/Å. Its electrons are even in number, and this run had no unpaired spins. The relaxation and the second sampling of k took 36 min of wall time on 16 CPU cores.

Its atoms are O 1 to 72, K 73 to 76, V 77 to 100, Ag 101 to 107, Au 108 to 116 and Tl 117 to 120. These are the relaxed atoms nearest to the defect, and any others that moved far.

| Atom | From the defect (Å) | Offset x, y, z (Å) | Moved (Å) |
|---|---|---|---|
| Au112 (the defect's) | 0.00 | 0.00 0.00 0.00 | 0.09 |
| O62 | 2.07 | 0.86 −1.38 1.28 | 0.15 |
| O16 | 2.10 | −0.90 1.39 −1.29 | 0.18 |
| O28 | 2.73 | −1.96 0.31 1.87 | 0.23 |
| O50 | 2.77 | 1.95 −0.40 −1.92 | 0.14 |
| Au108 | 2.80 | −1.28 −2.14 −1.29 | 0.01 |
| Au115 | 3.08 | 0.10 3.01 −0.63 | 0.05 |
| Au116 | 3.17 | −0.76 1.76 2.52 | 0.09 |
| V99 | 3.21 | 2.34 −0.83 2.03 | 0.05 |
| O72 | 3.30 | 1.95 0.69 2.57 | 0.09 |
| O69 | 3.36 | 3.29 −0.47 0.46 | 0.01 |
| O60 | 3.42 | 2.73 1.89 −0.79 | 0.05 |
| O13 | 3.45 | −3.37 0.48 −0.56 | 0.04 |
| O66 | 3.45 | −0.39 −3.43 0.03 | 0.01 |

These pairs are much closer than any of their kind in the perfect crystal: Au–Au at 2.80 Å.

VASP's levels round the last filled one were these, in eV.

```
 k-point     1 :       0.2300   -0.2720    0.2500
  band No.  band energies     occupation
    471       1.8139      2.00000
    472       1.8299      2.00000
    473       1.8854      2.00000
    474       1.9644      2.00000
    475       2.1676      2.00000
    476       2.4042      2.00000
    477       3.7330      0.00000
    478       3.8043      0.00000
    479       3.8346      0.00000
    480       3.8786      0.00000
    481       3.9148      0.00000
    482       3.9189      0.00000
```

The mean potential at the atoms differs from the perfect cell's so that −0.003 eV is added to each, and the perfect cell's highest filled level, 2.193 eV, is taken away. The shares are from VASP's projections on the atoms.

| Band | Level (eV) | Filling | Atoms spanned | Largest shares |
|---|---|---|---|---|
| 476 | 0.21 | 1.00 | 5.8 | Au108 32%, Au112 25%, V93 3% |
| 477 | 1.54 | 0.00 | 5 | V84 43%, V99 7%, V92 4% |

E_defect − E_perfect = −1813.4740 − (−1785.1356) = −28.338 eV.

With the second sampling of k the same atoms gave this.

```
   1 F= -.18134675E+04 E0= -.18134675E+04  d E =-.164680E-18
```

There the difference is −1813.4675 − (−1785.1307) = −28.337 eV. The error bar is √(0.002² + 0.001²), which is rounded to 0.01 eV.

Against the pure elements, with E_F = 0, E_f = −28.338 + (−21.035) − (−50.383) = 1.01 ± 0.01 eV. It becomes 1.01 + (−0.32) − (0.03) = 0.66 eV when fixed by the rival phases.

##### Charge −1

VASP printed this energy after each step of the relaxation, in eV, and then these last iterations.

```
   1 F= -.18091424E+04 E0= -.18091423E+04  d E =-.245079E-03  mag=     1.0003
   1 F= -.18092797E+04 E0= -.18092797E+04  d E =-.180928E+04  mag=     0.9998
   2 F= -.18096119E+04 E0= -.18096119E+04  d E =-.180961E+04  mag=     1.0000
   3 F= -.18096451E+04 E0= -.18096451E+04  d E =-.180965E+04  mag=     1.0005
   4 F= -.18098454E+04 E0= -.18098454E+04  d E =-.180985E+04  mag=     0.9997
   5 F= -.18097144E+04 E0= -.18097144E+04  d E =-.180971E+04  mag=     1.0002
   6 F= -.18098742E+04 E0= -.18098742E+04  d E =-.180987E+04  mag=     0.9997
   7 F= -.18098916E+04 E0= -.18098916E+04  d E =-.180989E+04  mag=     0.9999
   8 F= -.18099101E+04 E0= -.18099101E+04  d E =-.180991E+04  mag=     1.0001
   9 F= -.18099098E+04 E0= -.18099098E+04  d E =-.180991E+04  mag=     1.0000
  10 F= -.18099182E+04 E0= -.18099182E+04  d E =-.180992E+04  mag=     1.0002
  11 F= -.18099170E+04 E0= -.18099170E+04  d E =-.180992E+04  mag=     0.9999
  12 F= -.18099212E+04 E0= -.18099212E+04  d E =-.180992E+04  mag=     1.0001
  13 F= -.18099209E+04 E0= -.18099209E+04  d E =-.180992E+04  mag=     1.0000
  14 F= -.18099217E+04 E0= -.18099217E+04  d E =-.180992E+04  mag=     1.0000
  15 F= -.18099204E+04 E0= -.18099204E+04  d E =-.180992E+04  mag=     1.0000
  16 F= -.18099221E+04 E0= -.18099221E+04  d E =-.180992E+04  mag=     1.0000
   1 F= -.18099209E+04 E0= -.18099209E+04  d E =-.230854E-20  mag=     1.0000

       N       E                     dE             d eps       ncg     rms          rms(c)
...
DAV:   4    -0.180992209491E+04    0.39580E-01   -0.21291E-01  2880   0.151E+00    0.766E-01
DAV:   5    -0.180992472034E+04   -0.26254E-02   -0.13898E-01  2728   0.808E-01    0.690E-01
DAV:   6    -0.180992213656E+04    0.25838E-02   -0.29955E-02  2712   0.390E-01    0.446E-01
DAV:   7    -0.180992115503E+04    0.98153E-03   -0.18271E-02  2576   0.272E-01    0.228E-01
DAV:   8    -0.180992092753E+04    0.22750E-03   -0.40030E-03  2600   0.160E-01    0.148E-01
DAV:   9    -0.180992088164E+04    0.45885E-04   -0.16837E-03  1928   0.995E-02
   1 F= -.18099209E+04 E0= -.18099209E+04  d E =-.230854E-20  mag=     1.0000

  free  energy   TOTEN  =     -1809.92088164 eV
  energy  without entropy=    -1809.92088164  energy(sigma->0) =    -1809.92088164
```

It has 1 electron more than the nominal charges would give. It started from the perfect crystal's positions, with the bonds round one or two ions bent to hold the extra charge, slightly shaken. In 18 steps F fell by 0.78 eV, E0 ended at −1809.9209 eV, and the largest force ended at 0.058 eV/Å. The cell's moment is 1.00 μB. The relaxation and the second sampling of k took 156 min of wall time on 16 CPU cores.

Its atoms are O 1 to 72, K 73 to 76, V 77 to 100, Ag 101 to 107, Au 108 to 116 and Tl 117 to 120. These are the relaxed atoms nearest to the defect, and any others that moved far or hold much spin, with the moments that VASP found in their spheres.

| Atom | From the defect (Å) | Offset x, y, z (Å) | Moved (Å) | Moment (μB) |
|---|---|---|---|---|
| Au112 (the defect's) | 0.00 | 0.00 0.00 0.00 | 0.09 | 0.01 |
| O16 | 2.07 | −0.81 1.34 −1.35 | 0.20 | 0.01 |
| O62 | 2.07 | 0.86 −1.39 1.28 | 0.17 | 0.00 |
| O28 | 2.79 | −1.97 0.27 1.95 | 0.30 | 0.00 |
| Au108 | 2.80 | −1.28 −2.13 −1.28 | 0.03 | 0.00 |
| O50 | 2.80 | 1.98 −0.43 −1.93 | 0.17 | 0.00 |
| Au115 | 3.05 | 0.11 2.98 −0.66 | 0.05 | 0.00 |
| Au116 | 3.19 | −0.77 1.73 2.57 | 0.14 | 0.00 |
| V99 | 3.21 | 2.34 −0.85 2.03 | 0.05 | 0.01 |
| O72 | 3.29 | 1.95 0.67 2.56 | 0.08 | 0.00 |
| O69 | 3.37 | 3.30 −0.50 0.46 | 0.02 | 0.00 |
| O60 | 3.42 | 2.75 1.87 −0.78 | 0.06 | 0.00 |
| O13 | 3.45 | −3.38 0.43 −0.49 | 0.10 | −0.01 |
| O66 | 3.47 | −0.39 −3.45 0.03 | 0.01 | 0.00 |
| V84 | 3.57 | −2.64 1.49 −1.89 | 0.05 | 0.88 |

These pairs are much closer than any of their kind in the perfect crystal: Au–Au at 2.80 Å.

VASP's levels round the last filled one were these, in eV.

```
 spin component 1
 k-point     1 :       0.2300   -0.2720    0.2500
  band No.  band energies     occupation
    472       1.8300      1.00000
    473       1.9391      1.00000
    474       1.9841      1.00000
    475       2.1412      1.00000
    476       2.4919      1.00000
    477       3.4556      1.00000
    478       3.7894      0.00000
    479       3.8282      0.00000
    480       3.8682      0.00000
    481       3.9047      0.00000
    482       3.9246      0.00000
    483       3.9664      0.00000
 spin component 2
 k-point     1 :       0.2300   -0.2720    0.2500
  band No.  band energies     occupation
    471       1.8115      1.00000
    472       1.8298      1.00000
    473       1.9386      1.00000
    474       1.9875      1.00000
    475       2.1412      1.00000
    476       2.5304      1.00000
    477       3.7952      0.00000
    478       3.8374      0.00000
    479       3.8678      0.00000
    480       3.9112      0.00000
    481       3.9338      0.00000
    482       3.9751      0.00000
```

The mean potential at the atoms differs from the perfect cell's so that −0.034 eV is added to each, and the perfect cell's highest filled level, 2.193 eV, is taken away. The shares are from VASP's projections on the atoms.

| Spin | Band | Level (eV) | Filling | Atoms spanned | Largest shares |
|---|---|---|---|---|---|
| up | 476 | 0.26 | 1.00 | 6 | Au108 28%, Au112 28%, V84 4% |
| up | 477 | 1.23 | 1.00 | 2.3 | V84 66%, O16 6%, V88 3% |
| up | 478 | 1.56 | 0.00 | 17.6 | V86 13%, V81 12%, V78 7% |
| down | 476 | 0.30 | 1.00 | 5.6 | Au112 30%, Au108 28%, Au115 5% |
| down | 477 | 1.57 | 0.00 | 17.3 | V81 13%, V86 13%, V78 7% |

VASP's potentials at the atoms were these, in eV.

```
       1 -76.2379       2 -76.1033       3 -76.2359       4 -76.6292       5 -76.1929
       6 -76.3855       7 -76.3096       8 -76.0107       9 -76.5091      10 -76.5691
      11 -76.4158      12 -76.4181      13 -76.0191      14 -76.1005      15 -76.5827
      16 -76.2826      17 -76.2772      18 -76.3946      19 -76.2210      20 -76.3971
      21 -76.5935      22 -76.6146      23 -76.0511      24 -76.4905      25 -76.1897
      26 -76.2431      27 -76.2456      28 -76.5772      29 -76.2464      30 -76.7638
      31 -76.3583      32 -75.9552      33 -76.4474      34 -76.8244      35 -76.2755
      36 -76.5855      37 -75.9220      38 -76.0326      39 -76.2054      40 -76.5203
      41 -76.2112      42 -76.4309      43 -76.2669      44 -75.9838      45 -76.4830
      46 -76.6236      47 -76.2267      48 -76.4282      49 -76.2327      50 -76.0437
      51 -76.5185      52 -76.8916      53 -76.2787      54 -76.3870      55 -76.2152
      56 -76.3509      57 -76.5412      58 -76.6850      59 -76.5723      60 -76.4267
      61 -76.1082      62 -76.4791      63 -76.2717      64 -76.7115      65 -76.2695
      66 -76.7662      67 -76.3737      68 -75.9669      69 -76.4606      70 -76.9073
      71 -76.4121      72 -76.6464      73 -12.5819      74 -12.4434      75 -12.5803
      76 -12.5961      77 -56.6674      78 -56.9009      79 -56.7420      80 -56.8667
      81 -56.9840      82 -56.8376      83 -56.7542      84 -55.5093      85 -56.5635
      86 -57.1269      87 -56.8718      88 -56.6727      89 -56.6294      90 -56.9640
      91 -56.7535      92 -56.7139      93 -56.8876      94 -56.8355      95 -56.6562
      96 -57.0297      97 -56.5925      98 -57.1153      99 -56.9525     100 -56.9422
     101 -79.1965     102 -79.2906     103 -79.2786     104 -79.7254     105 -79.2504
     106 -79.2818     107 -79.2463     108 -74.6956     109 -75.2216     110 -75.3926
     111 -75.3783     112 -74.6944     113 -74.9006     114 -75.2032     115 -75.1578
     116 -75.2791     117 -91.4980     118 -91.5770     119 -91.4901     120 -91.4481
```

The point-charge model gives +0.107 eV for the images. Beyond 5.82 Å the 62 far atoms' potentials differ from the model's by −0.032 V, with a scatter of 0.038 V. So E_corr = 0.107 − (−1)(−0.032) = +0.075 eV.

E_defect − E_perfect = −1809.9209 − (−1785.1356) = −24.785 eV.

With the second sampling of k the same atoms gave this.

```
   1 F= -.18099142E+04 E0= -.18099142E+04  d E =-.503928E-21  mag=     1.0000
```

There the difference is −1809.9142 − (−1785.1307) = −24.784 eV. The error bar is √(0.002² + 0.038² + 0.002²), which is rounded to 0.04 eV.

Against the pure elements, with E_F = 0, E_f = −24.785 + (0.075) + (−21.035) − (−50.383) + (−1)(1.759) = 2.88 ± 0.04 eV. It becomes 2.88 + (−0.32) − (0.03) = 2.53 eV when fixed by the rival phases.

##### Charge −2

VASP printed this energy after each step of the relaxation, in eV, and then these last iterations.

```
   1 F= -.18047887E+04 E0= -.18047870E+04  d E =-.336553E-02  mag=     0.1994
   1 F= -.18053100E+04 E0= -.18053057E+04  d E =-.180531E+04  mag=     0.4480
   2 F= -.18056566E+04 E0= -.18056511E+04  d E =-.180566E+04  mag=     0.7679
   3 F= -.18056715E+04 E0= -.18056688E+04  d E =-.180567E+04  mag=     2.0123
   1 F= -.18060629E+04 E0= -.18060629E+04  d E =-.664372E-05  mag=     2.0095
   1 F= -.18060433E+04 E0= -.18060433E+04  d E =-.597312E-15  mag=     1.9996
   1 F= -.18061831E+04 E0= -.18061831E+04  d E =-.231841E-20  mag=     1.9958
   1 F= -.18061323E+04 E0= -.18061323E+04  d E =-.361477E-13  mag=     1.9996
   1 F= -.18062247E+04 E0= -.18062247E+04  d E =-.526367E-17  mag=     2.0000
   1 F= -.18062158E+04 E0= -.18062158E+04  d E =-.129641E-17  mag=     2.0009
   1 F= -.18062324E+04 E0= -.18062324E+04  d E =-.512113E-18  mag=     2.0000
   1 F= -.18062289E+04 E0= -.18062289E+04  d E =-.389102E-16  mag=     2.0000
   1 F= -.18062351E+04 E0= -.18062351E+04  d E =-.534396E-17  mag=     2.0000

       N       E                     dE             d eps       ncg     rms          rms(c)
...
DAV:   7    -0.180624003171E+04    0.93810E-02   -0.14993E-01  2768   0.100E+00    0.101E+00
DAV:   8    -0.180623606598E+04    0.39657E-02   -0.56404E-02  2872   0.549E-01    0.569E-01
DAV:   9    -0.180623565183E+04    0.41415E-03   -0.26188E-02  2752   0.395E-01    0.362E-01
DAV:  10    -0.180623515067E+04    0.50115E-03   -0.84799E-03  2664   0.220E-01    0.192E-01
DAV:  11    -0.180623518556E+04   -0.34888E-04   -0.32601E-03  2432   0.119E-01    0.136E-01
DAV:  12    -0.180623511906E+04    0.66497E-04   -0.10430E-03  1488   0.851E-02
   1 F= -.18062351E+04 E0= -.18062351E+04  d E =-.534396E-17  mag=     2.0000

  free  energy   TOTEN  =     -1806.23511906 eV
  energy  without entropy=    -1806.23511906  energy(sigma->0) =    -1806.23511906
```

It has 2 electrons more than the nominal charges would give. It started from the perfect crystal's positions, with the bonds round one or two ions bent to hold the extra charge, slightly shaken. In 13 steps F fell by 1.45 eV, E0 ended at −1806.2351 eV, and the largest force ended at 0.059 eV/Å. The cell's moment is 2.00 μB. The relaxation and the second sampling of k took 168 min of wall time on 16 CPU cores.

Its atoms are O 1 to 72, K 73 to 76, V 77 to 100, Ag 101 to 107, Au 108 to 116 and Tl 117 to 120. These are the relaxed atoms nearest to the defect, and any others that moved far or hold much spin, with the moments that VASP found in their spheres.

| Atom | From the defect (Å) | Offset x, y, z (Å) | Moved (Å) | Moment (μB) |
|---|---|---|---|---|
| Au112 (the defect's) | 0.00 | 0.00 0.00 0.00 | 0.13 | −0.01 |
| O62 | 2.08 | 0.86 −1.44 1.22 | 0.12 | −0.04 |
| O16 | 2.08 | −0.82 1.40 −1.30 | 0.27 | 0.01 |
| Au108 | 2.78 | −1.33 −2.05 −1.33 | 0.06 | −0.01 |
| O50 | 2.81 | 1.97 −0.31 −1.97 | 0.21 | 0.00 |
| O28 | 2.81 | −2.00 0.40 1.93 | 0.29 | 0.00 |
| Au115 | 3.12 | 0.08 3.06 −0.62 | 0.10 | 0.00 |
| V99 | 3.19 | 2.35 −0.76 2.02 | 0.04 | 0.54 |
| O72 | 3.23 | 1.86 0.74 2.54 | 0.01 | −0.06 |
| Au116 | 3.25 | −0.80 1.86 2.55 | 0.12 | 0.00 |
| O69 | 3.33 | 3.28 −0.39 0.41 | 0.06 | 0.00 |
| O66 | 3.40 | −0.47 −3.36 −0.02 | 0.09 | −0.04 |
| O60 | 3.47 | 2.72 1.99 −0.81 | 0.08 | 0.00 |
| O13 | 3.48 | −3.41 0.52 −0.50 | 0.12 | −0.01 |
| V84 | 3.61 | −2.65 1.58 −1.88 | 0.08 | 0.88 |
| V98 | 3.68 | 1.12 −3.46 0.57 | 0.12 | 0.47 |

These pairs are much closer than any of their kind in the perfect crystal: Au–Au at 2.78 Å.

VASP's levels round the last filled one were these, in eV.

```
 spin component 1
 k-point     1 :       0.2300   -0.2720    0.2500
  band No.  band energies     occupation
    473       1.9430      1.00000
    474       2.0043      1.00000
    475       2.1300      1.00000
    476       2.5518      1.00000
    477       3.4438      1.00000
    478       3.4927      1.00000
    479       3.7701      0.00000
    480       3.7950      0.00000
    481       3.8664      0.00000
    482       3.9167      0.00000
    483       3.9457      0.00000
    484       3.9926      0.00000
 spin component 2
 k-point     1 :       0.2300   -0.2720    0.2500
  band No.  band energies     occupation
    471       1.8455      1.00000
    472       1.8853      1.00000
    473       1.9463      1.00000
    474       2.0013      1.00000
    475       2.1304      1.00000
    476       2.5983      1.00000
    477       3.8046      0.00000
    478       3.8909      0.00000
    479       3.9348      0.00000
    480       3.9623      0.00000
    481       4.0099      0.00000
    482       4.0255      0.00000
```

The mean potential at the atoms differs from the perfect cell's so that −0.069 eV is added to each, and the perfect cell's highest filled level, 2.193 eV, is taken away. The shares are from VASP's projections on the atoms.

| Spin | Band | Level (eV) | Filling | Atoms spanned | Largest shares |
|---|---|---|---|---|---|
| up | 476 | 0.29 | 1.00 | 5.8 | Au112 29%, Au108 28%, V84 4% |
| up | 477 | 1.18 | 1.00 | 6 | V84 32%, V99 20%, V98 14% |
| up | 478 | 1.23 | 1.00 | 5.7 | V84 34%, V98 16%, V99 16% |
| up | 479 | 1.51 | 0.00 | 7.9 | V98 24%, V99 23%, V96 7% |
| down | 476 | 0.34 | 1.00 | 5.1 | Au112 32%, Au108 30%, V93 4% |
| down | 477 | 1.54 | 0.00 | 9.6 | V81 21%, V86 20%, V78 8% |

VASP's potentials at the atoms were these, in eV.

```
       1 -76.2507       2 -76.1296       3 -76.2569       4 -76.6483       5 -76.2011
       6 -76.3836       7 -76.3266       8 -76.0282       9 -76.5261      10 -76.5845
      11 -76.4429      12 -76.4322      13 -76.0372      14 -76.0810      15 -76.5888
      16 -76.2244      17 -76.2384      18 -76.2995      19 -76.2301      20 -76.3897
      21 -76.5799      22 -76.4756      23 -76.0274      24 -76.4806      25 -76.2126
      26 -76.2543      27 -76.2668      28 -76.5904      29 -76.2584      30 -76.7664
      31 -76.3994      32 -75.9759      33 -76.4604      34 -76.8646      35 -76.2592
      36 -76.6033      37 -75.9094      38 -75.9986      39 -76.1915      40 -76.4574
      41 -76.0841      42 -76.3514      43 -76.2359      44 -75.9627      45 -76.3354
      46 -76.5440      47 -76.2352      48 -76.3079      49 -76.2479      50 -76.0233
      51 -76.5212      52 -76.8588      53 -76.2510      54 -76.4116      55 -76.1998
      56 -76.3602      57 -76.5282      58 -76.7072      59 -76.5737      60 -76.3658
      61 -76.1481      62 -76.1127      63 -76.2571      64 -76.7137      65 -76.1269
      66 -76.5983      67 -76.2655      68 -75.9379      69 -76.3793      70 -76.0946
      71 -76.4302      72 -76.4488      73 -12.6328      74 -12.4972      75 -12.6145
      76 -12.6675      77 -56.6813      78 -56.8895      79 -56.7585      80 -56.8769
      81 -56.9899      82 -56.7208      83 -56.7362      84 -55.4867      85 -56.5787
      86 -57.1400      87 -56.8839      88 -56.6674      89 -56.6323      90 -56.8609
      91 -56.6503      92 -56.7179      93 -56.8675      94 -56.8592      95 -56.5978
      96 -57.0039      97 -56.5952      98 -56.5292      99 -56.2321     100 -56.9491
     101 -79.1120     102 -79.3196     103 -79.2100     104 -79.7622     105 -79.2760
     106 -79.2184     107 -79.2341     108 -74.6723     109 -75.2692     110 -75.2863
     111 -75.4000     112 -74.6043     113 -74.9290     114 -75.1979     115 -75.1766
     116 -75.2662     117 -91.5680     118 -91.6117     119 -91.5255     120 -91.4873
```

The point-charge model gives +0.428 eV for the images. Beyond 5.82 Å the 59 far atoms' potentials differ from the model's by −0.070 V, with a scatter of 0.055 V. So E_corr = 0.428 − (−2)(−0.070) = +0.288 eV.

E_defect − E_perfect = −1806.2351 − (−1785.1356) = −21.100 eV.

With the second sampling of k the same atoms gave this.

```
   1 F= -.18062314E+04 E0= -.18062314E+04  d E =-.317944E-20  mag=     2.0000
```

There the difference is −1806.2314 − (−1785.1307) = −21.101 eV. The error bar is √(0.001² + 0.109² + 0.002²), which is rounded to 0.11 eV.

Against the pure elements, with E_F = 0, E_f = −21.100 + (0.288) + (−21.035) − (−50.383) + (−2)(1.759) = 5.02 ± 0.11 eV. It becomes 5.02 + (−0.32) − (0.03) = 4.67 eV when fixed by the rival phases.

##### Its transition levels

Its lowest states cross where E_F = (2.88 − (1.01))/1 = 1.87 eV, from 0 to −1 and E_F = (5.02 − (2.88))/1 = 2.14 eV, from −1 to −2.

#### The O vacancy, on site O13

##### Charge +2

VASP printed this energy after each step of the relaxation, in eV, and then these last iterations.

```
   1 F= -.17792409E+04 E0= -.17792342E+04  d E =-.132957E-01
   1 F= -.17811648E+04 E0= -.17811648E+04  d E =-.178116E+04
   2 F= -.17811127E+04 E0= -.17811127E+04  d E =-.178111E+04
   3 F= -.17815813E+04 E0= -.17815813E+04  d E =-.178158E+04
   4 F= -.17818119E+04 E0= -.17818119E+04  d E =-.178181E+04
   5 F= -.17818602E+04 E0= -.17818602E+04  d E =-.178186E+04
   6 F= -.17819165E+04 E0= -.17819165E+04  d E =-.178192E+04
   7 F= -.17819558E+04 E0= -.17819558E+04  d E =-.178196E+04
   8 F= -.17819691E+04 E0= -.17819691E+04  d E =-.178197E+04
   9 F= -.17819480E+04 E0= -.17819480E+04  d E =-.178195E+04
  10 F= -.17820254E+04 E0= -.17820254E+04  d E =-.178203E+04
  11 F= -.17820485E+04 E0= -.17820485E+04  d E =-.178205E+04
  12 F= -.17820596E+04 E0= -.17820596E+04  d E =-.178206E+04
  13 F= -.17820746E+04 E0= -.17820746E+04  d E =-.178207E+04
  14 F= -.17821258E+04 E0= -.17821258E+04  d E =-.178213E+04
  15 F= -.17821608E+04 E0= -.17821608E+04  d E =-.178216E+04
  16 F= -.17822959E+04 E0= -.17822959E+04  d E =-.178230E+04
  17 F= -.17824544E+04 E0= -.17824544E+04  d E =-.178245E+04
  18 F= -.17826646E+04 E0= -.17826646E+04  d E =-.178266E+04
  19 F= -.17827549E+04 E0= -.17827549E+04  d E =-.178275E+04
  20 F= -.17828817E+04 E0= -.17828817E+04  d E =-.178288E+04
  21 F= -.17816823E+04 E0= -.17816823E+04  d E =-.178168E+04
  22 F= -.17831081E+04 E0= -.17831081E+04  d E =-.178311E+04
  23 F= -.17831927E+04 E0= -.17831927E+04  d E =-.178319E+04
  24 F= -.17832842E+04 E0= -.17832842E+04  d E =-.178328E+04
  25 F= -.17832910E+04 E0= -.17832910E+04  d E =-.178329E+04
  26 F= -.17833376E+04 E0= -.17833376E+04  d E =-.178334E+04
  27 F= -.17833421E+04 E0= -.17833421E+04  d E =-.178334E+04
  28 F= -.17833683E+04 E0= -.17833683E+04  d E =-.178337E+04
  29 F= -.17833645E+04 E0= -.17833645E+04  d E =-.178336E+04
  30 F= -.17833811E+04 E0= -.17833811E+04  d E =-.178338E+04
  31 F= -.17833787E+04 E0= -.17833787E+04  d E =-.178338E+04
  32 F= -.17833857E+04 E0= -.17833857E+04  d E =-.178339E+04
  33 F= -.17833854E+04 E0= -.17833854E+04  d E =-.178339E+04
  34 F= -.17833873E+04 E0= -.17833873E+04  d E =-.178339E+04
   1 F= -.17833874E+04 E0= -.17833874E+04  d E =-.397973E-45

       N       E                     dE             d eps       ncg     rms          rms(c)
...
DAV:   4    -0.178338730368E+04    0.36142E-01   -0.18688E-01  1408   0.131E+00    0.667E-01
DAV:   5    -0.178338944350E+04   -0.21398E-02   -0.96677E-02  1352   0.707E-01    0.640E-01
DAV:   6    -0.178338811131E+04    0.13322E-02   -0.30930E-02  1352   0.374E-01    0.418E-01
DAV:   7    -0.178338739443E+04    0.71688E-03   -0.13257E-02  1344   0.234E-01    0.215E-01
DAV:   8    -0.178338741970E+04   -0.25278E-04   -0.34188E-03  1240   0.138E-01    0.163E-01
DAV:   9    -0.178338736879E+04    0.50911E-04   -0.16183E-03  1000   0.991E-02
   1 F= -.17833874E+04 E0= -.17833874E+04  d E =-.397973E-45

  free  energy   TOTEN  =     -1783.38736879 eV
  energy  without entropy=    -1783.38736879  energy(sigma->0) =    -1783.38736879
```

At this charge every ion could keep its nominal one. It started from the perfect crystal's positions, slightly shaken. In 36 steps F fell by 4.15 eV, E0 ended at −1783.3874 eV, and the largest force ended at 0.068 eV/Å. Its electrons are even in number, and this run had no unpaired spins. The relaxation and the second sampling of k took 95 min of wall time on 16 CPU cores.

Its atoms are O 1 to 71, K 72 to 75, V 76 to 99, Ag 100 to 107, Au 108 to 115 and Tl 116 to 119. These are the relaxed atoms nearest to the defect, and any others that moved far.

| Atom | From the defect (Å) | Offset x, y, z (Å) | Moved (Å) |
|---|---|---|---|
| V99 | 2.30 | 0.70 −2.13 −0.54 | 0.67 |
| O70 | 2.39 | 0.63 −1.12 −2.02 | 2.41 |
| O60 | 2.43 | −0.23 −2.22 0.98 | 0.28 |
| Ag106 | 2.67 | −2.48 0.98 −0.15 | 0.16 |
| O63 | 2.71 | 2.19 −1.59 0.06 | 0.10 |
| Tl116 | 2.82 | 0.48 0.85 2.65 | 0.06 |
| O3 | 2.90 | −1.12 2.54 0.82 | 0.06 |
| O68 | 2.93 | −1.27 −2.36 −1.19 | 0.10 |
| O59 | 2.94 | −1.86 0.14 −2.28 | 0.10 |
| Tl117 | 2.97 | 1.42 2.46 −0.87 | 0.17 |
| O71 | 3.01 | −2.68 −1.07 0.85 | 0.08 |
| Au111 | 3.35 | 3.26 −0.06 0.77 | 0.09 |
| V94 | 3.37 | −1.35 −1.36 −2.78 | 0.06 |
| V98 | 3.49 | −2.28 −2.61 0.38 | 0.06 |

A neighbouring O has moved into the emptied site, so the vacancy is now at that atom's old place, which needn't be an equivalent site. The distances here are measured from there.

VASP's levels round the last filled one were these, in eV.

```
 k-point     1 :       0.2300   -0.2720    0.2500
  band No.  band energies     occupation
    467       1.7507      2.00000
    468       1.7651      2.00000
    469       1.8011      2.00000
    470       1.8676      2.00000
    471       2.0288      2.00000
    472       2.1786      2.00000
    473       3.2772      0.00000
    474       3.6288      0.00000
    475       3.7378      0.00000
    476       3.7599      0.00000
    477       3.7913      0.00000
    478       3.8365      0.00000
```

The mean potential at the atoms differs from the perfect cell's so that +0.079 eV is added to each, and the perfect cell's highest filled level, 2.193 eV, is taken away. The shares are from VASP's projections on the atoms.

| Band | Level (eV) | Filling | Atoms spanned | Largest shares |
|---|---|---|---|---|
| 472 | 0.06 | 1.00 | 4.5 | Au108 45%, Ag107 8%, O32 6% |
| 473 | 1.16 | 0.00 | 3 | V96 56%, V99 14%, V97 4% |

VASP's potentials at the atoms were these, in eV.

```
       1 -76.3139       2 -76.0947       3 -76.2438       4 -76.5921       5 -76.2213
       6 -76.4594       7 -76.4051       8 -76.0189       9 -76.4779      10 -76.6451
      11 -76.4381      12 -76.4588      13 -76.2268      14 -76.1108      15 -76.6863
      16 -76.8475      17 -76.4378      18 -76.5549      19 -76.1811      20 -76.4680
      21 -76.6664      22 -76.7498      23 -76.5468      24 -76.4619      25 -76.1871
      26 -76.2359      27 -76.2378      28 -76.7051      29 -76.2472      30 -76.7980
      31 -76.3459      32 -75.9469      33 -76.4487      34 -76.8517      35 -76.4328
      36 -76.5620      37 -76.2723      38 -76.0995      39 -76.2880      40 -76.6619
      41 -76.3631      42 -76.4882      43 -76.3096      44 -76.0595      45 -76.6163
      46 -76.6275      47 -76.5343      48 -76.4087      49 -76.2100      50 -76.5108
      51 -76.9498      52 -76.3167      53 -76.3614      54 -76.6044      55 -76.3492
      56 -76.5392      57 -76.7023      58 -76.6900      59 -76.6111      60 -76.5708
      61 -76.3783      62 -77.0020      63 -77.3338      64 -76.6495      65 -76.9065
      66 -76.5886      67 -77.0913      68 -76.7149      69 -76.9642      70 -76.5759
      71 -76.6482      72 -12.6456      73 -12.4803      74 -12.4346      75 -12.4364
      76 -56.7042      77 -56.9705      78 -56.7865      79 -56.8675      80 -57.0568
      81 -56.8843      82 -56.7720      83 -56.9820      84 -56.5782      85 -57.2014
      86 -56.8824      87 -56.9351      88 -56.7180      89 -56.9697      90 -56.7733
      91 -56.9751      92 -56.9123      93 -56.8746      94 -56.8531      95 -57.1342
      96 -57.3875      97 -57.2593      98 -56.9332      99 -57.4451     100 -79.3440
     101 -79.2057     102 -79.2096     103 -79.6792     104 -79.1901     105 -79.2353
     106 -79.4080     107 -79.6417     108 -74.8371     109 -75.2134     110 -75.3831
     111 -75.4978     112 -74.9308     113 -75.1557     114 -75.3118     115 -75.3262
     116 -91.5685     117 -91.6094     118 -91.3572     119 -91.5484
```

The point-charge model gives +0.428 eV for the images. Beyond 5.82 Å the 60 far atoms' potentials differ from the model's by +0.102 V, with a scatter of 0.109 V. So E_corr = 0.428 − (+2)(0.102) = +0.225 eV.

E_defect − E_perfect = −1783.3874 − (−1785.1356) = 1.748 eV.

With the second sampling of k the same atoms gave this.

```
   1 F= -.17833811E+04 E0= -.17833811E+04  d E =-.329463E-43
```

There the difference is −1783.3811 − (−1785.1307) = 1.750 eV. The error bar is √(0.001² + 0.219² + 0.001²), which is rounded to 0.22 eV.

Against the pure elements, with E_F = 0, E_f = 1.748 + (0.225) + (−5.676) + (+2)(1.759) = −0.18 ± 0.22 eV. It becomes −0.18 + (−0.45) = −0.64 eV when fixed by the rival phases.

##### Charge +1

VASP printed this energy after each step of the relaxation, in eV, and then these last iterations.

```
   1 F= -.17763783E+04 E0= -.17763783E+04  d E =-.157157E-17  mag=     0.9996
   1 F= -.17781824E+04 E0= -.17781824E+04  d E =-.177818E+04  mag=     1.0003
   2 F= -.17783678E+04 E0= -.17783678E+04  d E =-.177837E+04  mag=     1.0000
   3 F= -.17785462E+04 E0= -.17785462E+04  d E =-.177855E+04  mag=     1.0001
   4 F= -.17786315E+04 E0= -.17786315E+04  d E =-.177863E+04  mag=     1.0000
   5 F= -.17786740E+04 E0= -.17786740E+04  d E =-.177867E+04  mag=     1.0000
   6 F= -.17786669E+04 E0= -.17786669E+04  d E =-.177867E+04  mag=     1.0000
   7 F= -.17786896E+04 E0= -.17786896E+04  d E =-.177869E+04  mag=     1.0000
   8 F= -.17787091E+04 E0= -.17787091E+04  d E =-.177871E+04  mag=     1.0000
   9 F= -.17787249E+04 E0= -.17787249E+04  d E =-.177872E+04  mag=     1.0000
  10 F= -.17787269E+04 E0= -.17787269E+04  d E =-.177873E+04  mag=     1.0001
  11 F= -.17787354E+04 E0= -.17787354E+04  d E =-.177874E+04  mag=     1.0001
  12 F= -.17787383E+04 E0= -.17787383E+04  d E =-.177874E+04  mag=     0.9999
  13 F= -.17787436E+04 E0= -.17787436E+04  d E =-.177874E+04  mag=     1.0000
  14 F= -.17787506E+04 E0= -.17787506E+04  d E =-.177875E+04  mag=     1.0000
  15 F= -.17787622E+04 E0= -.17787622E+04  d E =-.177876E+04  mag=     0.9999
  16 F= -.17787887E+04 E0= -.17787887E+04  d E =-.177879E+04  mag=     1.0001
  17 F= -.17788139E+04 E0= -.17788139E+04  d E =-.177881E+04  mag=     1.0000
  18 F= -.17787655E+04 E0= -.17787655E+04  d E =-.177877E+04  mag=     1.0000
  19 F= -.17788283E+04 E0= -.17788283E+04  d E =-.177883E+04  mag=     1.0000
  20 F= -.17788819E+04 E0= -.17788819E+04  d E =-.177888E+04  mag=     1.0000
  21 F= -.17789426E+04 E0= -.17789426E+04  d E =-.177894E+04  mag=     1.0000
  22 F= -.17790539E+04 E0= -.17790539E+04  d E =-.177905E+04  mag=     1.0000
  23 F= -.17791637E+04 E0= -.17791637E+04  d E =-.177916E+04  mag=     1.0000
  24 F= -.17792613E+04 E0= -.17792613E+04  d E =-.177926E+04  mag=     1.0000
  25 F= -.17794473E+04 E0= -.17794473E+04  d E =-.177945E+04  mag=     1.0000
  26 F= -.17794415E+04 E0= -.17794415E+04  d E =-.177944E+04  mag=     1.0000
  27 F= -.17795222E+04 E0= -.17795222E+04  d E =-.177952E+04  mag=     1.0000
  28 F= -.17794451E+04 E0= -.17794451E+04  d E =-.177945E+04  mag=     1.0000
  29 F= -.17798938E+04 E0= -.17798938E+04  d E =-.177989E+04  mag=     1.0000
  30 F= -.17798075E+04 E0= -.17798075E+04  d E =-.177981E+04  mag=     1.0000
  31 F= -.17800196E+04 E0= -.17800196E+04  d E =-.178002E+04  mag=     1.0000
  32 F= -.17800623E+04 E0= -.17800623E+04  d E =-.178006E+04  mag=     1.0000
  33 F= -.17800997E+04 E0= -.17800997E+04  d E =-.178010E+04  mag=     1.0000
  34 F= -.17801071E+04 E0= -.17801071E+04  d E =-.178011E+04  mag=     1.0000
  35 F= -.17801213E+04 E0= -.17801213E+04  d E =-.178012E+04  mag=     1.0000
  36 F= -.17801184E+04 E0= -.17801184E+04  d E =-.178012E+04  mag=     1.0000
  37 F= -.17801294E+04 E0= -.17801294E+04  d E =-.178013E+04  mag=     1.0000
  38 F= -.17801279E+04 E0= -.17801279E+04  d E =-.178013E+04  mag=     1.0000
  39 F= -.17801338E+04 E0= -.17801338E+04  d E =-.178013E+04  mag=     1.0000
  40 F= -.17801331E+04 E0= -.17801331E+04  d E =-.178013E+04  mag=     1.0000
  41 F= -.17801352E+04 E0= -.17801352E+04  d E =-.178014E+04  mag=     1.0000
   1 F= -.17801345E+04 E0= -.17801345E+04  d E =-.311045E-13  mag=     1.0000

       N       E                     dE             d eps       ncg     rms          rms(c)
...
DAV:   5    -0.178014005680E+04    0.34985E-02   -0.19315E-01  2720   0.101E+00    0.808E-01
DAV:   6    -0.178013687182E+04    0.31850E-02   -0.58946E-02  2728   0.531E-01    0.549E-01
DAV:   7    -0.178013486775E+04    0.20041E-02   -0.26703E-02  2816   0.342E-01    0.232E-01
DAV:   8    -0.178013476385E+04    0.10390E-03   -0.72052E-03  2744   0.192E-01    0.226E-01
DAV:   9    -0.178013454173E+04    0.22212E-03   -0.25496E-03  2312   0.123E-01    0.129E-01
DAV:  10    -0.178013445821E+04    0.83523E-04   -0.14891E-03  1832   0.936E-02
   1 F= -.17801345E+04 E0= -.17801345E+04  d E =-.311045E-13  mag=     1.0000

  free  energy   TOTEN  =     -1780.13445821 eV
  energy  without entropy=    -1780.13445821  energy(sigma->0) =    -1780.13445821
```

It has 1 electron more than the nominal charges would give. It started from the perfect crystal's positions, with the bonds round one or two ions bent to hold the extra charge, slightly shaken. In 43 steps F fell by 3.76 eV, E0 ended at −1780.1345 eV, and the largest force ended at 0.052 eV/Å. The cell's moment is 1.00 μB. The relaxation and the second sampling of k took 250 min of wall time on 16 CPU cores.

Its atoms are O 1 to 71, K 72 to 75, V 76 to 99, Ag 100 to 107, Au 108 to 115 and Tl 116 to 119. These are the relaxed atoms nearest to the defect, and any others that moved far or hold much spin, with the moments that VASP found in their spheres.

| Atom | From the defect (Å) | Offset x, y, z (Å) | Moved (Å) | Moment (μB) |
|---|---|---|---|---|
| V95 | 2.35 | 0.79 −2.12 −0.65 | 0.74 | 0.07 |
| O58 | 2.39 | −0.12 −2.22 0.88 | 2.41 | 0.00 |
| O1 | 2.57 | 0.71 −1.17 −2.17 | 0.13 | 0.00 |
| Tl117 | 2.63 | 0.41 1.06 2.38 | 0.13 | 0.00 |
| O51 | 2.73 | 2.29 −1.49 −0.08 | 0.14 | −0.01 |
| Ag104 | 2.75 | −2.54 1.01 −0.26 | 0.21 | 0.00 |
| O59 | 2.88 | −2.60 −1.01 0.70 | 0.13 | 0.00 |
| O12 | 2.93 | −1.81 0.10 −2.30 | 0.09 | 0.00 |
| O27 | 2.93 | −1.23 2.50 0.90 | 0.08 | 0.00 |
| O21 | 2.96 | −1.16 −2.40 −1.30 | 0.14 | 0.00 |
| Au110 | 3.35 | 3.27 0.06 0.70 | 0.11 | 0.00 |
| V94 | 3.40 | −2.21 −2.57 0.26 | 0.05 | 0.00 |
| V78 | 3.48 | −1.36 −1.39 −2.89 | 0.02 | 0.00 |
| O70 | 3.53 | −0.88 −1.21 3.19 | 0.08 | 0.00 |
| V80 | 4.99 | −0.52 −4.52 −2.03 | 0.21 | 0.92 |

A neighbouring O has moved into the emptied site, so the vacancy is now at that atom's old place, which needn't be an equivalent site. The distances here are measured from there.

VASP's levels round the last filled one were these, in eV.

```
 spin component 1
 k-point     1 :       0.2300   -0.2720    0.2500
  band No.  band energies     occupation
    468       1.7898      1.00000
    469       1.8406      1.00000
    470       1.8624      1.00000
    471       2.1007      1.00000
    472       2.1960      1.00000
    473       2.9108      1.00000
    474       3.5189      0.00000
    475       3.7246      0.00000
    476       3.7516      0.00000
    477       3.8175      0.00000
    478       3.8528      0.00000
    479       3.8712      0.00000
 spin component 2
 k-point     1 :       0.2300   -0.2720    0.2500
  band No.  band energies     occupation
    467       1.7537      1.00000
    468       1.7912      1.00000
    469       1.8424      1.00000
    470       1.8628      1.00000
    471       2.1139      1.00000
    472       2.1994      1.00000
    473       3.5610      0.00000
    474       3.7597      0.00000
    475       3.7735      0.00000
    476       3.8205      0.00000
    477       3.8603      0.00000
    478       3.8730      0.00000
```

The mean potential at the atoms differs from the perfect cell's so that +0.034 eV is added to each, and the perfect cell's highest filled level, 2.193 eV, is taken away. The shares are from VASP's projections on the atoms.

| Spin | Band | Level (eV) | Filling | Atoms spanned | Largest shares |
|---|---|---|---|---|---|
| up | 473 | 0.75 | 1.00 | 1.9 | V80 73%, V95 5%, O7 3% |
| up | 474 | 1.36 | 0.00 | 2.5 | V95 63%, O51 5%, V99 3% |
| down | 472 | 0.04 | 1.00 | 4.7 | Au108 44%, Ag107 6%, O32 6% |
| down | 473 | 1.40 | 0.00 | 2.7 | V95 60%, O51 4%, V99 3% |

VASP's potentials at the atoms were these, in eV.

```
       1 -76.5088       2 -76.0798       3 -76.1923       4 -76.7077       5 -76.2431
       6 -76.3746       7 -76.1804       8 -76.0617       9 -76.5388      10 -76.6458
      11 -76.4956      12 -76.4281      13 -76.2503      14 -76.1673      15 -76.3839
      16 -76.8566      17 -76.4749      18 -76.3575      19 -76.2180      20 -77.4257
      21 -76.6748      22 -76.8456      23 -76.5735      24 -76.5292      25 -76.2280
      26 -76.2782      27 -76.2505      28 -76.7117      29 -76.2658      30 -76.8334
      31 -76.3615      32 -75.9907      33 -76.5008      34 -76.8658      35 -76.4726
      36 -76.5553      37 -76.2368      38 -76.0726      39 -76.2209      40 -76.5999
      41 -76.2783      42 -76.4665      43 -76.2443      44 -75.9370      45 -76.4877
      46 -76.6616      47 -76.4097      48 -76.4218      49 -76.2021      50 -76.5065
      51 -77.4790      52 -76.2643      53 -76.3778      54 -76.1614      55 -76.3641
      56 -76.5324      57 -76.7674      58 -76.5749      59 -76.4612      60 -76.2690
      61 -76.2780      62 -76.2648      63 -76.8161      64 -76.3634      65 -76.8439
      66 -76.3125      67 -75.9822      68 -76.5610      69 -76.8592      70 -76.5227
      71 -76.5461      72 -12.4910      73 -12.3924      74 -12.5310      75 -12.6506
      76 -56.6555      77 -56.9347      78 -56.7850      79 -56.9877      80 -55.7525
      81 -56.8193      82 -56.8181      83 -56.9772      84 -56.6109      85 -57.1661
      86 -56.8936      87 -56.9463      88 -56.6527      89 -57.0062      90 -56.7645
      91 -56.8938      92 -56.9079      93 -56.8469      94 -56.7689      95 -57.4744
      96 -56.6072      97 -57.1939      98 -56.8824      99 -57.0979     100 -79.2112
     101 -79.2487     102 -79.2659     103 -79.8199     104 -79.3782     105 -79.2472
     106 -79.2356     107 -79.6519     108 -74.8383     109 -75.2511     110 -75.5422
     111 -75.4247     112 -75.0051     113 -75.2308     114 -75.3494     115 -75.3373
     116 -91.4122     117 -91.7321     118 -91.4475     119 -91.4634
```

The point-charge model gives +0.107 eV for the images. Beyond 5.82 Å the 60 far atoms' potentials differ from the model's by +0.040 V, with a scatter of 0.048 V. So E_corr = 0.107 − (+1)(0.040) = +0.067 eV.

E_defect − E_perfect = −1780.1345 − (−1785.1356) = 5.001 eV.

With the second sampling of k the same atoms gave this.

```
   1 F= -.17801287E+04 E0= -.17801287E+04  d E =-.293306E-16  mag=     1.0000
```

There the difference is −1780.1287 − (−1785.1307) = 5.002 eV. The error bar is √(0.001² + 0.048² + 0.002²), which is rounded to 0.05 eV.

Against the pure elements, with E_F = 0, E_f = 5.001 + (0.067) + (−5.676) + (+1)(1.759) = 1.15 ± 0.05 eV. It becomes 1.15 + (−0.45) = 0.70 eV when fixed by the rival phases.

##### Charge 0

VASP printed this energy after each step of the relaxation, in eV, and then these last iterations.

```
   1 F= -.17753283E+04 E0= -.17753283E+04  d E =-.279781E-04  mag=     2.0000
   1 F= -.17740648E+04 E0= -.17740609E+04  d E =-.177406E+04  mag=     2.0000
   2 F= -.17760421E+04 E0= -.17760421E+04  d E =-.177604E+04  mag=     2.0000
   3 F= -.17762665E+04 E0= -.17762660E+04  d E =-.177627E+04  mag=     2.0000
   4 F= -.17763964E+04 E0= -.17763964E+04  d E =-.177640E+04  mag=     2.0000
   5 F= -.17765230E+04 E0= -.17765230E+04  d E =-.177652E+04  mag=     2.0000
   6 F= -.17765842E+04 E0= -.17765842E+04  d E =-.177658E+04  mag=     2.0000
   7 F= -.17766313E+04 E0= -.17766313E+04  d E =-.177663E+04  mag=     2.0000
   8 F= -.17766374E+04 E0= -.17766374E+04  d E =-.177664E+04  mag=     2.0000
   9 F= -.17766471E+04 E0= -.17766471E+04  d E =-.177665E+04  mag=     2.0000
  10 F= -.17766605E+04 E0= -.17766605E+04  d E =-.177666E+04  mag=     2.0000
  11 F= -.17765817E+04 E0= -.17765817E+04  d E =-.177658E+04  mag=     2.0000
  12 F= -.17766722E+04 E0= -.17766722E+04  d E =-.177667E+04  mag=     2.0000
  13 F= -.17766334E+04 E0= -.17766334E+04  d E =-.177663E+04  mag=     2.0000
  14 F= -.17766795E+04 E0= -.17766795E+04  d E =-.177668E+04  mag=     2.0000
  15 F= -.17766728E+04 E0= -.17766728E+04  d E =-.177667E+04  mag=     2.0000
  16 F= -.17766657E+04 E0= -.17766657E+04  d E =-.177667E+04  mag=     2.0000
  17 F= -.17766614E+04 E0= -.17766614E+04  d E =-.177666E+04  mag=     2.0000
  18 F= -.17766256E+04 E0= -.17766256E+04  d E =-.177663E+04  mag=     2.0000
  19 F= -.17766699E+04 E0= -.17766699E+04  d E =-.177667E+04  mag=     2.0000
  20 F= -.17766727E+04 E0= -.17766727E+04  d E =-.177667E+04  mag=     2.0000
  21 F= -.17766187E+04 E0= -.17766187E+04  d E =-.177662E+04  mag=     2.0000
   1 F= -.17766200E+04 E0= -.17766200E+04  d E =-.548358E-14  mag=     2.0000
   1 F= -.17766802E+04 E0= -.17766802E+04  d E =-.676415E-12  mag=     2.0000

       N       E                     dE             d eps       ncg     rms          rms(c)
DAV:   1    -0.177668019633E+04   -0.17767E+04   -0.15521E-03  1072   0.668E-02    0.104E-01
DAV:   2    -0.177668021971E+04   -0.23385E-04   -0.30381E-04  1072   0.426E-02    0.529E-02
DAV:   3    -0.177668022921E+04   -0.94991E-05   -0.12255E-04  1072   0.225E-02
   1 F= -.17766802E+04 E0= -.17766802E+04  d E =-.676415E-12  mag=     2.0000

  free  energy   TOTEN  =     -1776.68022921 eV
  energy  without entropy=    -1776.68022921  energy(sigma->0) =    -1776.68022921
```

It has 2 electrons more than the nominal charges would give. It started from PET-MAD's structure, with the bonds round one or two ions bent to hold the extra charge, slightly shaken. In 24 steps F fell by 1.35 eV, E0 ended at −1776.6802 eV, and the largest force ended at 0.112 eV/Å. The cell's moment is 2.00 μB. The relaxation and the second sampling of k took 154 min of wall time on 16 CPU cores.

Its atoms are O 1 to 71, K 72 to 75, V 76 to 99, Ag 100 to 107, Au 108 to 115 and Tl 116 to 119. These are the relaxed atoms nearest to the defect, and any others that moved far or hold much spin, with the moments that VASP found in their spheres.

| Atom | From the defect (Å) | Offset x, y, z (Å) | Moved (Å) | Moment (μB) |
|---|---|---|---|---|
| V99 | 2.28 | 0.75 −2.08 −0.53 | 0.63 | 0.96 |
| O70 | 2.43 | 0.69 −1.07 −2.07 | 2.44 | −0.02 |
| O60 | 2.46 | −0.20 −2.22 1.04 | 0.29 | −0.01 |
| Ag106 | 2.67 | −2.48 0.97 −0.17 | 0.15 | 0.00 |
| Tl116 | 2.81 | 0.47 0.84 2.64 | 0.04 | 0.00 |
| O3 | 2.88 | −1.12 2.52 0.83 | 0.07 | 0.00 |
| O59 | 2.89 | −1.80 0.14 −2.26 | 0.13 | 0.00 |
| O63 | 2.90 | 2.38 −1.65 0.01 | 0.23 | −0.03 |
| O68 | 2.94 | −1.27 −2.36 −1.20 | 0.10 | 0.00 |
| O71 | 2.98 | −2.66 −1.07 0.84 | 0.08 | 0.00 |
| Tl117 | 3.00 | 1.46 2.45 −0.91 | 0.19 | 0.00 |
| Au111 | 3.35 | 3.26 −0.05 0.77 | 0.07 | 0.01 |
| V94 | 3.37 | −1.32 −1.38 −2.77 | 0.07 | 0.01 |
| V98 | 3.46 | −2.24 −2.61 0.37 | 0.05 | 0.02 |
| V96 | 4.99 | −0.54 −4.60 −1.86 | 0.16 | 0.84 |

A neighbouring O has moved into the emptied site, so the vacancy is now at that atom's old place, which needn't be an equivalent site. The distances here are measured from there.

VASP's levels round the last filled one were these, in eV.

```
 spin component 1
 k-point     1 :       0.2300   -0.2720    0.2500
  band No.  band energies     occupation
    469       1.8151      1.00000
    470       1.8774      1.00000
    471       2.0828      1.00000
    472       2.1336      1.00000
    473       3.2291      1.00000
    474       3.5276      1.00000
    475       3.7583      0.00000
    476       3.7935      0.00000
    477       3.8105      0.00000
    478       3.8449      0.00000
    479       3.8900      0.00000
    480       3.9079      0.00000
 spin component 2
 k-point     1 :       0.2300   -0.2720    0.2500
  band No.  band energies     occupation
    467       1.7452      1.00000
    468       1.7719      1.00000
    469       1.8268      1.00000
    470       1.8889      1.00000
    471       2.1065      1.00000
    472       2.1392      1.00000
    473       3.7761      0.00000
    474       3.8059      0.00000
    475       3.8360      0.00000
    476       3.8815      0.00000
    477       3.8983      0.00000
    478       3.9323      0.00000
```

The mean potential at the atoms differs from the perfect cell's so that +0.001 eV is added to each, and the perfect cell's highest filled level, 2.193 eV, is taken away. The shares are from VASP's projections on the atoms.

| Spin | Band | Level (eV) | Filling | Atoms spanned | Largest shares |
|---|---|---|---|---|---|
| up | 473 | 1.04 | 1.00 | 2.5 | V96 62%, V99 12%, V97 3% |
| up | 474 | 1.34 | 1.00 | 2.4 | V99 65%, O63 5%, V96 4% |
| up | 475 | 1.57 | 0.00 | 16.4 | V97 13%, V85 11%, V92 10% |
| down | 472 | −0.05 | 1.00 | 6.1 | Au108 38%, Au112 8%, Ag107 6% |
| down | 473 | 1.58 | 0.00 | 16.2 | V85 15%, V92 9%, V77 9% |

E_defect − E_perfect = −1776.6802 − (−1785.1356) = 8.455 eV.

With the second sampling of k the same atoms gave this.

```
   1 F= -.17766750E+04 E0= -.17766750E+04  d E =-.982762E-12  mag=     2.0000
```

There the difference is −1776.6750 − (−1785.1307) = 8.456 eV. The error bar is √(0.000² + 0.006²), which is rounded to 0.01 eV.

Against the pure elements, with E_F = 0, E_f = 8.455 + (−5.676) = 2.78 ± 0.01 eV. It becomes 2.78 + (−0.45) = 2.33 eV when fixed by the rival phases.

##### Its transition levels

Its lowest states cross where E_F = (1.15 − (−0.18))/1 = 1.34 eV, from +2 to +1 and E_F = (2.78 − (1.15))/1 = 1.63 eV, from +1 to 0.

#### The O interstitial, from void 3

##### Charge 0

VASP printed this energy after each step of the relaxation, in eV, and then these last iterations.

```
   1 F= -.17893788E+04 E0= -.17893788E+04  d E =-.429135E-55  mag=    -0.0001
   1 F= -.17893070E+04 E0= -.17893070E+04  d E =-.178931E+04  mag=    -0.0000
   2 F= -.17897772E+04 E0= -.17897772E+04  d E =-.178978E+04  mag=    -0.0000
   3 F= -.17897862E+04 E0= -.17897862E+04  d E =-.178979E+04  mag=     0.0000
   4 F= -.17899288E+04 E0= -.17899288E+04  d E =-.178993E+04  mag=    -0.0000
   5 F= -.17899349E+04 E0= -.17899349E+04  d E =-.178993E+04  mag=     0.0000
   6 F= -.17899598E+04 E0= -.17899598E+04  d E =-.178996E+04  mag=    -0.0000
   7 F= -.17899568E+04 E0= -.17899568E+04  d E =-.178996E+04  mag=     0.0000
   8 F= -.17899648E+04 E0= -.17899648E+04  d E =-.178996E+04  mag=    -0.0000
   9 F= -.17899636E+04 E0= -.17899636E+04  d E =-.178996E+04  mag=     0.0000
  10 F= -.17899659E+04 E0= -.17899659E+04  d E =-.178997E+04  mag=    -0.0000
   1 F= -.17899657E+04 E0= -.17899657E+04  d E =-.717546E-19  mag=     0.0000
   1 F= -.17899664E+04 E0= -.17899664E+04  d E =-.113424E-18  mag=    -0.0000

       N       E                     dE             d eps       ncg     rms          rms(c)
...
DAV:   2    -0.178997599016E+04    0.24034E-01   -0.16073E-01  2048   0.124E+00    0.696E-01
DAV:   3    -0.178996821568E+04    0.77745E-02   -0.52636E-02  2768   0.563E-01    0.421E-01
DAV:   4    -0.178996702155E+04    0.11941E-02   -0.18300E-02  2672   0.355E-01    0.280E-01
DAV:   5    -0.178996671021E+04    0.31134E-03   -0.11853E-02  2736   0.245E-01    0.210E-01
DAV:   6    -0.178996643440E+04    0.27581E-03   -0.42254E-03  2480   0.141E-01    0.867E-02
DAV:   7    -0.178996635133E+04    0.83072E-04   -0.54209E-04  1104   0.702E-02
   1 F= -.17899664E+04 E0= -.17899664E+04  d E =-.113424E-18  mag=    -0.0000

  free  energy   TOTEN  =     -1789.96635133 eV
  energy  without entropy=    -1789.96635133  energy(sigma->0) =    -1789.96635133
```

It has 2 holes more than the nominal charges would give. It started from PET-MAD's structure, with the bonds round one or two ions bent to hold the extra charge, slightly shaken. In 13 steps F fell by 0.59 eV, E0 ended at −1789.9663 eV, and the largest force ended at 0.019 eV/Å. The cell's moment is 0.00 μB. The relaxation and the second sampling of k took 94 min of wall time on 16 CPU cores.

Its atoms are O 1 to 73, K 74 to 77, V 78 to 101, Ag 102 to 109, Au 110 to 117 and Tl 118 to 121. These are the relaxed atoms nearest to the defect, and any others that moved far or hold much spin, with the moments that VASP found in their spheres.

| Atom | From the defect (Å) | Offset x, y, z (Å) | Moved (Å) | Moment (μB) |
|---|---|---|---|---|
| O73 (the defect's) | 0.00 | 0.00 0.00 0.00 |  | 0.00 |
| Au117 | 2.09 | 0.48 0.72 −1.90 | 0.31 | 0.00 |
| Au115 | 2.10 | −0.51 −0.78 1.88 | 0.37 | 0.00 |
| Ag107 | 2.46 | 2.36 0.19 0.65 | 0.10 | 0.00 |
| O22 | 2.76 | 0.72 0.64 2.58 | 0.25 | 0.00 |
| O28 | 2.80 | −0.62 −0.80 −2.61 | 0.26 | 0.00 |
| Tl120 | 2.81 | −2.38 1.48 0.19 | 0.10 | 0.00 |
| O10 | 2.87 | 1.63 2.13 −1.03 | 0.18 | 0.00 |
| O4 | 2.89 | −1.59 −2.20 0.99 | 0.26 | 0.00 |
| O48 | 3.31 | 2.11 −1.93 1.67 | 0.05 | 0.00 |
| O72 | 3.44 | 3.04 −0.49 −1.53 | 0.01 | 0.00 |
| K76 | 3.53 | −0.31 −3.22 −1.40 | 0.21 | 0.00 |
| O18 | 3.65 | −1.23 2.46 2.41 | 0.04 | 0.00 |
| O17 | 3.67 | 1.24 3.13 1.47 | 0.11 | 0.00 |

VASP's levels round the last filled one were these, in eV. The second spin's were the same.

```
 spin component 1
 k-point     1 :       0.2300   -0.2720    0.2500
  band No.  band energies     occupation
    474       1.8590      1.00000
    475       2.0262      1.00000
    476       2.1388      1.00000
    477       2.1965      1.00000
    478       2.2493      1.00000
    479       2.4184      1.00000
    480       3.4683      0.00000
    481       3.8180      0.00000
    482       3.8621      0.00000
    483       3.8929      0.00000
    484       3.9256      0.00000
    485       3.9518      0.00000
```

The mean potential at the atoms differs from the perfect cell's so that −0.020 eV is added to each, and the perfect cell's highest filled level, 2.193 eV, is taken away. The shares are from VASP's projections on the atoms.

| Band | Level (eV) | Filling | Atoms spanned | Largest shares |
|---|---|---|---|---|
| 479 | 0.21 | 1.00 | 3.9 | O73 36%, Ag107 35%, Au115 4% |
| 480 | 1.26 | 0.00 | 12.5 | O73 16%, Au115 15%, Au117 14% |

E_defect − E_perfect = −1789.9663 − (−1785.1356) = −4.831 eV.

With the second sampling of k the same atoms gave this.

```
   1 F= -.17899542E+04 E0= -.17899542E+04  d E =-.937678E-28  mag=    -0.0000
```

There the difference is −1789.9542 − (−1785.1307) = −4.823 eV. The error bar is √(0.007² + 0.000²), which is rounded to 0.01 eV.

Against the pure elements, with E_F = 0, E_f = −4.831 − (−5.676) = 0.85 ± 0.01 eV. It becomes 0.85 − (−0.45) = 1.30 eV when fixed by the rival phases.

##### Charge −1

VASP printed this energy after each step of the relaxation, in eV, and then these last iterations.

```
   1 F= -.17863004E+04 E0= -.17863004E+04  d E =-.393094E-14  mag=     0.9994
   1 F= -.17862234E+04 E0= -.17862234E+04  d E =-.178622E+04  mag=     1.0001
   2 F= -.17865131E+04 E0= -.17865131E+04  d E =-.178651E+04  mag=     1.0001
   3 F= -.17865188E+04 E0= -.17865188E+04  d E =-.178652E+04  mag=     1.0000
   4 F= -.17865624E+04 E0= -.17865624E+04  d E =-.178656E+04  mag=     1.0001
   5 F= -.17865623E+04 E0= -.17865623E+04  d E =-.178656E+04  mag=     1.0000
   6 F= -.17865724E+04 E0= -.17865724E+04  d E =-.178657E+04  mag=     1.0000
   7 F= -.17865727E+04 E0= -.17865727E+04  d E =-.178657E+04  mag=     1.0000
   8 F= -.17865751E+04 E0= -.17865751E+04  d E =-.178658E+04  mag=     1.0000
   9 F= -.17865742E+04 E0= -.17865742E+04  d E =-.178657E+04  mag=     1.0000
  10 F= -.17865754E+04 E0= -.17865754E+04  d E =-.178658E+04  mag=     1.0000
   1 F= -.17865748E+04 E0= -.17865748E+04  d E =-.136286E-39  mag=     1.0000
   1 F= -.17865759E+04 E0= -.17865759E+04  d E =-.359713E-42  mag=     1.0000

       N       E                     dE             d eps       ncg     rms          rms(c)
...
DAV:   3    -0.178658517105E+04    0.18185E-01   -0.15076E-01  2936   0.899E-01    0.717E-01
DAV:   4    -0.178657743663E+04    0.77344E-02   -0.68080E-02  2824   0.790E-01    0.453E-01
DAV:   5    -0.178657709217E+04    0.34445E-03   -0.35686E-02  2760   0.432E-01    0.372E-01
DAV:   6    -0.178657626189E+04    0.83029E-03   -0.10726E-02  2720   0.214E-01    0.210E-01
DAV:   7    -0.178657600173E+04    0.26016E-03   -0.50220E-03  2712   0.162E-01    0.141E-01
DAV:   8    -0.178657588647E+04    0.11526E-03   -0.13827E-03  1672   0.951E-02
   1 F= -.17865759E+04 E0= -.17865759E+04  d E =-.359713E-42  mag=     1.0000

  free  energy   TOTEN  =     -1786.57588647 eV
  energy  without entropy=    -1786.57588647  energy(sigma->0) =    -1786.57588647
```

It has 1 hole more than the nominal charges would give. It started from PET-MAD's structure, with the bonds round one or two ions bent to hold the extra charge, slightly shaken. In 13 steps F fell by 0.28 eV, E0 ended at −1786.5759 eV, and the largest force ended at 0.027 eV/Å. The cell's moment is 1.00 μB. The relaxation and the second sampling of k took 164 min of wall time on 16 CPU cores.

Its atoms are O 1 to 73, K 74 to 77, V 78 to 101, Ag 102 to 109, Au 110 to 117 and Tl 118 to 121. These are the relaxed atoms nearest to the defect, and any others that moved far or hold much spin, with the moments that VASP found in their spheres.

| Atom | From the defect (Å) | Offset x, y, z (Å) | Moved (Å) | Moment (μB) |
|---|---|---|---|---|
| O73 (the defect's) | 0.00 | 0.00 0.00 0.00 |  | 0.27 |
| Au117 | 2.17 | 0.57 0.66 −1.98 | 0.38 | 0.12 |
| Au115 | 2.19 | −0.45 −0.92 1.94 | 0.46 | 0.14 |
| Ag107 | 2.39 | 2.31 0.11 0.60 | 0.23 | 0.00 |
| Tl120 | 2.54 | −2.16 1.33 0.17 | 0.25 | 0.00 |
| O22 | 2.79 | 0.80 0.55 2.62 | 0.30 | 0.01 |
| O28 | 2.87 | −0.55 −0.89 −2.67 | 0.29 | 0.01 |
| O10 | 2.91 | 1.73 2.08 −1.07 | 0.22 | 0.01 |
| O4 | 2.96 | −1.53 −2.32 1.02 | 0.31 | 0.01 |
| O48 | 3.40 | 2.19 −2.00 1.66 | 0.03 | 0.00 |
| O72 | 3.52 | 3.13 −0.57 −1.53 | 0.03 | 0.00 |
| O18 | 3.57 | −1.16 2.36 2.41 | 0.06 | 0.00 |
| K76 | 3.57 | −0.25 −3.28 −1.40 | 0.24 | 0.00 |
| O17 | 3.61 | 1.31 3.03 1.46 | 0.12 | 0.00 |

VASP's levels round the last filled one were these, in eV.

```
 spin component 1
 k-point     1 :       0.2300   -0.2720    0.2500
  band No.  band energies     occupation
    475       2.0587      1.00000
    476       2.1576      1.00000
    477       2.2175      1.00000
    478       2.4069      1.00000
    479       2.6500      1.00000
    480       3.3069      1.00000
    481       3.8183      0.00000
    482       3.8549      0.00000
    483       3.8969      0.00000
    484       3.9293      0.00000
    485       3.9473      0.00000
    486       3.9856      0.00000
 spin component 2
 k-point     1 :       0.2300   -0.2720    0.2500
  band No.  band energies     occupation
    474       1.8599      1.00000
    475       2.1414      1.00000
    476       2.1827      1.00000
    477       2.2546      1.00000
    478       2.5784      1.00000
    479       2.7849      1.00000
    480       3.7395      0.00000
    481       3.8325      0.00000
    482       3.8730      0.00000
    483       3.9249      0.00000
    484       3.9611      0.00000
    485       3.9696      0.00000
```

The mean potential at the atoms differs from the perfect cell's so that −0.035 eV is added to each, and the perfect cell's highest filled level, 2.193 eV, is taken away. The shares are from VASP's projections on the atoms.

| Spin | Band | Level (eV) | Filling | Atoms spanned | Largest shares |
|---|---|---|---|---|---|
| up | 478 | 0.18 | 1.00 | 4.2 | O73 45%, Ag107 13%, Au115 8% |
| up | 479 | 0.42 | 1.00 | 4.2 | O73 36%, Ag107 31%, Tl120 9% |
| up | 480 | 1.08 | 1.00 | 10.3 | O73 18%, Au115 17%, Au117 16% |
| up | 481 | 1.59 | 0.00 | 18.9 | V82 11%, V87 10%, V91 9% |
| down | 478 | 0.35 | 1.00 | 3.2 | O73 53%, Ag107 13%, Au115 9% |
| down | 479 | 0.56 | 1.00 | 4.3 | O73 38%, Ag107 27%, Tl120 9% |
| down | 480 | 1.51 | 0.00 | 20.5 | O73 11%, Au115 9%, Au117 8% |

VASP's potentials at the atoms were these, in eV.

```
       1 -76.1864       2 -76.0133       3 -76.2704       4 -76.4732       5 -76.1436
       6 -76.2816       7 -76.2946       8 -76.0016       9 -76.4808      10 -76.5030
      11 -76.2623      12 -76.4402      13 -76.1883      14 -76.0941      15 -76.5220
      16 -76.7948      17 -76.2032      18 -76.2092      19 -76.2093      20 -76.3511
      21 -76.5235      22 -76.5743      23 -76.4936      24 -76.5165      25 -76.0651
      26 -76.3205      27 -76.2550      28 -76.5831      29 -76.2343      30 -76.7346
      31 -76.3781      32 -75.9727      33 -76.5029      34 -76.8237      35 -76.2977
      36 -76.5262      37 -76.1962      38 -76.0051      39 -76.1549      40 -76.5854
      41 -76.1872      42 -76.4213      43 -76.2193      44 -75.8958      45 -76.4628
      46 -76.5843      47 -76.3877      48 -76.3533      49 -76.2287      50 -76.1680
      51 -76.4692      52 -76.8335      53 -76.2573      54 -76.3898      55 -76.2227
      56 -76.3088      57 -76.4941      58 -76.6948      59 -76.5220      60 -76.5057
      61 -76.1628      62 -76.1931      63 -76.2749      64 -76.7543      65 -76.2167
      66 -76.7386      67 -76.3107      68 -75.9629      69 -76.4647      70 -76.7611
      71 -76.4504      72 -76.4547      73 -74.4848      74 -12.6114      75 -12.5234
      76 -12.6076      77 -12.5132      78 -56.6952      79 -56.7857      80 -56.7385
      81 -56.7162      82 -56.9136      83 -56.6534      84 -56.7670      85 -56.8942
      86 -56.5797      87 -57.0723      88 -56.8485      89 -56.7771      90 -56.5656
      91 -56.9576      92 -56.6595      93 -56.8686      94 -56.8237      95 -56.8466
      96 -56.7612      97 -56.9213      98 -56.5887      99 -57.0837     100 -56.7700
     101 -56.9949     102 -79.2311     103 -79.2480     104 -79.2657     105 -79.7078
     106 -79.2595     107 -78.8278     108 -79.2579     109 -79.6415     110 -74.8272
     111 -75.2348     112 -75.3997     113 -75.4154     114 -74.8610     115 -75.2968
     116 -75.4102     117 -75.4963     118 -91.5566     119 -91.5569     120 -90.9153
     121 -91.4833
```

The point-charge model gives +0.107 eV for the images. Beyond 5.82 Å the 64 far atoms' potentials differ from the model's by −0.046 V, with a scatter of 0.041 V. So E_corr = 0.107 − (−1)(−0.046) = +0.061 eV.

E_defect − E_perfect = −1786.5759 − (−1785.1356) = −1.440 eV.

With the second sampling of k the same atoms gave this.

```
   1 F= -.17865677E+04 E0= -.17865677E+04  d E =-.108266E-22  mag=     1.0000
```

There the difference is −1786.5677 − (−1785.1307) = −1.437 eV. The error bar is √(0.003² + 0.041² + 0.001²), which is rounded to 0.04 eV.

Against the pure elements, with E_F = 0, E_f = −1.440 + (0.061) − (−5.676) + (−1)(1.759) = 2.54 ± 0.04 eV. It becomes 2.54 − (−0.45) = 2.99 eV when fixed by the rival phases.

##### Charge −2

VASP printed this energy after each step of the relaxation, in eV, and then these last iterations.

```
   1 F= -.17823881E+04 E0= -.17823864E+04  d E =-.348139E-02
   1 F= -.17824577E+04 E0= -.17824577E+04  d E =-.178246E+04
   2 F= -.17827974E+04 E0= -.17827974E+04  d E =-.178280E+04
   3 F= -.17827964E+04 E0= -.17827964E+04  d E =-.178280E+04
   4 F= -.17828793E+04 E0= -.17828793E+04  d E =-.178288E+04
   5 F= -.17828744E+04 E0= -.17828744E+04  d E =-.178287E+04
   6 F= -.17828923E+04 E0= -.17828923E+04  d E =-.178289E+04
   7 F= -.17828922E+04 E0= -.17828922E+04  d E =-.178289E+04
   8 F= -.17828957E+04 E0= -.17828957E+04  d E =-.178290E+04
   9 F= -.17828957E+04 E0= -.17828957E+04  d E =-.178290E+04
  10 F= -.17828970E+04 E0= -.17828970E+04  d E =-.178290E+04
   1 F= -.17828968E+04 E0= -.17828968E+04  d E =-.701754E-14

       N       E                     dE             d eps       ncg     rms          rms(c)
...
DAV:   4    -0.178290110286E+04    0.14322E-01   -0.14348E-01  1432   0.106E+00    0.713E-01
DAV:   5    -0.178289919350E+04    0.19094E-02   -0.74191E-02  1360   0.633E-01    0.508E-01
DAV:   6    -0.178289786532E+04    0.13282E-02   -0.26830E-02  1344   0.392E-01    0.363E-01
DAV:   7    -0.178289691794E+04    0.94738E-03   -0.10132E-02  1336   0.201E-01    0.150E-01
DAV:   8    -0.178289691789E+04    0.52431E-07   -0.32249E-03  1248   0.133E-01    0.145E-01
DAV:   9    -0.178289678680E+04    0.13109E-03   -0.11115E-03   768   0.947E-02
   1 F= -.17828968E+04 E0= -.17828968E+04  d E =-.701754E-14

  free  energy   TOTEN  =     -1782.89678680 eV
  energy  without entropy=    -1782.89678680  energy(sigma->0) =    -1782.89678680
```

It started from PET-MAD's structure, slightly shaken. In 12 steps F fell by 0.51 eV, E0 ended at −1782.8968 eV, and the largest force ended at 0.037 eV/Å. Its electrons are even in number, and this run had no unpaired spins. The relaxation and the second sampling of k took 47 min of wall time on 16 CPU cores.

Its atoms are O 1 to 73, K 74 to 77, V 78 to 101, Ag 102 to 109, Au 110 to 117 and Tl 118 to 121. These are the relaxed atoms nearest to the defect, and any others that moved far.

| Atom | From the defect (Å) | Offset x, y, z (Å) | Moved (Å) |
|---|---|---|---|
| O73 (the defect's) | 0.00 | 0.00 0.00 0.00 |  |
| Au117 | 2.18 | 0.63 0.59 −2.00 | 0.40 |
| Au115 | 2.24 | −0.39 −1.00 1.97 | 0.49 |
| Ag107 | 2.36 | 2.29 0.04 0.58 | 0.30 |
| Tl120 | 2.41 | −2.05 1.25 0.18 | 0.30 |
| O22 | 2.82 | 0.86 0.48 2.64 | 0.32 |
| O28 | 2.90 | −0.50 −0.97 −2.69 | 0.31 |
| O10 | 2.91 | 1.79 2.02 −1.08 | 0.24 |
| O4 | 3.01 | −1.48 −2.41 1.03 | 0.33 |
| O48 | 3.48 | 2.25 −2.07 1.65 | 0.02 |
| O18 | 3.50 | −1.11 2.28 2.42 | 0.07 |
| O17 | 3.57 | 1.36 2.96 1.47 | 0.12 |
| O72 | 3.58 | 3.18 −0.64 −1.51 | 0.04 |
| O6 | 3.63 | −0.36 3.55 −0.65 | 0.08 |

VASP's levels round the last filled one were these, in eV.

```
 k-point     1 :       0.2300   -0.2720    0.2500
  band No.  band energies     occupation
    475       2.1305      2.00000
    476       2.1896      2.00000
    477       2.2728      2.00000
    478       2.6911      2.00000
    479       2.9327      2.00000
    480       3.5976      2.00000
    481       3.8364      0.00000
    482       3.8729      0.00000
    483       3.9294      0.00000
    484       3.9550      0.00000
    485       3.9680      0.00000
    486       4.0099      0.00000
```

The mean potential at the atoms differs from the perfect cell's so that −0.056 eV is added to each, and the perfect cell's highest filled level, 2.193 eV, is taken away. The shares are from VASP's projections on the atoms.

| Band | Level (eV) | Filling | Atoms spanned | Largest shares |
|---|---|---|---|---|
| 478 | 0.44 | 1.00 | 3 | O73 54%, Ag107 14%, Au117 8% |
| 479 | 0.68 | 1.00 | 4.8 | O73 37%, Ag107 21%, Tl120 12% |
| 480 | 1.35 | 1.00 | 14.2 | O73 15%, Au115 13%, Au117 12% |
| 481 | 1.59 | 0.00 | 15.6 | V91 16%, V82 10%, V99 10% |

The defect, or an ion beside it, has given up one or more of the electrons that its nominal charge would keep. The orbital that holds the electron, or part of it, spans 14.2 atoms and lies near the conduction band's edge, so the electron has gone to the band. From this start the defect doesn't localise that carrier, so this isn't counted as a charge state of its own. The carrier is taken as free, which leaves out any weaker binding.

##### Its transition levels

Its lowest states cross where E_F = (2.54 − (0.85))/1 = 1.69 eV, from 0 to −1.

### Self-trapping

A carrier can trap itself in the perfect crystal, if the ions' relaxation pays for its confinement. To test that, it's added to the perfect supercell and started on one ion of the kind that makes up its band's edge, which needn't be the best site.

#### An added hole

VASP printed this energy after each step of the relaxation, in eV, and then these last iterations.

```
   1 F= -.17870449E+04 E0= -.17870428E+04  d E =-.415861E-02  mag=     0.9998
   1 F= -.17870548E+04 E0= -.17870508E+04  d E =-.178705E+04  mag=     0.5462
   2 F= -.17872968E+04 E0= -.17872935E+04  d E =-.178730E+04  mag=     0.6518
   3 F= -.17873679E+04 E0= -.17873679E+04  d E =-.178737E+04  mag=     0.9992
   4 F= -.17874847E+04 E0= -.17874847E+04  d E =-.178748E+04  mag=     1.0001
   5 F= -.17874713E+04 E0= -.17874713E+04  d E =-.178747E+04  mag=     1.0002
   6 F= -.17875443E+04 E0= -.17875443E+04  d E =-.178754E+04  mag=     0.9983
   7 F= -.17875542E+04 E0= -.17875542E+04  d E =-.178755E+04  mag=     1.0015
   8 F= -.17875708E+04 E0= -.17875708E+04  d E =-.178757E+04  mag=     1.0007
   9 F= -.17875718E+04 E0= -.17875718E+04  d E =-.178757E+04  mag=     1.0009
  10 F= -.17875792E+04 E0= -.17875792E+04  d E =-.178758E+04  mag=     0.9997
  11 F= -.17875785E+04 E0= -.17875785E+04  d E =-.178758E+04  mag=     0.9989
  12 F= -.17875813E+04 E0= -.17875813E+04  d E =-.178758E+04  mag=     1.0001
   1 F= -.17875803E+04 E0= -.17875803E+04  d E =-.379097E-15  mag=     1.0000

       N       E                     dE             d eps       ncg     rms          rms(c)
...
DAV:   4    -0.178758598230E+04    0.33659E-01   -0.28821E-01  2744   0.152E+00    0.893E-01
DAV:   5    -0.178758297032E+04    0.30120E-02   -0.13194E-01  2784   0.857E-01    0.645E-01
DAV:   6    -0.178758092426E+04    0.20461E-02   -0.43825E-02  2704   0.430E-01    0.350E-01
DAV:   7    -0.178758057585E+04    0.34841E-03   -0.12929E-02  2688   0.252E-01    0.225E-01
DAV:   8    -0.178758043638E+04    0.13947E-03   -0.48341E-03  2536   0.159E-01    0.177E-01
DAV:   9    -0.178758033198E+04    0.10440E-03   -0.12492E-03  1608   0.100E-01
   1 F= -.17875803E+04 E0= -.17875803E+04  d E =-.379097E-15  mag=     1.0000

  free  energy   TOTEN  =     -1787.58033198 eV
  energy  without entropy=    -1787.58033198  energy(sigma->0) =    -1787.58033198
```

It started from the perfect crystal's positions, with the bonds round one or two ions bent to hold the extra charge, slightly shaken. In 14 steps F fell by 0.54 eV, E0 ended at −1787.5803 eV, and the largest force ended at 0.048 eV/Å. The cell's moment is 1.00 μB. The relaxation and the second sampling of k took 89 min of wall time on 16 CPU cores.

Its atoms are O 1 to 72, K 73 to 76, V 77 to 100, Ag 101 to 108, Au 109 to 116 and Tl 117 to 120. These are the relaxed atoms nearest to the carrier, which is placed at the centre of the change in the moments, and any others that moved far or hold much spin, with the moments that VASP found in their spheres.

| Atom | From the carrier (Å) | Offset x, y, z (Å) | Moved (Å) | Moment (μB) |
|---|---|---|---|---|
| Au113 | 0.03 | 0.02 0.03 0.00 | 0.04 | 0.42 |
| O30 | 2.05 | 0.89 −1.29 1.32 | 0.08 | 0.04 |
| O20 | 2.09 | −0.85 1.34 −1.36 | 0.04 | 0.06 |
| O68 | 2.16 | −1.60 0.12 1.45 | 0.45 | 0.08 |
| O54 | 2.20 | 1.64 −0.11 −1.46 | 0.47 | 0.05 |
| Ag104 | 2.93 | 1.36 2.28 1.23 | 0.09 | 0.00 |
| V81 | 3.24 | −2.27 0.73 −2.19 | 0.03 | 0.05 |
| O55 | 3.32 | −3.24 0.35 −0.62 | 0.04 | −0.01 |
| O15 | 3.35 | −1.77 −0.73 −2.74 | 0.01 | 0.01 |
| V97 | 3.35 | −3.14 −0.56 1.02 | 0.09 | 0.08 |
| O26 | 3.45 | 2.16 0.68 2.60 | 0.02 | 0.00 |
| V86 | 3.46 | 2.49 −1.50 1.86 | 0.05 | 0.06 |
| O29 | 3.47 | 3.38 −0.60 0.50 | 0.07 | −0.01 |
| O63 | 3.52 | −2.75 −2.11 0.62 | 0.10 | 0.00 |

VASP's levels round the last filled one were these, in eV.

```
 spin component 1
 k-point     1 :       0.2300   -0.2720    0.2500
  band No.  band energies     occupation
    471       1.7551      1.00000
    472       1.8273      1.00000
    473       1.8475      1.00000
    474       1.8978      1.00000
    475       2.1769      1.00000
    476       2.2290      1.00000
    477       3.7116      0.00000
    478       3.7693      0.00000
    479       3.8046      0.00000
    480       3.8503      0.00000
    481       3.8995      0.00000
    482       3.9095      0.00000
 spin component 2
 k-point     1 :       0.2300   -0.2720    0.2500
  band No.  band energies     occupation
    470       1.7519      1.00000
    471       1.7620      1.00000
    472       1.8319      1.00000
    473       1.8503      1.00000
    474       1.9036      1.00000
    475       2.2127      1.00000
    476       2.8333      0.00000
    477       3.7925      0.00000
    478       3.8232      0.00000
    479       3.8357      0.00000
    480       3.8832      0.00000
    481       3.9281      0.00000
```

The mean potential at the atoms differs from the perfect cell's so that +0.022 eV is added to each, and the perfect cell's highest filled level, 2.193 eV, is taken away. The shares are from VASP's projections on the atoms.

| Spin | Band | Level (eV) | Filling | Atoms spanned | Largest shares |
|---|---|---|---|---|---|
| up | 476 | 0.06 | 1.00 | 8.2 | Au109 31%, Au113 12%, O32 5% |
| up | 477 | 1.54 | 0.00 | 9.6 | V86 21%, V94 17%, V81 13% |
| down | 475 | 0.04 | 1.00 | 4.1 | Au109 48%, O32 6%, Ag108 6% |
| down | 476 | 0.66 | 0.00 | 5.8 | Au113 37%, V97 10%, V94 9% |

VASP's potentials at the atoms were these, in eV.

```
       1 -76.1751       2 -76.0685       3 -76.1990       4 -76.5539       5 -76.2851
       6 -76.4477       7 -76.3482       8 -75.9796       9 -76.4653      10 -76.6083
      11 -76.3567      12 -76.4361      13 -76.1840      14 -76.1212      15 -76.6088
      16 -76.8092      17 -76.3260      18 -76.3166      19 -76.3326      20 -76.4356
      21 -76.5364      22 -76.7069      23 -76.5178      24 -76.5114      25 -76.1193
      26 -76.1918      27 -76.2422      28 -76.6765      29 -76.3855      30 -76.8039
      31 -76.3917      32 -75.9618      33 -76.4459      34 -76.9034      35 -76.4045
      36 -76.5166      37 -76.1756      38 -76.0463      39 -76.2642      40 -76.6134
      41 -76.1565      42 -76.4091      43 -76.2890      44 -75.9494      45 -76.4934
      46 -76.5971      47 -76.4368      48 -76.4099      49 -76.2004      50 -76.0744
      51 -76.5014      52 -76.8053      53 -76.2206      54 -76.6835      55 -76.2903
      56 -76.4261      57 -76.4999      58 -76.8450      59 -76.5051      60 -76.4464
      61 -76.1543      62 -76.2681      63 -76.5335      64 -76.7110      65 -76.2943
      66 -76.8325      67 -76.3497      68 -76.3588      69 -76.5291      70 -76.7732
      71 -76.5362      72 -76.5350      73 -12.5741      74 -12.4512      75 -12.4586
      76 -12.5635      77 -56.6311      78 -56.9315      79 -56.7576      80 -56.8137
      81 -56.9917      82 -56.7869      83 -56.7808      84 -56.9452      85 -56.5681
      86 -57.2139      87 -56.8261      88 -56.9149      89 -56.7001      90 -56.9604
      91 -56.7390      92 -56.9194      93 -56.9027      94 -57.1756      95 -56.7175
      96 -56.9349      97 -56.9194      98 -57.1503      99 -56.8385     100 -56.9327
     101 -79.2603     102 -79.2516     103 -79.2237     104 -79.7063     105 -79.2277
     106 -79.2324     107 -79.2243     108 -79.5907     109 -74.8239     110 -75.2768
     111 -75.3051     112 -75.3289     113 -76.4355     114 -75.1612     115 -75.3188
     116 -75.3259     117 -91.5230     118 -91.4426     119 -91.3974     120 -91.5092
```

The point-charge model gives +0.107 eV for the images. Beyond 5.82 Å the 57 far atoms' potentials differ from the model's by +0.012 V, with a scatter of 0.033 V. So E_corr = 0.107 − (+1)(0.012) = +0.095 eV.

E_defect − E_perfect = −1787.5803 − (−1785.1356) = −2.445 eV.

With the second sampling of k the same atoms gave this.

```
   1 F= -.17875788E+04 E0= -.17875788E+04  d E =-.151855E-32  mag=     1.0000
```

There the difference is −1787.5788 − (−1785.1307) = −2.448 eV. The error bar is √(0.003² + 0.033² + 0.002²), which is rounded to 0.03 eV.

Against a free hole at the band's edge its energy is −2.445 + 0.095 + (+1)(1.759) = −0.59 ± 0.03 eV, or −0.13 eV with the edge of r²SCAN+rVV10. A negative value means that it traps itself.

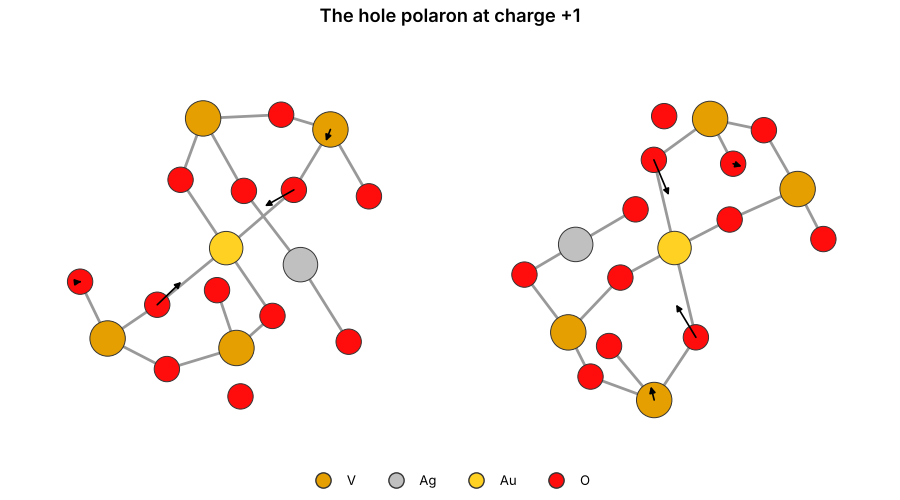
The relaxed atoms within 3.8 Å of the hole polaron at charge +1, in two views. An arrow starts at an atom's new place and shows the move that brought it there, 2 times enlarged, where that is over 0.1 Å.

#### An added electron

VASP printed this energy after each step of the relaxation, in eV, and then these last iterations.

```
   1 F= -.17804024E+04 E0= -.17804008E+04  d E =-.325773E-02  mag=     1.0043
   1 F= -.17795002E+04 E0= -.17794986E+04  d E =-.177950E+04  mag=     0.9951
   2 F= -.17810259E+04 E0= -.17810247E+04  d E =-.178103E+04  mag=     0.9925
   3 F= -.17809906E+04 E0= -.17809906E+04  d E =-.178099E+04  mag=     1.0193
   4 F= -.17813014E+04 E0= -.17813008E+04  d E =-.178130E+04  mag=     1.0020
   5 F= -.17812423E+04 E0= -.17812423E+04  d E =-.178124E+04  mag=     1.0034
   6 F= -.17813650E+04 E0= -.17813648E+04  d E =-.178136E+04  mag=     0.9989
   7 F= -.17813606E+04 E0= -.17813606E+04  d E =-.178136E+04  mag=     1.0008
   8 F= -.17813950E+04 E0= -.17813950E+04  d E =-.178140E+04  mag=     1.0005
   9 F= -.17814056E+04 E0= -.17814056E+04  d E =-.178141E+04  mag=     1.0011
  10 F= -.17814181E+04 E0= -.17814181E+04  d E =-.178142E+04  mag=     0.9993
  11 F= -.17814236E+04 E0= -.17814236E+04  d E =-.178142E+04  mag=     1.0018
  12 F= -.17814282E+04 E0= -.17814282E+04  d E =-.178143E+04  mag=     0.9997
  13 F= -.17814283E+04 E0= -.17814283E+04  d E =-.178143E+04  mag=     0.9999
  14 F= -.17814301E+04 E0= -.17814301E+04  d E =-.178143E+04  mag=     0.9998
  15 F= -.17814298E+04 E0= -.17814298E+04  d E =-.178143E+04  mag=     0.9998
  16 F= -.17814308E+04 E0= -.17814308E+04  d E =-.178143E+04  mag=     1.0001
   1 F= -.17814301E+04 E0= -.17814301E+04  d E =-.534016E-14  mag=     1.0000

       N       E                     dE             d eps       ncg     rms          rms(c)
...
DAV:   4    -0.178143761910E+04    0.15636E-01   -0.23349E-01  2776   0.117E+00    0.948E-01
DAV:   5    -0.178143161664E+04    0.60025E-02   -0.94024E-02  2680   0.657E-01    0.492E-01
DAV:   6    -0.178143097137E+04    0.64526E-03   -0.37606E-02  2656   0.402E-01    0.400E-01
DAV:   7    -0.178143015414E+04    0.81724E-03   -0.13354E-02  2632   0.250E-01    0.171E-01
DAV:   8    -0.178143010261E+04    0.51526E-04   -0.35299E-03  2496   0.125E-01    0.141E-01
DAV:   9    -0.178143005842E+04    0.44189E-04   -0.15178E-03  2000   0.926E-02
   1 F= -.17814301E+04 E0= -.17814301E+04  d E =-.534016E-14  mag=     1.0000

  free  energy   TOTEN  =     -1781.43005842 eV
  energy  without entropy=    -1781.43005842  energy(sigma->0) =    -1781.43005842
```

It started from the perfect crystal's positions, with the bonds round one or two ions bent to hold the extra charge, slightly shaken. In 18 steps F fell by 1.03 eV, E0 ended at −1781.4301 eV, and the largest force ended at 0.043 eV/Å. The cell's moment is 1.00 μB. The relaxation and the second sampling of k took 111 min of wall time on 16 CPU cores.

Its atoms are O 1 to 72, K 73 to 76, V 77 to 100, Ag 101 to 108, Au 109 to 116 and Tl 117 to 120. These are the relaxed atoms nearest to the carrier, which is placed at the centre of the change in the moments, and any others that moved far or hold much spin, with the moments that VASP found in their spheres.

| Atom | From the carrier (Å) | Offset x, y, z (Å) | Moved (Å) | Moment (μB) |
|---|---|---|---|---|
| V86 | 0.02 | −0.01 0.00 0.01 | 0.02 | 0.77 |
| O34 | 1.76 | 0.43 −1.63 −0.50 | 0.07 | −0.05 |
| O30 | 1.78 | −1.72 0.22 −0.40 | 0.16 | −0.03 |
| O29 | 1.88 | 0.88 0.87 −1.41 | 0.05 | −0.01 |
| O5 | 1.94 | −0.09 −0.43 1.89 | 0.10 | −0.01 |
| O31 | 2.11 | 1.83 0.65 0.82 | 0.01 | 0.00 |
| O26 | 2.30 | −0.32 2.13 0.79 | 0.02 | −0.01 |
| V85 | 3.13 | 2.89 0.95 −0.74 | 0.02 | 0.01 |
| V77 | 3.22 | 2.08 −0.27 2.45 | 0.02 | 0.01 |
| V87 | 3.33 | 1.10 2.78 1.47 | 0.01 | 0.02 |
| Au115 | 3.40 | −0.73 −3.09 −1.23 | 0.03 | −0.01 |
| Au113 | 3.40 | −2.48 1.47 −1.81 | 0.07 | 0.01 |
| V94 | 3.55 | 0.94 1.19 −3.21 | 0.03 | 0.11 |
| V78 | 3.60 | −0.91 −1.37 3.20 | 0.03 | 0.10 |

VASP's levels round the last filled one were these, in eV.

```
 spin component 1
 k-point     1 :       0.2300   -0.2720    0.2500
  band No.  band energies     occupation
    472       1.8077      1.00000
    473       1.8328      1.00000
    474       1.8801      1.00000
    475       2.1484      1.00000
    476       2.2599      1.00000
    477       3.5712      1.00000
    478       3.8045      0.00000
    479       3.8420      0.00000
    480       3.8986      0.00000
    481       3.9199      0.00000
    482       3.9528      0.00000
    483       3.9745      0.00000
 spin component 2
 k-point     1 :       0.2300   -0.2720    0.2500
  band No.  band energies     occupation
    471       1.7854      1.00000
    472       1.8122      1.00000
    473       1.8330      1.00000
    474       1.8769      1.00000
    475       2.1500      1.00000
    476       2.2918      1.00000
    477       3.8112      0.00000
    478       3.8488      0.00000
    479       3.9044      0.00000
    480       3.9308      0.00000
    481       3.9633      0.00000
    482       3.9914      0.00000
```

The mean potential at the atoms differs from the perfect cell's so that −0.035 eV is added to each, and the perfect cell's highest filled level, 2.193 eV, is taken away. The shares are from VASP's projections on the atoms.

| Spin | Band | Level (eV) | Filling | Atoms spanned | Largest shares |
|---|---|---|---|---|---|
| up | 477 | 1.34 | 1.00 | 2.9 | V86 57%, V94 8%, V78 7% |
| up | 478 | 1.58 | 0.00 | 11 | V98 22%, V93 13%, V90 11% |
| down | 476 | 0.06 | 1.00 | 3.7 | Au113 50%, Ag104 9%, O68 5% |
| down | 477 | 1.58 | 0.00 | 10.8 | V98 23%, V93 13%, V90 11% |

VASP's potentials at the atoms were these, in eV.

```
       1 -76.2074       2 -76.0630       3 -76.2300       4 -76.6195       5 -75.9377
       6 -76.2614       7 -76.2356       8 -75.9025       9 -76.4793      10 -76.4909
      11 -76.4196      12 -76.3786      13 -76.2261      14 -76.1182      15 -76.4713
      16 -76.8595      17 -76.2029      18 -76.3592      19 -76.2039      20 -76.2908
      21 -76.5607      22 -76.7029      23 -76.5636      24 -76.4846      25 -76.1612
      26 -76.2401      27 -76.2368      28 -76.7065      29 -76.0289      30 -75.9159
      31 -76.2698      32 -75.9193      33 -76.4787      34 -76.4942      35 -76.4132
      36 -76.5266      37 -76.2247      38 -76.1025      39 -76.2473      40 -76.6394
      41 -76.2149      42 -76.4328      43 -76.3117      44 -76.0027      45 -76.5210
      46 -76.6262      47 -76.4304      48 -76.4303      49 -76.2340      50 -76.1255
      51 -76.5515      52 -76.8653      53 -76.2535      54 -76.2297      55 -76.2035
      56 -76.3733      57 -76.5581      58 -76.6181      59 -76.5767      60 -76.4909
      61 -76.1923      62 -76.2750      63 -76.2555      64 -76.7426      65 -76.2572
      66 -76.8058      67 -76.3958      68 -75.9589      69 -76.5072      70 -76.8605
      71 -76.4303      72 -76.5865      73 -12.4934      74 -12.5927      75 -12.6190
      76 -12.5581      77 -56.6596      78 -56.6800      79 -56.7096      80 -56.9075
      81 -56.8495      82 -56.8210      83 -56.7458      84 -56.9857      85 -56.5659
      86 -55.8975      87 -56.8332      88 -56.9287      89 -56.6697      90 -56.9392
      91 -56.7661      92 -56.9020      93 -56.9455      94 -56.5969      95 -56.7615
      96 -57.0006      97 -56.5594      98 -57.1945      99 -56.8802     100 -56.9602
     101 -79.2445     102 -79.2617     103 -79.2807     104 -79.6329     105 -79.1822
     106 -79.2558     107 -79.2297     108 -79.7234     109 -74.8829     110 -75.2248
     111 -75.3783     112 -75.3771     113 -74.6082     114 -75.2271     115 -75.3490
     116 -75.3417     117 -91.4950     118 -91.5776     119 -91.5165     120 -91.4602
```

The point-charge model gives +0.107 eV for the images. Beyond 5.82 Å the 68 far atoms' potentials differ from the model's by −0.025 V, with a scatter of 0.023 V. So E_corr = 0.107 − (−1)(−0.025) = +0.082 eV.

E_defect − E_perfect = −1781.4301 − (−1785.1356) = 3.706 eV.

With the second sampling of k the same atoms gave this.

```
   1 F= -.17814227E+04 E0= -.17814227E+04  d E =-.805973E-12  mag=     1.0000
```

There the difference is −1781.4227 − (−1785.1307) = 3.708 eV. The error bar is √(0.002² + 0.023² + 0.002²), which is rounded to 0.02 eV.

Against a free electron at the band's edge its energy is 3.706 + 0.082 + (−1)(4.147) = −0.36 ± 0.02 eV, or +0.05 eV with the edge of r²SCAN+rVV10. A negative value means that it traps itself.

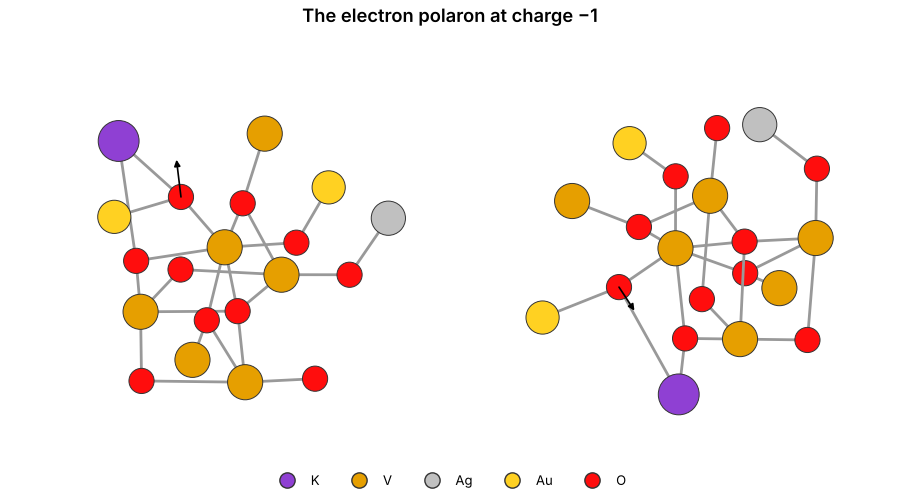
The relaxed atoms within 3.8 Å of the electron polaron at charge −1, in two views. An arrow starts at an atom's new place and shows the move that brought it there, 6 times enlarged, where that is over 0.1 Å.

### All the formation energies

| Defect | Charge | fixed by the rival phases (eV) | Error bar (eV) |
|---|---|---|---|
| K vacancy | 0 | 0.98 | 0.01 |
| K vacancy | −1 | 1.76 | 0.02 |
| K interstitial | +1 | −0.77 | 0.03 |
| K interstitial | 0 | 1.04 | 0.01 |
| K interstitial | −1 | 3.01 | 0.06 |
| K-on-Tl antisite | 0 | 0.24 | 0.01 |
| K-on-V antisite | 0 | 4.47 | 0.26 |
| K-on-V antisite | −1 | 6.57 | 0.09 |
| K-on-V antisite | −2 | 7.05 | 0.23 |
| K-on-V antisite | −3 | 8.67 | 0.25 |
| K-on-V antisite | −4 | 10.92 | 0.51 |
| K-on-Ag antisite | 0 | 0.51 | 0.01 |
| K-on-Au antisite | 0 | −0.63 | 0.01 |
| Tl vacancy | 0 | 1.03 | 0.01 |
| Tl vacancy | −1 | 1.83 | 0.03 |
| Tl interstitial | +1 | −1.30 | 0.02 |
| Tl interstitial | 0 | 0.55 | 0.01 |
| Tl interstitial | −1 | 2.58 | 0.06 |
| Tl-on-K antisite | 0 | 0.06 | 0.01 |
| Tl-on-K antisite | −1 | 2.01 | 0.05 |
| Tl-on-K antisite | −2 | 4.11 | 0.43 |
| Tl-on-V antisite | −2 | 3.57 | 0.10 |
| Tl-on-V antisite | −3 | 5.60 | 0.68 |
| Tl-on-Ag antisite | 0 | 0.34 | 0.01 |
| Tl-on-Au antisite | 0 | −0.45 | 0.01 |
| V vacancy | −2 | 7.52 | 0.11 |
| V vacancy | −3 | 7.45 | 0.18 |
| V vacancy | −4 | 10.04 | 0.29 |
| V vacancy | −5 | 12.00 | 0.49 |
| V interstitial | +5 | 0.15 | 0.96 |
| V interstitial | +4 | 0.70 | 0.46 |
| V interstitial | +3 | 1.19 | 0.28 |
| V-on-K antisite | +3 | 2.31 | 0.38 |
| V-on-K antisite | +2 | 2.77 | 0.14 |
| V-on-K antisite | +1 | 3.75 | 0.05 |
| V-on-K antisite | 0 | 5.35 | 0.01 |
| V-on-Tl antisite | +3 | 2.08 | 0.63 |
| V-on-Tl antisite | +2 | 3.66 | 0.14 |
| V-on-Tl antisite | +1 | 4.46 | 0.05 |
| V-on-Tl antisite | 0 | 5.14 | 0.01 |
| V-on-Ag antisite | +3 | 0.54 | 0.28 |
| V-on-Ag antisite | +2 | 1.35 | 0.14 |
| V-on-Ag antisite | +1 | 2.67 | 0.05 |
| V-on-Ag antisite | 0 | 3.79 | 0.01 |
| V-on-Au antisite | +4 | 1.65 | 0.43 |
| V-on-Au antisite | +3 | 1.50 | 0.23 |
| V-on-Au antisite | +2 | 1.87 | 0.11 |
| V-on-Au antisite | +1 | 2.91 | 0.04 |
| V-on-Au antisite | 0 | 4.56 | 0.01 |
| Ag vacancy | +1 | −0.13 | 0.09 |
| Ag vacancy | 0 | 0.54 | 0.01 |
| Ag vacancy | −1 | 1.41 | 0.03 |
| Ag interstitial | +1 | −1.07 | 0.03 |
| Ag interstitial | 0 | 0.74 | 0.01 |
| Ag interstitial | −1 | 2.70 | 0.05 |
| Ag-on-K antisite | 0 | 0.38 | 0.01 |
| Ag-on-K antisite | −1 | 2.34 | 0.20 |
| Ag-on-K antisite | −2 | 4.24 | 0.57 |
| Ag-on-Tl antisite | 0 | 0.57 | 0.01 |
| Ag-on-Tl antisite | −1 | 2.48 | 0.05 |
| Ag-on-Tl antisite | −2 | 4.53 | 0.52 |
| Ag-on-V antisite | 0 | 1.97 | 0.01 |
| Ag-on-V antisite | −1 | 3.06 | 0.10 |
| Ag-on-V antisite | −2 | 4.76 | 0.13 |
| Ag-on-V antisite | −3 | 6.41 | 0.21 |
| Ag-on-V antisite | −4 | 8.61 | 0.36 |
| Ag-on-Au antisite | 0 | −0.56 | 0.01 |
| Au vacancy | 0 | −0.10 | 0.01 |
| Au vacancy | −1 | 0.68 | 0.04 |
| Au interstitial | +1 | −0.10 | 0.02 |
| Au interstitial | 0 | 1.23 | 0.01 |
| Au interstitial | −1 | 2.96 | 0.03 |
| Au-on-K antisite | 0 | 1.21 | 0.01 |
| Au-on-K antisite | −1 | 3.09 | 0.04 |
| Au-on-K antisite | −2 | 5.08 | 0.43 |
| Au-on-Tl antisite | 0 | 1.65 | 0.01 |
| Au-on-Tl antisite | −1 | 3.45 | 0.03 |
| Au-on-V antisite | 0 | 2.37 | 0.01 |
| Au-on-V antisite | −1 | 3.48 | 0.03 |
| Au-on-V antisite | −2 | 4.79 | 0.12 |
| Au-on-V antisite | −3 | 6.96 | 0.61 |
| Au-on-V antisite | −4 | 8.53 | 0.41 |
| Au-on-Ag antisite | 0 | 0.66 | 0.01 |
| Au-on-Ag antisite | −1 | 2.53 | 0.04 |
| Au-on-Ag antisite | −2 | 4.67 | 0.11 |
| O vacancy | +2 | −0.64 | 0.22 |
| O vacancy | +1 | 0.70 | 0.05 |
| O vacancy | 0 | 2.33 | 0.01 |
| O interstitial | 0 | 1.30 | 0.01 |
| O interstitial | −1 | 2.99 | 0.04 |

These are for a Fermi level at the valence band's top, and each grows by its charge times the Fermi level.

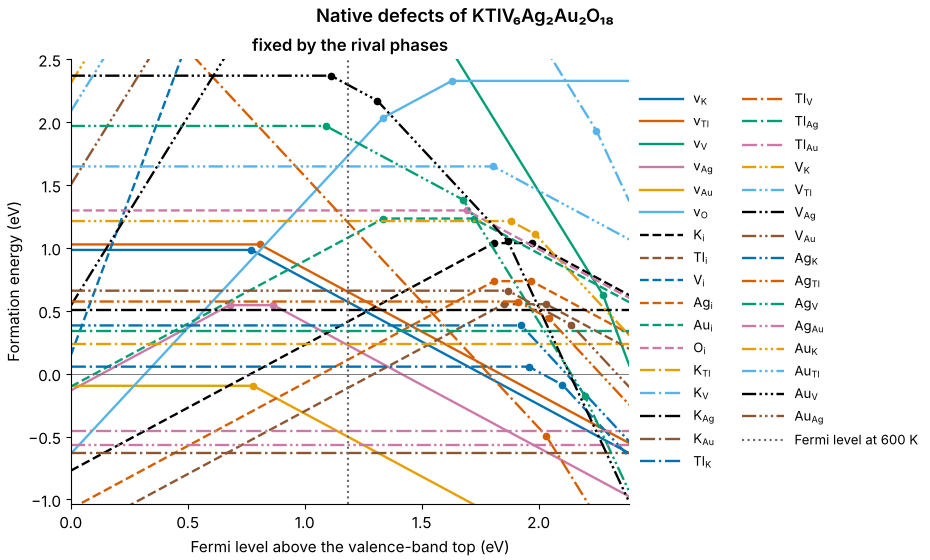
Each defect's formation energy against the Fermi level, in the lowest of the charge states that gave an energy, at the chemical potentials that the rival phases calculated here fix. A line's slope is the charge, and a dot is a transition level. Vacancies (v) are solid, interstitials (i) dashed and antisites dash-dotted. The dotted line is the Fermi level at which the undoped crystal is neutral at 600 K. Lines above 2.5 eV or below −1.0 eV are cut off.

| Defect | Transition levels (eV above the valence band's top) |
|---|---|
| K vacancy | (0/−1) at 0.77 ± 0.02 (at 0 the hole is on a host Au 3.8 Å away) |
| K interstitial | (+1/0) at 1.81 ± 0.03; (0/−1) at 1.97 ± 0.06 (at 0 the electron is on a host V 3.9 Å away) (at −1 an electron is on a host V 3.7 Å away) |
| K-on-Tl antisite | 0 throughout, of the charges tried |
| K-on-V antisite | (0/−2) at 1.29 ± 0.17; (−2/−3) at 1.62 ± 0.34; (−3/−4) at 2.25 ± 0.57 |
| K-on-Ag antisite | 0 throughout, of the charges tried |
| K-on-Au antisite | 0 throughout, of the charges tried |
| Tl vacancy | (0/−1) at 0.81 ± 0.03 (at 0 the hole is on a host Au 4.3 Å away) |
| Tl interstitial | (+1/0) at 1.85 ± 0.02; (0/−1) at 2.03 ± 0.06 (at 0 the electron is on a host V 3.9 Å away) (at −1 an electron is on a host V 3.7 Å away) |
| Tl-on-K antisite | (0/−1) at 1.96 ± 0.05; (−1/−2) at 2.10 ± 0.43 (at −1 the electron is on a host V 3.6 Å away) (at −2 an electron is on a host V 3.5 Å away) |
| Tl-on-V antisite | (−2/−3) at 2.03 ± 0.68 (at −3 an electron is on a host V 8.4 Å away) |
| Tl-on-Ag antisite | 0 throughout, of the charges tried |
| Tl-on-Au antisite | 0 throughout, of the charges tried |
| V vacancy | (−3/−5) at 2.28 ± 0.26 |
| V interstitial | (+5/+3) at 0.52 ± 0.50 |
| V-on-K antisite | (+3/+2) at 0.46 ± 0.40; (+2/+1) at 0.99 ± 0.14; (+1/0) at 1.59 ± 0.05 (at +3 a hole is on a host Au 7.4 Å away) (at +1 an electron is on a host V 3.8 Å away) (no energy for charge +4) |
| V-on-Tl antisite | (+3/0) at 1.02 ± 0.21 (at 0 an electron is on a host V 3.5 Å away) (no energy for charge +4) |
| V-on-Ag antisite | (+3/+2) at 0.81 ± 0.31; (+2/0) at 1.22 ± 0.07 (at 0 an electron is on a host V 3.2 Å away) (no energy for charge +4) |
| V-on-Au antisite | (+3/+2) at 0.37 ± 0.26; (+2/+1) at 1.04 ± 0.12; (+1/0) at 1.66 ± 0.04 (at +3 a hole is on a host Au 8.6 Å away) (at 0 an electron is on a host V 3.4 Å away) |
| Ag vacancy | (+1/0) at 0.68 ± 0.08; (0/−1) at 0.87 ± 0.02 (at +1 a hole is on a host Au 7.7 Å away) |
| Ag interstitial | (+1/0) at 1.81 ± 0.03; (0/−1) at 1.97 ± 0.05 (at 0 the electron is on a host V 4.8 Å away) (at −1 an electron is on a host V 3.7 Å away) |
| Ag-on-K antisite | (0/−2) at 1.93 ± 0.29 (at −2 an electron is on a host V 6.3 Å away) |
| Ag-on-Tl antisite | (0/−1) at 1.91 ± 0.04; (−1/−2) at 2.04 ± 0.52 (at −1 the electron is on a host V 4.5 Å away) (at −2 an electron is on a host V 6.9 Å away) |
| Ag-on-V antisite | (0/−1) at 1.09 ± 0.09; (−1/−3) at 1.68 ± 0.11; (−3/−4) at 2.20 ± 0.41 |
| Ag-on-Au antisite | 0 throughout, of the charges tried |
| Au vacancy | (0/−1) at 0.78 ± 0.03 (at 0 the hole is on a host Au 8.6 Å away) |
| Au interstitial | (+1/0) at 1.34 ± 0.02; (0/−1) at 1.72 ± 0.03 |
| Au-on-K antisite | (0/−1) at 1.88 ± 0.04; (−1/−2) at 1.99 ± 0.43 (at −1 the electron is on a host V 3.6 Å away) (at −2 an electron is on a host V 6.1 Å away) |
| Au-on-Tl antisite | (0/−1) at 1.81 ± 0.02 |
| Au-on-V antisite | (0/−1) at 1.11 ± 0.03; (−1/−2) at 1.31 ± 0.13; (−2/−4) at 1.87 ± 0.21 |
| Au-on-Ag antisite | (0/−1) at 1.87 ± 0.04; (−1/−2) at 2.14 ± 0.12 (at −1 the electron is on a host V 3.6 Å away) (at −2 an electron is on a host V 3.6 Å away) |
| O vacancy | (+2/+1) at 1.34 ± 0.22; (+1/0) at 1.63 ± 0.05 (at +1 the electron is on a host V 5.0 Å away) |
| O interstitial | (0/−1) at 1.69 ± 0.04 |

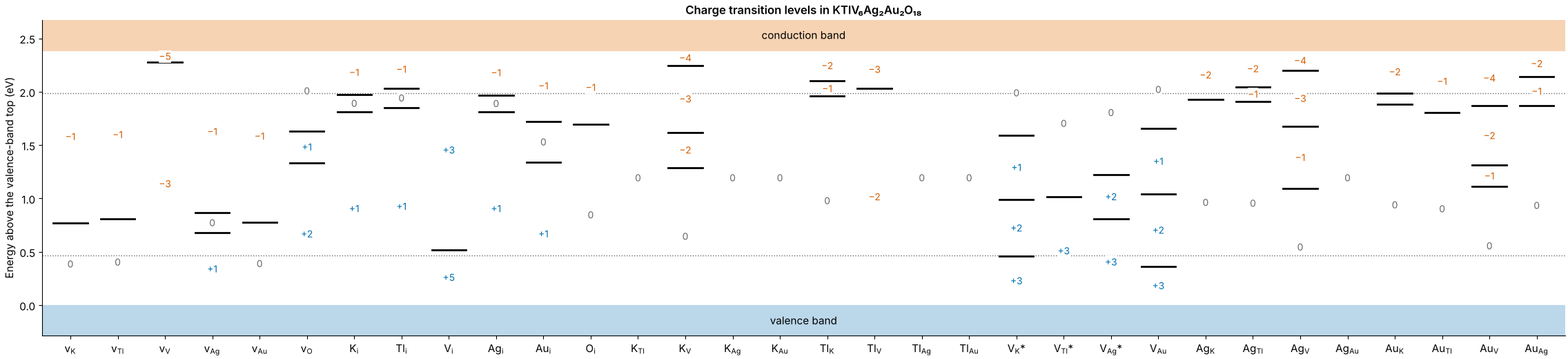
Each defect's transition levels in the gap, as black bars, with the charge that it takes for a Fermi level between them. Only some charges were tried, so a level can be missing, most of all for a dear defect. A defect without a bar keeps one of those charges across the gap, and a range too narrow for a label has none. A star marks one for which some charge gave no energy, so that its levels may be incomplete or misplaced. The band edges are HSE06's, and the dotted lines are those of r²SCAN+rVV10.

### Disorder that keeps the composition

A set of defects that changes neither the composition nor the charge has an energy that depends on no chemical potential or band edge. Its members are far apart, and take the cheapest of their calculated charges that cancel, one for each kind. Where a charge gave no energy, that can force unlikely ones, and the sum is only an upper bound. In its error bar their changes with k add with their signs.

| Set | Defects | Their E_f against the pure elements (eV) | Sum (eV) | For each defect (eV) |
|---|---|---|---|---|
| Ag–Au exchange | Ag-on-Au antisite at 0, Au-on-Ag antisite at 0 | (−0.91) + (1.01) | 0.10 ± 0.01 | 0.05 |
| K–Tl exchange | K-on-Tl antisite at 0, Tl-on-K antisite at 0 | (−1.98) + (2.28) | 0.30 ± 0.01 | 0.15 |
| Ag Frenkel pair | Ag vacancy at −1, Ag interstitial at +1 | (1.73) + (−1.40) | 0.34 ± 0.04 | 0.17 |
| Tl Frenkel pair | Tl vacancy at −1, Tl interstitial at +1 | (3.30) + (−2.76) | 0.54 ± 0.04 | 0.27 |
| Au Frenkel pair | Au vacancy at −1, Au interstitial at +1 | (0.66) + (−0.08) | 0.58 ± 0.05 | 0.29 |
| K–Au exchange | K-on-Au antisite at 0, Au-on-K antisite at 0 | (−4.35) + (4.93) | 0.58 ± 0.01 | 0.29 |
| K–Ag exchange | K-on-Ag antisite at 0, Ag-on-K antisite at 0 | (−2.86) + (3.75) | 0.89 ± 0.01 | 0.44 |
| Tl–Ag exchange | Tl-on-Ag antisite at 0, Ag-on-Tl antisite at 0 | (−0.80) + (1.71) | 0.91 ± 0.01 | 0.46 |
| K Frenkel pair | K vacancy at −1, K interstitial at +1 | (5.44) + (−4.46) | 0.98 ± 0.04 | 0.49 |
| Tl–Au exchange | Tl-on-Au antisite at 0, Au-on-Tl antisite at 0 | (−1.94) + (3.14) | 1.19 ± 0.01 | 0.60 |
| O Frenkel pair | O vacancy at 0, O interstitial at 0 | (2.78) + (0.85) | 3.62 ± 0.01 | 1.81 |
| Schottky set | 2 × Ag vacancy at 0, 2 × Au vacancy at 0, K vacancy at 0, 18 × O vacancy at +1, Tl vacancy at 0, 6 × V vacancy at −3 | 2 × (0.87) + 2 × (−0.12) + (4.67) + 18 × (1.15) + (2.49) + 6 × (15.11), with 30 atoms returned to the crystal at −1.995 each | 60.19 ± 1.36 | 2.01 |
| V–Ag exchange | V-on-Ag antisite at +1, Ag-on-V antisite at −1 | (−4.67) + (10.40) | 5.73 ± 0.11 | 2.87 |
| V–Au exchange | V-on-Au antisite at +1, Au-on-V antisite at −1 | (−4.78) + (11.17) | 6.39 ± 0.05 | 3.19 |
| Tl–V exchange | Tl-on-V antisite at −2, V-on-Tl antisite at +2 | (9.77) + (−2.54) | 7.23 ± 0.18 | 3.62 |
| V Frenkel pair | V vacancy at −3, V interstitial at +3 | (15.11) + (−6.48) | 8.64 ± 0.34 | 4.32 |
| K–V exchange | K-on-V antisite at −2, V-on-K antisite at +2 | (11.03) + (−1.21) | 9.82 ± 0.27 | 4.91 |

### A larger supercell

The error bars leave out the supercell's size, so the leading defects were relaxed again in 240 atoms, a cell with edges of 13.31, 15.23 and 18.16 Å. Only the directions in which it grew are tested. Each started from the smaller cell's displacements, with the k-point (0.230, −0.188, 0.208).

The perfect supercell's runs took 62 min of wall time on 16 CPU cores. VASP's last iterations for it, and its energy in eV, were these.

```
       N       E                     dE             d eps       ncg     rms          rms(c)
...
DAV:   4    -0.357024626425E+04    0.44935E-01   -0.36302E-01  2752   0.126E+00    0.959E-01
DAV:   5    -0.357024297636E+04    0.32879E-02   -0.20137E-01  2712   0.712E-01    0.914E-01
DAV:   6    -0.357023593360E+04    0.70428E-02   -0.74836E-02  2640   0.378E-01    0.400E-01
DAV:   7    -0.357023472215E+04    0.12115E-02   -0.22149E-02  2648   0.233E-01    0.294E-01
DAV:   8    -0.357023407184E+04    0.65031E-03   -0.88290E-03  2472   0.154E-01    0.207E-01
DAV:   9    -0.357023363052E+04    0.44132E-03   -0.20164E-03  1392   0.923E-02
   1 F= -.35702336E+04 E0= -.35702336E+04  d E =-.255691E-22

  free  energy   TOTEN  =     -3570.23363052 eV
  energy  without entropy=    -3570.23363052  energy(sigma->0) =    -3570.23363052
```

It printed this electrostatic potential at each atom, as an electron's energy in eV. Its atoms are O 1 to 144, K 145 to 152, V 153 to 200, Ag 201 to 216, Au 217 to 232 and Tl 233 to 240.

```
       1 -76.2056       2 -76.0661       3 -76.2277       4 -76.6104       5 -76.2047
       6 -76.4227       7 -76.2847       8 -75.9846       9 -76.4874      10 -76.6133
      11 -76.4268      12 -76.4113      13 -76.2277      14 -76.1109      15 -76.5506
      16 -76.8643      17 -76.2706      18 -76.3706      19 -76.2342      20 -76.3820
      21 -76.5453      22 -76.7065      23 -76.5599      24 -76.4909      25 -76.1692
      26 -76.2531      27 -76.2580      28 -76.7147      29 -76.2567      30 -76.7880
      31 -76.3605      32 -75.9627      33 -76.4865      34 -76.8415      35 -76.4408
      36 -76.5525      37 -76.2042      38 -76.0653      39 -76.2299      40 -76.6056
      41 -76.2055      42 -76.4153      43 -76.2896      44 -75.9847      45 -76.4857
      46 -76.6133      47 -76.4212      48 -76.4099      49 -76.2228      50 -76.1067
      51 -76.5503      52 -76.8638      53 -76.2700      54 -76.3702      55 -76.2334
      56 -76.3833      57 -76.5483      58 -76.7018      59 -76.5599      60 -76.4867
      61 -76.1648      62 -76.2505      63 -76.2580      64 -76.7117      65 -76.2561
      66 -76.7880      67 -76.3607      68 -75.9646      69 -76.4797      70 -76.8411
      71 -76.4334      72 -76.5492      73 -76.2054      74 -76.0659      75 -76.2280
      76 -76.6101      77 -76.2045      78 -76.4227      79 -76.2848      80 -75.9849
      81 -76.4873      82 -76.6134      83 -76.4266      84 -76.4110      85 -76.2278
      86 -76.1109      87 -76.5506      88 -76.8642      89 -76.2706      90 -76.3710
      91 -76.2342      92 -76.3820      93 -76.5452      94 -76.7067      95 -76.5601
      96 -76.4909      97 -76.1694      98 -76.2528      99 -76.2583     100 -76.7147
     101 -76.2564     102 -76.7879     103 -76.3606     104 -75.9633     105 -76.4866
     106 -76.8410     107 -76.4408     108 -76.5523     109 -76.2045     110 -76.0656
     111 -76.2300     112 -76.6057     113 -76.2060     114 -76.4164     115 -76.2898
     116 -75.9850     117 -76.4861     118 -76.6140     119 -76.4212     120 -76.4106
     121 -76.2227     122 -76.1067     123 -76.5503     124 -76.8636     125 -76.2703
     126 -76.3705     127 -76.2334     128 -76.3837     129 -76.5486     130 -76.7022
     131 -76.5598     132 -76.4867     133 -76.1649     134 -76.2505     135 -76.2579
     136 -76.7114     137 -76.2562     138 -76.7882     139 -76.3609     140 -75.9648
     141 -76.4800     142 -76.8417     143 -76.4334     144 -76.5496     145 -12.5359
     146 -12.5173     147 -12.5314     148 -12.5175     149 -12.5357     150 -12.5170
     151 -12.5320     152 -12.5179     153 -56.6587     154 -56.9385     155 -56.7396
     156 -56.8842     157 -56.9422     158 -56.8257     159 -56.7610     160 -56.9972
     161 -56.5795     162 -57.1709     163 -56.8638     164 -56.9458     165 -56.6604
     166 -56.9350     167 -56.7390     168 -56.8809     169 -56.9422     170 -56.8237
     171 -56.7576     172 -56.9953     173 -56.5819     174 -57.1731     175 -56.8622
     176 -56.9421     177 -56.6587     178 -56.9383     179 -56.7394     180 -56.8841
     181 -56.9421     182 -56.8259     183 -56.7608     184 -56.9972     185 -56.5794
     186 -57.1705     187 -56.8636     188 -56.9458     189 -56.6606     190 -56.9354
     191 -56.7394     192 -56.8809     193 -56.9424     194 -56.8243     195 -56.7576
     196 -56.9951     197 -56.5821     198 -57.1736     199 -56.8625     200 -56.9421
     201 -79.2254     202 -79.2496     203 -79.2592     204 -79.6733     205 -79.2220
     206 -79.2486     207 -79.2539     208 -79.6727     209 -79.2252     210 -79.2495
     211 -79.2594     212 -79.6733     213 -79.2219     214 -79.2490     215 -79.2541
     216 -79.6729     217 -74.8549     218 -75.2057     219 -75.3599     220 -75.3480
     221 -74.8558     222 -75.2130     223 -75.3608     224 -75.3520     225 -74.8550
     226 -75.2059     227 -75.3603     228 -75.3484     229 -74.8560     230 -75.2129
     231 -75.3610     232 -75.3520     233 -91.4745     234 -91.5223     235 -91.4815
     236 -91.5265     237 -91.4749     238 -91.5228     239 -91.4812     240 -91.5264
```

#### The K-on-Au antisite at 0

VASP's energies, step by step, were these.

```
   1 F= -.35295845E+04 E0= -.35295845E+04  d E =-.579703E-11
   1 F= -.35292595E+04 E0= -.35292595E+04  d E =-.352926E+04
   2 F= -.35298459E+04 E0= -.35298459E+04  d E =-.352985E+04
   3 F= -.35298492E+04 E0= -.35298492E+04  d E =-.352985E+04
   4 F= -.35299124E+04 E0= -.35299124E+04  d E =-.352991E+04
   5 F= -.35299072E+04 E0= -.35299072E+04  d E =-.352991E+04
   6 F= -.35299238E+04 E0= -.35299238E+04  d E =-.352992E+04
   7 F= -.35299228E+04 E0= -.35299228E+04  d E =-.352992E+04
   8 F= -.35299264E+04 E0= -.35299264E+04  d E =-.352993E+04
   9 F= -.35299257E+04 E0= -.35299257E+04  d E =-.352993E+04
  10 F= -.35299270E+04 E0= -.35299270E+04  d E =-.352993E+04
  11 F= -.35299248E+04 E0= -.35299248E+04  d E =-.352992E+04
  12 F= -.35299272E+04 E0= -.35299272E+04  d E =-.352993E+04
  13 F= -.35299250E+04 E0= -.35299250E+04  d E =-.352993E+04
   1 F= -.35299273E+04 E0= -.35299273E+04  d E =-.416553E-39

  free  energy   TOTEN  =     -3529.92730392 eV
  energy  without entropy=    -3529.92730392  energy(sigma->0) =    -3529.92730392
```

The difference from the perfect cell is −3529.9273 − (−3570.2336) = 40.306 eV. So the formation energy changes by (40.306) − (40.327) = −0.02 eV. The relaxation took 232 min of wall time on 16 CPU cores.

#### The Ag-on-Au antisite at 0

VASP's energies, step by step, were these.

```
   1 F= -.35416540E+04 E0= -.35416540E+04  d E =-.841164E-37
   1 F= -.35415249E+04 E0= -.35415249E+04  d E =-.354152E+04
   2 F= -.35417727E+04 E0= -.35417727E+04  d E =-.354177E+04
   3 F= -.35417732E+04 E0= -.35417732E+04  d E =-.354177E+04
   4 F= -.35418065E+04 E0= -.35418065E+04  d E =-.354181E+04
   5 F= -.35418046E+04 E0= -.35418046E+04  d E =-.354180E+04
   6 F= -.35418114E+04 E0= -.35418114E+04  d E =-.354181E+04
   7 F= -.35418110E+04 E0= -.35418110E+04  d E =-.354181E+04
   8 F= -.35418123E+04 E0= -.35418123E+04  d E =-.354181E+04
   1 F= -.35418115E+04 E0= -.35418115E+04  d E =-.358603E-26
   1 F= -.35418124E+04 E0= -.35418124E+04  d E =-.153618E-26

  free  energy   TOTEN  =     -3541.81239007 eV
  energy  without entropy=    -3541.81239007  energy(sigma->0) =    -3541.81239007
```

The difference from the perfect cell is −3541.8124 − (−3570.2336) = 28.421 eV. So the formation energy changes by (28.421) − (28.434) = −0.01 eV. The relaxation took 157 min of wall time on 16 CPU cores.

The tables and diagrams keep the smaller cell's energies, so that all the defects are treated alike.

### Equilibrium

A charge state's concentration is its sites per cm³ times exp(−E_f/kT), held below the number of sites, which a defect's charges share, and the Fermi level is where all charges cancel. Different defects don't compete for a site. Only the chosen site and its equivalents are counted. The entropy of vibrations and of spins is left out, as are clusters of defects. Free carriers follow Boltzmann's statistics in one parabolic valley, whose mass comes from the curvatures along x, y and z at the band's very edge. Those are taken from the calculation that relaxed the crystal. In a band this undercounts the states, and so the carriers, if there are several valleys, other bands near the edge, or a heavy direction between the axes. For holes the inverse masses along x, y and z are 0.231, 0.105 and 0.199, so the mass is (1² × 4.33 × 9.52 × 5.03)^(1/3) = 5.92, where the first factor is the edge's degeneracy. For electrons the inverse masses along x, y and z are 0.283, 0.184 and 0.378, so the mass is (1² × 3.53 × 5.43 × 2.65)^(1/3) = 3.70, where the first factor is the edge's degeneracy. A band then offers 2(2πmkT/h²)^(3/2) states, which at 600 K is 1.0×10²¹ cm⁻³ for holes and 5.1×10²⁰ cm⁻³ for electrons. Self-trapped carriers count towards the neutrality too, with one site on each ion of the kind that holds them. The temperatures are chosen to show the trend, and aren't a recipe for growth. The crystal may not survive the higher ones.

#### fixed by the rival phases

|  | 450 K | 600 K | 750 K | 900 K | E_f at 600 K (eV) |
|---|---|---|---|---|---|
| Fermi level (eV) | 1.19 | 1.18 | 1.18 | 1.18 |  |
| K-on-Au antisite at 0 (cm⁻³) | 1.2×10²¹ | 1.2×10²¹ | 1.2×10²¹ | 1.2×10²¹ | −0.63 |
| Ag-on-Au antisite at 0 (cm⁻³) | 1.2×10²¹ | 1.2×10²¹ | 1.2×10²¹ | 1.2×10²¹ | −0.56 |
| Tl-on-Au antisite at 0 (cm⁻³) | 1.2×10²¹ | 1.2×10²¹ | 1.2×10²¹ | 1.2×10²¹ | −0.45 |
| Au vacancy at −1 (cm⁻³) | 1.2×10²¹ | 1.2×10²¹ | 1.2×10²¹ | 1.2×10²¹ | −0.50 |
| Tl interstitial at +1 (cm⁻³) | 1.2×10²¹ | 1.1×10²¹ | 1.1×10²¹ | 1.0×10²¹ | −0.12 |
| Tl-on-K antisite at 0 (cm⁻³) | 2.4×10²⁰ | 3.1×10²⁰ | 3.7×10²⁰ | 4.1×10²⁰ | 0.06 |
| Ag interstitial at +1 (cm⁻³) | 6.7×10¹⁹ | 1.3×10²⁰ | 2.0×10²⁰ | 2.6×10²⁰ | 0.11 |
| Ag vacancy at −1 (cm⁻³) | 3.7×10¹⁸ | 1.5×10¹⁹ | 3.4×10¹⁹ | 5.8×10¹⁹ | 0.23 |
| K-on-Tl antisite at 0 (cm⁻³) | 2.6×10¹⁸ | 1.2×10¹⁹ | 3.0×10¹⁹ | 5.4×10¹⁹ | 0.24 |
| Tl-on-Ag antisite at 0 (cm⁻³) | 2.0×10¹⁷ | 1.7×10¹⁸ | 6.4×10¹⁸ | 1.5×10¹⁹ | 0.34 |
| Ag-on-K antisite at 0 (cm⁻³) | 6.3×10¹⁶ | 7.5×10¹⁷ | 3.3×10¹⁸ | 8.8×10¹⁸ | 0.38 |
| Au vacancy at 0 (cm⁻³) | 3.5×10¹⁶ | 5.0×10¹⁷ | 2.5×10¹⁸ | 7.2×10¹⁸ | −0.10 |
| K interstitial at +1 (cm⁻³) | 2.9×10¹⁶ | 4.3×10¹⁷ | 2.2×10¹⁸ | 6.5×10¹⁸ | 0.41 |
| K-on-Ag antisite at 0 (cm⁻³) | 2.6×10¹⁵ | 6.9×10¹⁶ | 4.9×10¹⁷ | 1.8×10¹⁸ | 0.51 |
| Free holes (cm⁻³) | 3.5×10⁷ | 1.2×10¹¹ | 1.7×10¹³ | 4.8×10¹⁴ |  |
| Free electrons (cm⁻³) | 1.1×10⁷ | 3.9×10¹⁰ | 5.5×10¹² | 1.6×10¹⁴ |  |
| Fermi level after cooling to 300 K (eV) | 1.05 | 0.99 | 0.95 | 0.92 |  |
| Free holes after cooling (cm⁻³) | 8.1×10² | 1.0×10⁴ | 4.3×10⁴ | 1.1×10⁵ |  |
| Free electrons after cooling (cm⁻³) | under 1 | under 1 | under 1 | under 1 |  |
| Self-trapped holes (cm⁻³) | 1.1×10¹⁵ | 5.3×10¹⁶ | 5.4×10¹⁷ | 2.6×10¹⁸ |  |
| Self-trapped holes after cooling (cm⁻³) | 9.4×10¹³ | 1.2×10¹⁵ | 5.0×10¹⁵ | 1.3×10¹⁶ |  |
| Self-trapped electrons (cm⁻³) | 5.3×10¹² | 1.2×10¹⁵ | 3.0×10¹⁶ | 2.5×10¹⁷ |  |
| Self-trapped electrons after cooling (cm⁻³) | 5.5×10⁵ | 4.3×10⁴ | 1.0×10⁴ | 4.1×10³ |  |

The neutrality was solved again 300 times, with each formation and trapping energy drawn independently from its error bar. The middle 68% of those put the Fermi level at 600 K at 1.16 to 1.20 eV and the K-on-Au antisite at 0 at 1.2×10²¹ cm⁻³, and after cooling gave 4.1×10³ to 1.6×10⁴ free holes and under 1 free electrons per cm³, with 2.8×10¹⁴ to 4.2×10¹⁵ self-trapped holes, with 1.8×10⁴ to 1.4×10⁵ self-trapped electrons.

When fixed by the rival phases, the K-on-Au antisite at 0 fills 100% of the sites equivalent to its own at 600 K, which is beyond the dilute limit, so the figures only show that such disorder is easy.

In cooling, each kind of defect keeps the number that it had when hot, and only its charge changes.

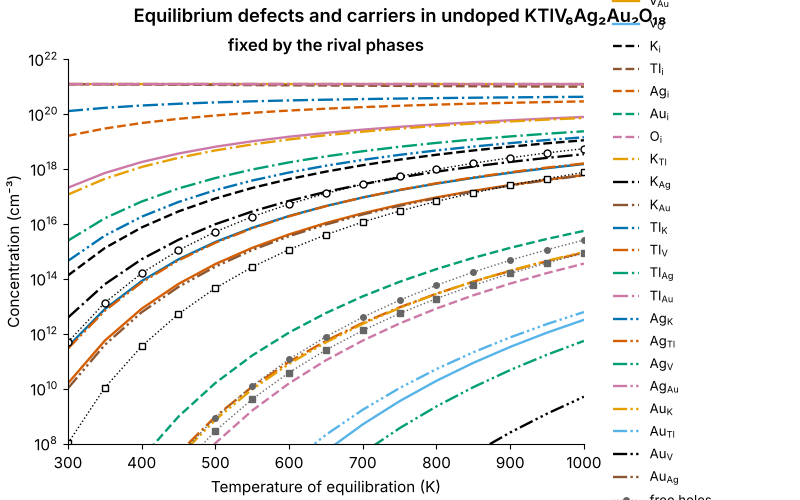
The concentrations of defects, summed over their charge states, and of carriers, if the crystal reaches equilibrium at each temperature. The formation energies and chemical potentials are those at 0 K. Two defects that compensate each other have nearly the same curve, so one can hide the other. What stays below the axis is left out.

#### With the masses of the whole bands

The calculation of the carriers' transport fitted the whole of its own r²SCAN bands, and gave density-of-states masses at 300 K of 8.69 for holes and 4.74 for electrons. Such masses change with the temperature, but held at those values they make 2(2πmkT/h²)^(3/2) at 600 K 1.8×10²¹ and 7.3×10²⁰ cm⁻³. Solving the neutrality again with them shows how much the masses matter.

| Condition | Fermi level at 600 K (eV) | Free holes (cm⁻³) | Free electrons (cm⁻³) | Holes after cooling (cm⁻³) | Electrons after cooling (cm⁻³) |
|---|---|---|---|---|---|
| fixed by the rival phases | 1.18 | 2.1×10¹¹ | 5.6×10¹⁰ | 1.8×10⁴ | under 1 |

Everything else here keeps the masses at the edges.

### Limits on doping

Doping moves the Fermi level towards a band, which makes the defects of opposite sign cheaper, and it stops where one of them costs nothing. Each limit is taken at the point of the chemical potentials' region that favours it most, which a linear programme finds, and which can lie between corners. For p-type doping that is Δμ = −3.69 eV for K, −1.46 eV for Tl, −7.66 eV for V, −0.32 eV for Ag, 0.03 eV for Au and −0.45 eV for O. For n-type doping that is Δμ = −3.69 eV for K, −1.46 eV for Tl, −7.66 eV for V, −0.32 eV for Ag, 0.03 eV for Au and −0.45 eV for O. Even under the best conditions for p-type doping, the Tl interstitial at +1 costs nothing once the Fermi level falls to 1.30 eV, which is 1.30 eV short of the valence band. Even under the best conditions for n-type doping, the Au vacancy at −1 costs nothing once the Fermi level rises to 0.68 eV, which is 1.70 eV short of the conduction band. This says nothing of whether a suitable dopant exists.

### Limits

The supercell has 120 atoms. In 240 atoms the energy changed by −0.02 eV for the K-on-Au antisite at 0 and −0.01 eV for the Ag-on-Au antisite at 0. Each kind was calculated on one site, from one start for each charge, except for the few that were started again, where the lowest corrected formation energy counts. Clusters and impurities are left out, so the commonest defect is only that among defects of single atoms. The diagrams, the sets and the equilibrium lack the V-on-K antisite at +4, V-on-Tl antisite at +4 and V-on-Ag antisite at +4, for which no run reached a usable energy. In 14 of the states that count the energy had nearly stopped falling, but a force of over 0.1 eV/Å was left. The error bars cover the k-points, the charge correction and the unfinished relaxation, and leave out the cell's size, the functional and any lower minimum that no start found. The two functionals put the valence and conduction edges 0.46 and 0.40 eV apart. A level's distance from an edge depends on the functional by at least that much, and by more for any that gives a wider gap than HSE06. A level outside the semilocal gap is in the gap only by that shift, and may really be shallow. Charges beyond those listed weren't tried. Semilocal DFT tends to bind holes too weakly. Only one of the polymorph's orderings was used, and it stands for orderings with 68% of the weight at 300 K.

